# Simulated properties of Al3Co2Cu9B2P2Cl36, polymorph F3

The nominal charges in Al3Co2Cu9B2P2Cl36 are Al +3, Co +3, Cu +1, B +3, P +3 and Cl -1. A structure search gave the polymorphs and their orderings their names. “The learned potential” is the interatomic potential of that search. Our DFT code, like VASP, is a plane-wave DFT code. r²SCAN+EpsX is a hybrid whose share of exact exchange is set by the crystal's calculated ε∞. These logs supplement a report on the compound, whose other calculations supply the inputs that aren't derived here.

F3-2, an ordering of polymorph F3, as relaxed in r²SCAN+rVV10 with no U, in fractional coordinates:
P1; a 11.398, b 11.525, c 11.800, α 67.7, β 65.7, γ 66.9
Al 0.113 0.789 0.428
Al 0.436 0.121 0.756
Al 0.560 0.890 0.194
Co 0.893 0.235 0.511
Co 0.819 0.369 0.775
Cu 0.771 0.946 0.586
Cu 0.713 0.541 0.943
Cu 0.731 0.560 0.383
Cu 0.173 0.197 0.614
Cu 0.238 0.078 0.357
Cu 0.066 0.200 0.975
Cu 0.437 0.610 0.272
Cu 0.838 0.485 0.093
Cu 0.601 0.280 0.423
B 0.656 0.687 0.637
B 0.349 0.341 0.302
P 0.018 0.023 0.023
P 0.215 0.575 0.881
Cl 0.871 0.995 0.192
Cl 0.803 0.139 0.442
Cl 0.681 0.844 0.522
Cl 0.510 0.220 0.321
Cl 0.978 0.818 0.616
Cl 0.950 0.994 0.904
Cl 0.802 0.672 0.947
Cl 0.622 0.988 0.782
Cl 0.095 0.592 0.052
Cl 0.040 0.700 0.355
Cl 0.933 0.425 0.390
Cl 0.748 0.756 0.225
Cl 0.232 0.376 0.457
Cl 0.142 0.505 0.807
Cl 0.037 0.309 0.770
Cl 0.829 0.576 0.644
Cl 0.303 0.156 0.939
Cl 0.274 0.276 0.231
Cl 0.141 0.974 0.296
Cl 0.993 0.304 0.128
Cl 0.433 0.919 0.383
Cl 0.349 0.037 0.684
Cl 0.235 0.746 0.770
Cl 0.084 0.091 0.558
Cl 0.550 0.705 0.799
Cl 0.467 0.806 0.127
Cl 0.375 0.501 0.187
Cl 0.174 0.857 0.041
Cl 0.642 0.477 0.296
Cl 0.583 0.612 0.577
Cl 0.457 0.308 0.627
Cl 0.297 0.657 0.468
Cl 0.747 0.259 0.709
Cl 0.677 0.360 0.976
Cl 0.589 0.067 0.061
Cl 0.389 0.457 0.895
Al has 4 Cl at 2.10–2.18 Å; Co has 4 Cl at 2.22–2.31 Å; Cu has 2 to 4 Cl at 2.14–2.51 Å; B has 4 Cl at 1.83–1.90 Å; P has 3 or 4 Cl at 1.94–2.05 Å; Cu–P contacts of 2.13 Å; Cu–Cu contacts of 2.47 Å.
By those neighbours, no two Al share an anion; the Co polyhedra share corners with one another and form isolated groups; the Cu polyhedra share corners with one another and form isolated groups; no two B share an anion; no two P share an anion. All the bonds between cations and anions together form isolated groups and a three-dimensional network.

F3-1, one ordering of polymorph F3, as relaxed in r²SCAN+rVV10 with no U, in fractional coordinates:
P1; a 11.455, b 11.529, c 11.871, α 67.4, β 65.1, γ 66.2
Al 0.349 0.341 0.298
Al 0.437 0.120 0.756
Al 0.563 0.894 0.189
Co 0.895 0.238 0.514
Co 0.815 0.371 0.781
Cu 0.781 0.941 0.583
Cu 0.703 0.551 0.940
Cu 0.728 0.560 0.378
Cu 0.164 0.197 0.626
Cu 0.230 0.059 0.363
Cu 0.069 0.191 0.983
Cu 0.428 0.629 0.277
Cu 0.857 0.487 0.064
Cu 0.610 0.284 0.424
B 0.110 0.791 0.434
B 0.658 0.688 0.634
P 0.022 0.014 0.030
P 0.218 0.573 0.875
Cl 0.871 0.989 0.196
Cl 0.808 0.140 0.446
Cl 0.683 0.846 0.520
Cl 0.534 0.202 0.325
Cl 0.993 0.818 0.597
Cl 0.956 0.990 0.907
Cl 0.801 0.678 0.937
Cl 0.626 0.987 0.777
Cl 0.095 0.588 0.046
Cl 0.047 0.714 0.374
Cl 0.931 0.429 0.388
Cl 0.751 0.755 0.218
Cl 0.215 0.384 0.478
Cl 0.147 0.506 0.798
Cl 0.029 0.307 0.786
Cl 0.830 0.574 0.643
Cl 0.303 0.156 0.940
Cl 0.264 0.260 0.224
Cl 0.132 0.952 0.315
Cl 0.980 0.299 0.135
Cl 0.437 0.921 0.379
Cl 0.347 0.038 0.687
Cl 0.237 0.745 0.767
Cl 0.086 0.093 0.561
Cl 0.549 0.706 0.797
Cl 0.467 0.818 0.122
Cl 0.369 0.530 0.171
Cl 0.174 0.844 0.051
Cl 0.629 0.485 0.298
Cl 0.585 0.615 0.573
Cl 0.458 0.308 0.627
Cl 0.275 0.681 0.462
Cl 0.748 0.261 0.712
Cl 0.669 0.366 0.980
Cl 0.596 0.071 0.056
Cl 0.392 0.453 0.890
Al has 4 Cl at 2.10–2.17 Å; Co has 4 Cl at 2.23–2.31 Å; Cu has 2 to 4 Cl at 2.13–2.40 Å; B has 4 Cl at 1.80–1.90 Å; P has 3 or 4 Cl at 1.94–2.05 Å; Cu–P contacts of 2.13 Å; Cu–Cu contacts of 2.48 Å.
By those neighbours, no two Al share an anion; the Co polyhedra share corners with one another and form isolated groups; the Cu polyhedra share corners with one another and form isolated groups; no two B share an anion; no two P share an anion. All the bonds between cations and anions together form isolated groups and sheets.

A calculation below may use another cell or other axes, or relax the structure again.

## Magnetism of Al3Co2Cu9B2P2Cl36, polymorph F3

These runs look for the magnetic ground state. They fix a Hubbard U, try several fillings of the open shells, and go on to compare spin orders where there are any to compare.

Starting structure, polymorph F3 (state F3-2), as r²SCAN+rVV10 relaxed it
atoms  volume (Å³ an atom)
54     23.234

Our DFT code, linear response in r²SCAN+U, polymorph F3, in a first state, with U in = Co 4.0 eV, cell repeated 1×1×1
Crystal: 54 atoms, lattice volume = 1254.638 Å³
Co (atom 43 and its equivalents): n₀ = 7.2815, χ₀ = -0.1122 eV⁻¹, χ = -0.0747 eV⁻¹, U = 4.481 eV
Co (atom 44 and its equivalents): n₀ = 7.2770, χ₀ = -0.1073 eV⁻¹, χ = -0.0726 eV⁻¹, U = 4.444 eV

Our DFT code, linear response in r²SCAN+U, polymorph F3, in the lowest state of the search below, with U in = Co 4.46 eV, cell repeated 1×1×1
Crystal: 54 atoms, lattice volume = 1254.638 Å³
Co (atom 43 and its equivalents): n₀ = 7.2664, χ₀ = -0.1024 eV⁻¹, χ = -0.0704 eV⁻¹, U = 4.433 eV
Co (atom 44 and its equivalents): n₀ = 7.2624, χ₀ = -0.0984 eV⁻¹, χ = -0.0686 eV⁻¹, U = 4.403 eV

U by element, polymorph F3. The U used comes from the state before the last search, as the mean over that element's sites, and the last column is how far it moves when recalculated in that search's lowest state
element  U used (eV)  from             change (eV)
Co       4.46         linear response  -0.04

Occupation-matrix control in r²SCAN+U, polymorph F3, Co with 7 electrons: 12 of 12 starts converged (the shell has 10 high-spin fillings), and the lowest 10 are listed
start                            above lowest (eV an ion)  gap (eV)  moments (μB)
↑ z2 xz yz x2-y2 xy, ↓ z2 x2-y2  0.0000                    0.89      Co +2.60,+2.60
↑ z2 xz yz x2-y2 xy, ↓ x2-y2 xy  0.0000                    0.89      Co +2.60,+2.60
↑ z2 yz x2-y2 xy, ↓ z2 x2-y2 xy  0.0001                    0.89      Co +2.60,+2.60
↑ z2 xz x2-y2 xy, ↓ z2 x2-y2 xy  0.0002                    0.89      Co +2.60,+2.60
↑ z2 xz yz x2-y2 xy, ↓ z2 xy     0.2797                    0.89      Co +2.63,+2.62
↑ z2 xz yz x2-y2 xy, ↓ z2 yz     0.3808                    0.88      Co +2.63,+2.63
↑ z2 xz yz x2-y2 xy, ↓ yz x2-y2  0.3809                    0.88      Co +2.63,+2.63
↑ z2 xz yz x2-y2 xy, ↓ z2 xz     0.4475                    0.88      Co +2.63,+2.65
↑ z2 xz yz x2-y2 xy, ↓ xz x2-y2  0.4478                    0.88      Co +2.63,+2.65
↑ z2 xz yz x2-y2 xy, ↓ yz xy     0.8682                    0.85      Co +2.62,+2.61

Our DFT code, U-ramping in r²SCAN+U, polymorph F3 (some columns)
ramp step   1: up U = 0.0000 eV  F+E_penalty+E_count = -112457.56473636 eV  (n_scf = 35, accepted)
ramp step   2: up U = 0.2500 eV  F+E_penalty+E_count = -112457.44945243 eV  (n_scf = 18, accepted)
ramp step   3: up U = 0.5000 eV  F+E_penalty+E_count = -112457.33718666 eV  (n_scf = 18, accepted)
ramp step   4: up U = 1.0000 eV  F+E_penalty+E_count = -112457.12122206 eV  (n_scf = 22, accepted)
ramp step   5: up U = 1.5000 eV  F+E_penalty+E_count = -112456.91607108 eV  (n_scf = 23, accepted)
ramp step   6: up U = 2.2500 eV  F+E_penalty+E_count = -112456.62741866 eV  (n_scf = 26, accepted)
ramp step   7: up U = 3.0000 eV  F+E_penalty+E_count = -112456.36033300 eV  (n_scf = 27, accepted)
ramp step   8: up U = 3.7500 eV  F+E_penalty+E_count = -112456.11347368 eV  (n_scf = 29, accepted)
ramp step   9: up U = 4.4600 eV  F+E_penalty+E_count = -112455.89723254 eV  (n_scf = 29, accepted)

The routes to the ground state at that U, polymorph F3. Each is named for its start, which the run is free to leave. The fillings tried have the nominal charge's count of electrons, or one within an electron of it. Where none of them beat the state that the search began with, an element's lowest filling is that state's
route                          E (eV)         gap (eV)  moments (μB)
lowest of all                  -112455.90551  0.89      Co +2.60,-2.60
each element's lowest filling  -112455.89723  0.89      Co +2.60,+2.60
Our code's search              -112455.90551  0.89      Co +2.60,-2.60
U-ramping                      -112455.89723  0.891     Co +2.60,+2.60

Unlike fillings after relaxation of the cell and atoms in r²SCAN+U+D4, polymorph F3. The spin orders are calculated on filling 1
state      atoms  volume (Å³ an atom)  space group  E (eV)         gap (eV)  moments (μB)
filling 1  54     23.871               P1           -112460.6865   0.85      Co +2.63,+2.64
filling 2  54     23.836               P1           -112460.23836  0.875     Co +2.66,+2.66

The same in HSE06+D4, polymorph F3
state      E (eV)         gap (eV)  moments (μB)
filling 1  -112250.68178  2.348     Co +2.60,+2.60
filling 2  -112250.56222  2.364     Co +2.61,+2.61

The primitive cell to which the supercells and wavevectors below refer, and its spins, polymorph F3
a =  11.4844   0.0132   0.0410  (Å; length 11.484)
b =   4.5497  10.6809  -0.0076  (Å; length 11.610)
c =   4.9035   2.8649  10.5248  (Å; length 11.959)
element  fractional position   moment (μB)
Co       0.8951 0.2337 0.5070  +2.63
Co       0.8208 0.3680 0.7739  +2.64

Collinear spin orders in r²SCAN+U, polymorph F3: the lowest 14 of 16, each against parallel spins in its own supercell (rows of the matrix on the primitive cell)
supercell    spins  above parallel (meV a primitive cell)  gap (eV)
101/010/002  uddu   -6.674                                 0.85
100/011/002  uddu   -6.667                                 0.85
110/020/001  uddu   -6.667                                 0.85
100/020/001  uddu   -6.667                                 0.85
101/011/002  uddu   -6.663                                 0.85
100/010/001  ud     -6.662                                 0.85
100/010/002  uddu   -6.661                                 0.85
200/010/001  uddu   -6.660                                 0.85
100/010/002  uuud   -3.324                                 0.85
200/010/001  uudd   -0.000                                 0.85
100/010/002  uudd   0.002                                  0.85
101/010/002  uudd   0.002                                  0.85
110/020/001  uudd   0.005                                  0.85
100/020/001  uudd   0.006                                  0.85

The order that is called the lowest from here on, polymorph F3
ud in 100/010/001
It lies 0.013 meV a primitive cell above uddu in 101/010/002, and is taken because a near-tie goes to the earlier supercell in a fixed list, and to parallel spins.

Heisenberg fit, E = −Σ J s·s′ over pairs of unit spins within 11.5 Å, polymorph F3: 16 orders, rms energy 4.786 meV, rms miss of an order that is left out 0.005 meV
pair   distance (Å)  pairs a cell  J (meV)  error (meV)
Co–Co  3.72–3.72     1             -3.334   0.001
Co–Co  8.65–8.65     1             0.001    0.001
Co–Co  9.59–9.59     1             0.002    0.001
Co–Co  10.86–10.86   1             -0.000   0.001
Co–Co  11.00–11.00   1             0.001    0.001
Co–Co  11.48–11.48   2             -0.000   0.001

Our DFT code, HSE06, polymorph F3, the lowest order, run in supercell 100/010/002
Crystal: 108 atoms, lattice volume = 2578.042 Å³
Magnetization: 0.0000 μB (482.0000 up, 482.0000 down)
Absolute magnetization: 12.0454 μB (∫|ρ↑−ρ↓|, with the PAW one-centre terms)
E sigma→0 (E₀):  -224480.262251 eV

Our DFT code, HSE06, polymorph F3, a rival (uddu in 100/010/002), run in supercell 100/010/002
Crystal: 108 atoms, lattice volume = 2578.042 Å³
Magnetization: 0.0000 μB (482.0000 up, 482.0000 down)
Absolute magnetization: 12.0474 μB (∫|ρ↑−ρ↓|, with the PAW one-centre terms)
E sigma→0 (E₀):  -224480.262259 eV

That rival above the lowest order, polymorph F3. It is the closest among the orders that fit one supercell with the lowest, kept their moments before the hybrid and differ from it in the fitted pairs' alignments. The hybrid's difference is rounded to a hundredth of a meV
functional  meV a primitive cell
r²SCAN+U    0.001
HSE06       -0.000
other orders that lie below that rival in r²SCAN+U and weren't run in HSE06: 5, the nearest within 0.002 meV of the lowest

The lowest order after its own relaxation in r²SCAN+U+D4, polymorph F3
state         atoms  volume (Å³ an atom)  space group  E (eV)         gap (eV)  moments (μB)
lowest order  54     23.877               P1           -112460.69329  0.848     Co +2.63,-2.63



Our DFT code, the lowest of the runs with spin–orbit coupling, polymorph F3. Fully relativistic potentials give this energy a zero of its own.
r²SCAN+U gives a shell that isn't half full too little orbital moment, in an f shell by several times, so its orbital and total moments here are unreliable
Magnetization: |M| = 0.0009 μB,  M = (-0.0006, +0.0006, +0.0001) μB
E sigma→0 (E₀):  -112424.342057 eV
--- Hubbard shell moments (per corrected site; Tr N in electrons; μ in μ_B) ---
  shell 0 (Co): Tr N=7.2490  μ_S=(+2.1255, +1.6624, -0.3541)  μ_L=(+0.0781, +0.0625, -0.0150)  μ=(+2.2036, +1.7249, -0.3691)
  shell 1 (Co): Tr N=7.2456  μ_S=(-2.1259, -1.6625, +0.3542)  μ_L=(-0.0816, -0.0606, +0.0135)  μ=(-2.2076, -1.7232, +0.3677)

Our DFT code, high-frequency dielectric tensor by linear response in HSE06, polymorph F3, and the hybrid's share of exact exchange
  2.956    0.014    0.007
  0.014    2.968    0.016
  0.007    0.016    2.904
3 / trace = 3 / 8.827 = 0.34

On the structure relaxed in r2SCAN+EpsX+D4, polymorph F3 (54 atoms, P1, 23.96 Å³ an atom). The gaps are between the points of a coarse k-mesh, and so are upper limits
method and order                E (eV)         gap (eV)  net moment (μB)  moments (μB)
r2SCAN+EpsX+D4, lowest order    -112428.12311  4.492     0.0              Co +2.67,-2.67
r2SCAN+EpsX+D4, parallel spins  -112428.11624  4.493     6.0              Co +2.67,+2.67
HSE06+D4, lowest order          -112250.76647  2.554     0.0              Co +2.58,-2.58

The lowest order's own cell after that relaxation, and its moments over 0.3 μB, polymorph F3
a =  11.4887  -0.0015   0.0081  (Å; length 11.489)
b =   4.5375  10.7287   0.0317  (Å; length 11.649)
c =   4.8715   2.9245  10.5077  (Å; length 11.946)
element  fractional position   moment (μB)
Co       0.8949 0.2327 0.5067  +2.67
Co       0.8218 0.3661 0.7718  -2.67

### Limits

An order is the lowest only among the collinear ones that were tried, and on the one state of the open shells that they started from. Any temperature is for classical spins with fitted couplings. For an open f shell that isn't half filled, those leave out the shell's large anisotropy, and the temperature is no prediction.

## Charges and bonding of Al3Co2Cu9B2P2Cl36 in polymorph F3

Values are weighted means over 2 orderings of this polymorph, ordering F3-2 (P1) (71%) and ordering F3-1 (P1) (26%), which together stand for 97% of its weight at 300 K. Each one's share includes the orderings that it stands for, which have no DFT of their own. Their spin orders differ, so the means and the spread mix the effect of that with the effect of the atoms' order.

Bader's analysis divides space at the surfaces across which the electron density has no gradient, so that each nucleus has a basin. The basins were found in the density of all electrons, rebuilt from the projector-augmented waves, with the weights of Yu and Trinkle in critic2. The smooth valence density was then added up in them, since a grid can't resolve the cusps at the nuclei.

### Ordering F3-2 (P1)

The cell has 54 atoms, and these vectors in Å, which fix the axes x, y and z and all fractional coordinates: a₁ = (11.3976, 0.0104, 0.0168); a₂ = (4.5128, 10.6041, -0.0317); a₃ = (4.8442, 2.8288, 10.3817). The density is that of r²SCAN+rVV10 in VASP at 600 eV, on a 2×2×2 mesh of k-points, and is tabulated on a grid of 192×200×200 points. A Hubbard U − J of 2.7 eV on the d shell of Co is added, as calculated in VASP for this composition, chosen within the range tried to match HSE06's moment, and the structure is kept as it was relaxed, without a U and with the relaxation's own spins. The spins are in the lowest collinear order that was found for a cell of 54 atoms, with opposed sublattices.

```
       N       E                     dE             d eps       ncg     rms          rms(c)
DAV:   1     0.544341024475E+04    0.54434E+04   -0.18456E+05 10168   0.186E+03
DAV:   2     0.743190863771E+03   -0.47002E+04   -0.44750E+04 12872   0.632E+02
DAV:   3    -0.354039728596E+03   -0.10972E+04   -0.10325E+04 15816   0.320E+02
DAV:   4    -0.528300249816E+03   -0.17426E+03   -0.16916E+03 16384   0.158E+02
DAV:   5    -0.550429259739E+03   -0.22129E+02   -0.21475E+02 15184   0.555E+01
DAV:   6    -0.554796826319E+03   -0.43676E+01   -0.42477E+01 16368   0.266E+01    0.480E+01
DAV:   7    -0.438779833935E+03    0.11602E+03   -0.19404E+02 15656   0.168E+02    0.596E+01
DAV:   8    -0.433632870108E+03    0.51470E+01   -0.88646E+01 15440   0.148E+02    0.316E+01
DAV:   9    -0.434602381581E+03   -0.96951E+00   -0.93301E+00 14704   0.233E+01    0.234E+01
DAV:  10    -0.434841227168E+03   -0.23885E+00   -0.46576E+00 15336   0.329E+01    0.138E+01
DAV:  11    -0.435225044668E+03   -0.38382E+00   -0.86360E+00 15376   0.397E+01    0.653E+00
DAV:  12    -0.435297727976E+03   -0.72683E-01   -0.32213E+00 14984   0.107E+01    0.474E+00
DAV:  13    -0.435361705977E+03   -0.63978E-01   -0.10471E+00 15720   0.107E+01    0.276E+00
DAV:  14    -0.435394920120E+03   -0.33214E-01   -0.22554E-01 15240   0.488E+00    0.136E+00
DAV:  15    -0.435381228650E+03    0.13691E-01   -0.12270E-01 15472   0.386E+00    0.616E-01
DAV:  16    -0.435383112659E+03   -0.18840E-02   -0.31126E-02 15840   0.116E+00    0.478E-01
DAV:  17    -0.435383490408E+03   -0.37775E-03   -0.44957E-03 16264   0.589E-01    0.412E-01
DAV:  18    -0.435381781453E+03    0.17090E-02   -0.55060E-03 15144   0.103E+00    0.181E-01
DAV:  19    -0.435381485320E+03    0.29613E-03   -0.49619E-03 15408   0.399E-01    0.140E-01
DAV:  20    -0.435381487020E+03   -0.17005E-05   -0.17054E-03 15696   0.260E-01    0.108E-01
DAV:  21    -0.435381474395E+03    0.12625E-04   -0.37753E-04 14184   0.246E-01    0.764E-02
DAV:  22    -0.435381613780E+03   -0.13939E-03   -0.64977E-04 15176   0.247E-01    0.417E-02
DAV:  23    -0.435381657491E+03   -0.43711E-04   -0.25718E-04 14104   0.960E-02    0.428E-02
DAV:  24    -0.435381663122E+03   -0.56306E-05   -0.12230E-05  6816   0.505E-02
   1 F= -.43538166E+03 E0= -.43538166E+03  d E =-.253353E-14  mag=    -0.0000
```

This is critic2's table, with the atoms in order of atomic number. Volumes are in bohr³, each of 0.14818 Å³. The last column has the valence electrons in each basin, and the columns cp, ncp and mult, which label the sites, aren't used. Nor are Pop and Lap, the sums of the whole density and its Laplacian, which the cusps spoil.

```
* Integrated atomic properties
# Integrable properties 1 to 4
# Id   cp   ncp   Name  Z   mult     Volume            Pop             Lap          electrons
  1    1    1      B    5   --   1.77494562E+01  2.98905852E+00  3.12789894E-01  9.92384080E-01
  2    2    2      B    5   --   1.78797139E+01  2.99722884E+00  1.18642217E-02  9.98796069E-01
  3    3    3      Al   13  --   3.19158492E+01  1.04928727E+01 -2.47590857E-01  6.11879337E-01
  4    4    4      Al   13  --   3.19496454E+01  1.06540361E+01  4.11169401E-01  6.10161486E-01
  5    5    5      Al   13  --   3.19421653E+01  1.05432148E+01  1.23290293E-01  6.09435867E-01
  6    6    6      P    15  --   8.20733040E+01  1.31636475E+01  2.84357523E+00  3.34944764E+00
  7    7    7      P    15  --   4.29107470E+01  1.21560851E+01 -1.06917863E-01  2.17026399E+00
  8    8    8      Cl   17  --   2.03230636E+02  1.73816557E+01  1.44858034E+00  7.53134938E+00
  9    9    9      Cl   17  --   1.75939385E+02  1.75767133E+01 -2.48486856E-01  7.61983087E+00
  10   10   10     Cl   17  --   1.84367777E+02  1.76847330E+01 -5.00184306E-01  7.66396075E+00
  11   11   11     Cl   17  --   1.92852544E+02  1.81596450E+01 -1.91540711E+00  7.66609571E+00
  12   12   12     Cl   17  --   2.13385547E+02  1.76192603E+01  1.01326457E+00  7.76582474E+00
  13   13   13     Cl   17  --   2.21374841E+02  1.76216893E+01 -2.65832443E-01  7.53897023E+00
  14   14   14     Cl   17  --   2.04401824E+02  1.73699846E+01 -2.48315000E-01  7.55486580E+00
  15   15   15     Cl   17  --   2.10456672E+02  1.74949857E+01 -9.38651576E-01  7.75343209E+00
  16   16   16     Cl   17  --   1.95732828E+02  1.72795094E+01  2.08294687E-01  7.49325666E+00
  17   17   17     Cl   17  --   2.20908672E+02  1.78662826E+01  1.18999829E+00  7.79345996E+00
  18   18   18     Cl   17  --   1.92134358E+02  1.83675917E+01 -1.62836010E+00  7.61690096E+00
  19   19   19     Cl   17  --   2.04359271E+02  1.76882381E+01  1.41962525E+00  7.76900606E+00
  20   20   20     Cl   17  --   1.78190071E+02  1.75460085E+01 -1.68813812E+00  7.67364094E+00
  21   21   21     Cl   17  --   1.88415040E+02  1.73896674E+01  7.30517911E-01  7.50639353E+00
  22   22   22     Cl   17  --   1.75321455E+02  1.82596576E+01  2.73122045E+00  7.63362987E+00
  23   23   23     Cl   17  --   1.74411566E+02  1.80563750E+01 -1.29803668E-01  7.64735056E+00
  24   24   24     Cl   17  --   2.13830483E+02  1.83299759E+01 -5.00504640E+00  7.76252119E+00
  25   25   25     Cl   17  --   1.85922434E+02  1.75567501E+01  1.96966649E+00  7.66461543E+00
  26   26   26     Cl   17  --   1.96111720E+02  1.85979554E+01 -1.37144598E+00  7.76848065E+00
  27   27   27     Cl   17  --   1.96779205E+02  1.73874659E+01  8.66500543E-01  7.59813890E+00
  28   28   28     Cl   17  --   2.04737978E+02  1.78502126E+01  1.27415704E-01  7.76134700E+00
  29   29   29     Cl   17  --   2.13802301E+02  1.76659854E+01  5.76814334E-01  7.76456996E+00
  30   30   30     Cl   17  --   2.04268841E+02  1.81997186E+01 -3.24203588E+00  7.49605454E+00
  31   31   31     Cl   17  --   1.80999570E+02  1.76125995E+01 -3.51904329E-01  7.62430641E+00
  32   32   32     Cl   17  --   1.99953687E+02  1.76678709E+01  2.83383585E+00  7.69556522E+00
  33   33   33     Cl   17  --   2.08671786E+02  1.75747712E+01  1.68229621E-01  7.76325000E+00
  34   34   34     Cl   17  --   1.88920639E+02  1.75571737E+01  5.08879026E-01  7.67036528E+00
  35   35   35     Cl   17  --   2.06579467E+02  1.73186628E+01  1.44044932E+00  7.53873540E+00
  36   36   36     Cl   17  --   1.64732551E+02  1.74417990E+01  2.11130010E-01  7.63949075E+00
  37   37   37     Cl   17  --   1.88708590E+02  1.75005101E+01  3.61960056E-01  7.68073989E+00
  38   38   38     Cl   17  --   2.08684464E+02  1.75802203E+01 -5.03454466E-01  7.77080942E+00
  39   39   39     Cl   17  --   2.08475600E+02  1.76784430E+01  1.85041023E-02  7.76782509E+00
  40   40   40     Cl   17  --   2.02787926E+02  1.75259868E+01 -1.12934307E+00  7.61581934E+00
  41   41   41     Cl   17  --   2.00235208E+02  1.83004701E+01 -2.26173073E+00  7.56077165E+00
  42   42   42     Cl   17  --   2.37943714E+02  1.76512335E+01  7.43615541E-01  7.79651212E+00
  43   43   43     Cl   17  --   1.98802016E+02  1.75158382E+01  3.18639446E+00  7.49131070E+00
  44   44   44     Co   27  --   8.38125154E+01  2.51557232E+01 -1.35051694E-01  1.57959086E+01
  45   45   45     Co   27  --   8.24763255E+01  2.69720732E+01 -1.07432373E+00  1.58022790E+01
  46   46   46     Cu   29  --   9.90530605E+01  2.77302909E+01  1.67875433E-01  1.03481597E+01
  47   47   47     Cu   29  --   1.07451204E+02  2.80891677E+01  4.97371023E-01  1.04446002E+01
  48   48   48     Cu   29  --   9.74369471E+01  2.80089791E+01  2.49241113E-01  1.03533751E+01
  49   49   49     Cu   29  --   9.56475438E+01  2.75838301E+01  1.07152066E-01  1.03483800E+01
  50   50   50     Cu   29  --   9.97665942E+01  2.75088208E+01 -9.42677717E-01  1.03468474E+01
  51   51   51     Cu   29  --   9.63870244E+01  2.93716457E+01 -2.44485866E+00  1.04214001E+01
  52   52   52     Cu   29  --   9.73544278E+01  2.78930157E+01 -6.28320007E-02  1.03549658E+01
  53   53   53     Cu   29  --   1.05552414E+02  2.82934259E+01 -1.01235152E+00  1.04308269E+01
  54   54   54     Cu   29  --   9.89244159E+01  2.78202682E+01  9.75518828E-01  1.03516911E+01
------------------------------------------------------------------------------------------------
  Sum                            8.46671402E+03  1.00529902E+03  8.07209855E-12  4.09999999E+02
```

critic2 took 39.2 s, reading the grids included, with 16 threads (AMD EPYC).

The basins hold 410.000 of the cell's 410 valence electrons, and fill 1254.64 of its 1254.64 Å³. An atom's charge is the valence count that the calculation gives it, less the electrons N in its basin. Its radius is that of a sphere of the basin's volume.

The moments are sums of VASP's spin density in soft-edged spheres round the atoms, as large as can be without overlapping (radii Co 1.01 Å). They miss the spin between the spheres, so they can lie below VASP's projected moments.

| Site | Atoms | Fractional position | Valence | N | Charge (e) | Volume (Å³) | Radius (Å) | Moment in a sphere (μB) |
| --- | --- | --- | --- | --- | --- | --- | --- | --- |
| Al1 | 1 | 0.113 0.789 0.428 | 3 | 0.612 | +2.388 | 4.73 | 1.04 | 0.00 |
| Al2 | 1 | 0.436 0.121 0.756 | 3 | 0.610 | +2.390 | 4.73 | 1.04 | 0.00 |
| Al3 | 1 | 0.560 0.890 0.194 | 3 | 0.609 | +2.391 | 4.73 | 1.04 | 0.00 |
| Co1 | 1 | 0.893 0.235 0.511 | 17 | 15.796 | +1.204 | 12.42 | 1.44 | +2.56 |
| Co2 | 1 | 0.819 0.369 0.775 | 17 | 15.802 | +1.198 | 12.22 | 1.43 | -2.57 |
| Cu1 | 1 | 0.771 0.946 0.586 | 11 | 10.348 | +0.652 | 14.68 | 1.52 | +0.01 |
| Cu2 | 1 | 0.713 0.541 0.943 | 11 | 10.445 | +0.555 | 15.92 | 1.56 | -0.02 |
| Cu3 | 1 | 0.731 0.560 0.383 | 11 | 10.353 | +0.647 | 14.44 | 1.51 | +0.02 |
| Cu4 | 1 | 0.173 0.197 0.614 | 11 | 10.348 | +0.652 | 14.17 | 1.50 | 0.00 |
| Cu5 | 1 | 0.238 0.078 0.357 | 11 | 10.347 | +0.653 | 14.78 | 1.52 | +0.01 |
| Cu6 | 1 | 0.066 0.200 0.975 | 11 | 10.421 | +0.579 | 14.28 | 1.51 | 0.00 |
| Cu7 | 1 | 0.437 0.610 0.272 | 11 | 10.355 | +0.645 | 14.43 | 1.51 | 0.00 |
| Cu8 | 1 | 0.838 0.485 0.093 | 11 | 10.431 | +0.569 | 15.64 | 1.55 | 0.00 |
| Cu9 | 1 | 0.601 0.280 0.423 | 11 | 10.352 | +0.648 | 14.66 | 1.52 | +0.01 |
| B1 | 1 | 0.656 0.687 0.637 | 3 | 0.992 | +2.008 | 2.63 | 0.86 | 0.00 |
| B2 | 1 | 0.349 0.341 0.302 | 3 | 0.999 | +2.001 | 2.65 | 0.86 | 0.00 |
| P1 | 1 | 0.018 0.023 0.023 | 5 | 3.349 | +1.651 | 12.16 | 1.43 | 0.00 |
| P2 | 1 | 0.215 0.575 0.881 | 5 | 2.170 | +2.830 | 6.36 | 1.15 | 0.00 |
| Cl1 | 1 | 0.871 0.995 0.192 | 7 | 7.531 | -0.531 | 30.12 | 1.93 | 0.00 |
| Cl2 | 1 | 0.803 0.139 0.442 | 7 | 7.620 | -0.620 | 26.07 | 1.84 | +0.03 |
| Cl3 | 1 | 0.681 0.844 0.522 | 7 | 7.664 | -0.664 | 27.32 | 1.87 | 0.00 |
| Cl4 | 1 | 0.510 0.220 0.321 | 7 | 7.666 | -0.666 | 28.58 | 1.90 | 0.00 |
| Cl5 | 1 | 0.978 0.818 0.616 | 7 | 7.766 | -0.766 | 31.62 | 1.96 | 0.00 |
| Cl6 | 1 | 0.950 0.994 0.904 | 7 | 7.539 | -0.539 | 32.80 | 1.99 | 0.00 |
| Cl7 | 1 | 0.802 0.672 0.947 | 7 | 7.555 | -0.555 | 30.29 | 1.93 | 0.00 |
| Cl8 | 1 | 0.622 0.988 0.782 | 7 | 7.753 | -0.753 | 31.19 | 1.95 | 0.00 |
| Cl9 | 1 | 0.095 0.592 0.052 | 7 | 7.493 | -0.493 | 29.00 | 1.91 | 0.00 |
| Cl10 | 1 | 0.040 0.700 0.355 | 7 | 7.793 | -0.793 | 32.74 | 1.98 | 0.00 |
| Cl11 | 1 | 0.933 0.425 0.390 | 7 | 7.617 | -0.617 | 28.47 | 1.89 | +0.04 |
| Cl12 | 1 | 0.748 0.756 0.225 | 7 | 7.769 | -0.769 | 30.28 | 1.93 | 0.00 |
| Cl13 | 1 | 0.232 0.376 0.457 | 7 | 7.674 | -0.674 | 26.41 | 1.85 | 0.00 |
| Cl14 | 1 | 0.142 0.505 0.807 | 7 | 7.506 | -0.506 | 27.92 | 1.88 | 0.00 |
| Cl15 | 1 | 0.037 0.309 0.770 | 7 | 7.634 | -0.634 | 25.98 | 1.84 | -0.03 |
| Cl16 | 1 | 0.829 0.576 0.644 | 7 | 7.647 | -0.647 | 25.85 | 1.83 | -0.03 |
| Cl17 | 1 | 0.303 0.156 0.939 | 7 | 7.763 | -0.763 | 31.69 | 1.96 | 0.00 |
| Cl18 | 1 | 0.274 0.276 0.231 | 7 | 7.665 | -0.665 | 27.55 | 1.87 | 0.00 |
| Cl19 | 1 | 0.141 0.974 0.296 | 7 | 7.769 | -0.769 | 29.06 | 1.91 | 0.00 |
| Cl20 | 1 | 0.993 0.304 0.128 | 7 | 7.598 | -0.598 | 29.16 | 1.91 | 0.00 |
| Cl21 | 1 | 0.433 0.919 0.383 | 7 | 7.761 | -0.761 | 30.34 | 1.93 | 0.00 |
| Cl22 | 1 | 0.349 0.037 0.684 | 7 | 7.765 | -0.765 | 31.68 | 1.96 | 0.00 |
| Cl23 | 1 | 0.235 0.746 0.770 | 7 | 7.496 | -0.496 | 30.27 | 1.93 | 0.00 |
| Cl24 | 1 | 0.084 0.091 0.558 | 7 | 7.624 | -0.624 | 26.82 | 1.86 | +0.03 |
| Cl25 | 1 | 0.550 0.705 0.799 | 7 | 7.696 | -0.696 | 29.63 | 1.92 | 0.00 |
| Cl26 | 1 | 0.467 0.806 0.127 | 7 | 7.763 | -0.763 | 30.92 | 1.95 | 0.00 |
| Cl27 | 1 | 0.375 0.501 0.187 | 7 | 7.670 | -0.670 | 28.00 | 1.88 | 0.00 |
| Cl28 | 1 | 0.174 0.857 0.041 | 7 | 7.539 | -0.539 | 30.61 | 1.94 | 0.00 |
| Cl29 | 1 | 0.642 0.477 0.296 | 7 | 7.639 | -0.639 | 24.41 | 1.80 | 0.00 |
| Cl30 | 1 | 0.583 0.612 0.577 | 7 | 7.681 | -0.681 | 27.96 | 1.88 | 0.00 |
| Cl31 | 1 | 0.457 0.308 0.627 | 7 | 7.771 | -0.771 | 30.92 | 1.95 | 0.00 |
| Cl32 | 1 | 0.297 0.657 0.468 | 7 | 7.768 | -0.768 | 30.89 | 1.95 | 0.00 |
| Cl33 | 1 | 0.747 0.259 0.709 | 7 | 7.616 | -0.616 | 30.05 | 1.93 | 0.00 |
| Cl34 | 1 | 0.677 0.360 0.976 | 7 | 7.561 | -0.561 | 29.67 | 1.92 | -0.04 |
| Cl35 | 1 | 0.589 0.067 0.061 | 7 | 7.796 | -0.796 | 35.26 | 2.03 | 0.00 |
| Cl36 | 1 | 0.389 0.457 0.895 | 7 | 7.491 | -0.491 | 29.46 | 1.92 | 0.00 |

For an error bar the charges were found again in r²SCAN+U with lighter settings: 500 eV, a 1×1×1 mesh, a grid of 160×160×162 points and no rVV10.

```
* Integrated atomic properties
# Integrable properties 1 to 4
# Id   cp   ncp   Name  Z   mult     Volume            Pop             Lap          electrons
  1    1    1      B    5   --   1.79551793E+01  3.01236461E+00  1.66246812E-01  1.00167257E+00
  2    2    2      B    5   --   1.80913224E+01  3.00509437E+00  3.06941977E-01  1.00849484E+00
  3    3    3      Al   13  --   3.21195320E+01  1.04780637E+01 -9.32380619E-02  6.16233960E-01
  4    4    4      Al   13  --   3.21831226E+01  1.03772982E+01 -2.83274400E-01  6.14593260E-01
  5    5    5      Al   13  --   3.21513683E+01  1.03490011E+01  6.30685217E-01  6.13941617E-01
  6    6    6      P    15  --   8.18676283E+01  1.31665556E+01 -8.82921192E-01  3.34427109E+00
  7    7    7      P    15  --   4.31208521E+01  1.23276775E+01 -1.54311802E-01  2.17960730E+00
  8    8    8      Cl   17  --   2.03379724E+02  1.72359384E+01 -3.19240779E-01  7.53173750E+00
  9    9    9      Cl   17  --   1.75864083E+02  1.71763520E+01 -2.90143377E-01  7.61905077E+00
  10   10   10     Cl   17  --   1.84303139E+02  1.74703185E+01 -7.51676213E-01  7.66076196E+00
  11   11   11     Cl   17  --   1.92730367E+02  1.76055277E+01 -2.17512206E-01  7.66335072E+00
  12   12   12     Cl   17  --   2.13383465E+02  1.76951183E+01 -1.64820098E+00  7.76497987E+00
  13   13   13     Cl   17  --   2.21534841E+02  1.74366124E+01 -2.92854908E-01  7.53990835E+00
  14   14   14     Cl   17  --   2.04366254E+02  1.70816775E+01 -6.21158556E-02  7.55390430E+00
  15   15   15     Cl   17  --   2.10279352E+02  1.73971566E+01 -7.69132371E-02  7.75179987E+00
  16   16   16     Cl   17  --   1.95841653E+02  1.72461579E+01 -4.03059455E+00  7.49247153E+00
  17   17   17     Cl   17  --   2.20864199E+02  1.74954496E+01  1.90122692E+00  7.79221357E+00
  18   18   18     Cl   17  --   1.92202931E+02  1.74623491E+01  1.16357625E+00  7.61685372E+00
  19   19   19     Cl   17  --   2.04238193E+02  1.75906570E+01  6.30927743E-01  7.76758650E+00
  20   20   20     Cl   17  --   1.78124737E+02  1.83460830E+01 -3.34060373E+00  7.67050766E+00
  21   21   21     Cl   17  --   1.88463457E+02  1.71615554E+01  1.30424738E-01  7.50515320E+00
  22   22   22     Cl   17  --   1.75412287E+02  1.74293604E+01 -8.66718805E-01  7.63456641E+00
  23   23   23     Cl   17  --   1.74316060E+02  1.75652497E+01  8.39587935E-01  7.64544868E+00
  24   24   24     Cl   17  --   2.13955231E+02  1.75700260E+01  3.01647451E+00  7.76277717E+00
  25   25   25     Cl   17  --   1.85834581E+02  1.73503770E+01  3.13125055E-01  7.66185938E+00
  26   26   26     Cl   17  --   1.95941161E+02  1.76264576E+01 -8.22350916E-01  7.76644508E+00
  27   27   27     Cl   17  --   1.96633519E+02  1.72193613E+01 -7.35557193E-01  7.59802362E+00
  28   28   28     Cl   17  --   2.04674167E+02  1.80326914E+01 -4.96013062E-01  7.75976769E+00
  29   29   29     Cl   17  --   2.13832272E+02  1.80968089E+01 -1.22661794E-01  7.76414213E+00
  30   30   30     Cl   17  --   2.04214470E+02  1.71660222E+01  2.50568790E-01  7.49441129E+00
  31   31   31     Cl   17  --   1.81084212E+02  1.70986329E+01  2.75575643E-01  7.62447332E+00
  32   32   32     Cl   17  --   1.99941418E+02  1.74439180E+01 -9.43812809E-02  7.69429383E+00
  33   33   33     Cl   17  --   2.08524688E+02  1.75031060E+01  2.73115674E-01  7.76109650E+00
  34   34   34     Cl   17  --   1.88787239E+02  1.77030698E+01 -3.62499662E+00  7.66734502E+00
  35   35   35     Cl   17  --   2.06629508E+02  1.74721730E+01  1.39984578E+00  7.54013420E+00
  36   36   36     Cl   17  --   1.64782254E+02  1.78857581E+01  2.37339574E+00  7.64084529E+00
  37   37   37     Cl   17  --   1.88693150E+02  1.73789194E+01  6.03265787E-01  7.67893711E+00
  38   38   38     Cl   17  --   2.08600439E+02  1.75132993E+01  7.90762998E-02  7.76996131E+00
  39   39   39     Cl   17  --   2.08459188E+02  1.75571565E+01  4.92330635E-01  7.76696466E+00
  40   40   40     Cl   17  --   2.02898042E+02  1.72121721E+01 -3.31428322E-01  7.61619636E+00
  41   41   41     Cl   17  --   2.00254985E+02  1.74554429E+01 -1.32660374E+00  7.56007899E+00
  42   42   42     Cl   17  --   2.37764269E+02  1.80083778E+01  1.48003638E+00  7.79478048E+00
  43   43   43     Cl   17  --   1.98989750E+02  1.86459449E+01  1.37392316E+00  7.49132839E+00
  44   44   44     Co   27  --   8.37026228E+01  2.49227038E+01  4.11344508E-01  1.57954216E+01
  45   45   45     Co   27  --   8.24406287E+01  2.53766440E+01  1.54579050E+00  1.58021091E+01
  46   46   46     Cu   29  --   9.90048050E+01  2.72103081E+01 -1.35650764E-01  1.03477184E+01
  47   47   47     Cu   29  --   1.07471157E+02  2.73360636E+01  1.02222714E+00  1.04453643E+01
  48   48   48     Cu   29  --   9.73814016E+01  2.91395734E+01 -1.58652241E+00  1.03533882E+01
  49   49   49     Cu   29  --   9.56187525E+01  2.70278815E+01  1.23533412E-01  1.03483272E+01
  50   50   50     Cu   29  --   9.96405747E+01  2.74971437E+01  2.39369580E-01  1.03460296E+01
  51   51   51     Cu   29  --   9.64108635E+01  2.79657490E+01  8.35622648E-01  1.04224871E+01
  52   52   52     Cu   29  --   9.72807294E+01  2.83442420E+01  2.54269017E-01  1.03541870E+01
  53   53   53     Cu   29  --   1.05549649E+02  2.95944788E+01  3.41943985E-01  1.04306639E+01
  54   54   54     Cu   29  --   9.89245436E+01  2.73608467E+01  1.12034351E-01  1.03513317E+01
------------------------------------------------------------------------------------------------
  Sum                            8.46671402E+03  9.95826968E+02  3.71255804E-12  4.09999999E+02
```

critic2 took 14.1 s, reading the grids included, with 16 threads (AMD EPYC).

Then they were found with those settings in the hybrid HSE06, with no U.

```
       N       E                     dE             d eps       ncg     rms          rms(c)
DAV:   1    -0.238427745357E+03   -0.23843E+03   -0.74662E+00  1536   0.222E+01    0.972E+00
DAV:   2    -0.238537129505E+03   -0.10938E+00   -0.20597E+00  1680   0.143E+01    0.979E+00
DAV:   3    -0.238521761620E+03    0.15368E-01   -0.26652E-01  1744   0.646E+00    0.838E+00
DAV:   4    -0.238520680459E+03    0.10812E-02   -0.41967E-02  1584   0.894E-01    0.647E+00
DAV:   5    -0.238515657798E+03    0.50227E-02   -0.48735E-03   928   0.116E+00    0.484E+00
DAV:   6    -0.238513049981E+03    0.26078E-02   -0.23194E-03   688   0.633E-01    0.361E+00
DAV:   7    -0.238511817227E+03    0.12328E-02   -0.28587E-03   736   0.366E-01    0.270E+00
DAV:   8    -0.238511171176E+03    0.64605E-03   -0.12216E-03   608   0.364E-01    0.201E+00
DAV:   9    -0.238510884109E+03    0.28707E-03   -0.13805E-03   640   0.319E-01    0.149E+00
DAV:  10    -0.238510747559E+03    0.13655E-03   -0.71634E-04   544   0.288E-01    0.111E+00
DAV:  11    -0.238510696748E+03    0.50811E-04   -0.60937E-04   544   0.285E-01    0.833E-01
DAV:  12    -0.238510697905E+03   -0.11573E-05   -0.57227E-04   544   0.260E-01    0.621E-01
DAV:  13    -0.238510721722E+03   -0.23817E-04   -0.47737E-04   544   0.264E-01    0.463E-01
DAV:  14    -0.238510762090E+03   -0.40368E-04   -0.49219E-04   592   0.239E-01
   1 F= -.23851076E+03 E0= -.23851076E+03  d E =-.243371E-54  mag=     0.0000
```

```
* Integrated atomic properties
# Integrable properties 1 to 4
# Id   cp   ncp   Name  Z   mult     Volume            Pop             Lap          electrons
  1    1    1      B    5   --   1.80150120E+01  3.01839212E+00  1.53703114E-01  1.00778461E+00
  2    2    2      B    5   --   1.81049133E+01  3.00843630E+00  2.69622983E-01  1.01193306E+00
  3    3    3      Al   13  --   3.26904970E+01  1.04975969E+01 -6.04248366E-02  6.35318089E-01
  4    4    4      Al   13  --   3.27401742E+01  1.03966772E+01 -1.70401745E-01  6.33411032E-01
  5    5    5      Al   13  --   3.27145943E+01  1.03681515E+01  6.48473966E-01  6.32725206E-01
  6    6    6      P    15  --   8.07323078E+01  1.31300287E+01 -1.00127818E+00  3.30827651E+00
  7    7    7      P    15  --   4.29639306E+01  1.23337957E+01 -1.42130895E-01  2.18520215E+00
  8    8    8      Cl   17  --   2.03751670E+02  1.72350363E+01 -2.80603460E-01  7.53221055E+00
  9    9    9      Cl   17  --   1.75808840E+02  1.71622069E+01 -2.94168515E-01  7.60585385E+00
  10   10   10     Cl   17  --   1.84455787E+02  1.74616778E+01 -6.44866465E-01  7.65305936E+00
  11   11   11     Cl   17  --   1.93086440E+02  1.75973347E+01 -2.40496275E-01  7.65694143E+00
  12   12   12     Cl   17  --   2.13356400E+02  1.76867616E+01 -1.68529718E+00  7.75627002E+00
  13   13   13     Cl   17  --   2.21875809E+02  1.74378499E+01 -3.13543828E-01  7.54102499E+00
  14   14   14     Cl   17  --   2.05100706E+02  1.70827783E+01 -1.08880918E-01  7.55337097E+00
  15   15   15     Cl   17  --   2.10218443E+02  1.73870957E+01 -6.31192460E-02  7.74240524E+00
  16   16   16     Cl   17  --   1.95899308E+02  1.72396909E+01 -3.86576122E+00  7.48493738E+00
  17   17   17     Cl   17  --   2.20908563E+02  1.74906416E+01  1.80052602E+00  7.78807922E+00
  18   18   18     Cl   17  --   1.92343527E+02  1.74544543E+01  9.95378055E-01  7.60942432E+00
  19   19   19     Cl   17  --   2.04365503E+02  1.75821877E+01  5.38634934E-01  7.76004207E+00
  20   20   20     Cl   17  --   1.78344013E+02  1.83384383E+01 -3.28325208E+00  7.66355568E+00
  21   21   21     Cl   17  --   1.88470853E+02  1.71539297E+01  1.69463087E-01  7.49634895E+00
  22   22   22     Cl   17  --   1.75628441E+02  1.74202230E+01 -1.01776774E+00  7.62471380E+00
  23   23   23     Cl   17  --   1.74372520E+02  1.75578921E+01  9.27568196E-01  7.63823977E+00
  24   24   24     Cl   17  --   2.14061513E+02  1.75643959E+01  3.09491970E+00  7.75634155E+00
  25   25   25     Cl   17  --   1.85870020E+02  1.73428927E+01  4.15860263E-01  7.65492008E+00
  26   26   26     Cl   17  --   1.96094783E+02  1.76175846E+01 -9.32344485E-01  7.75865266E+00
  27   27   27     Cl   17  --   1.97535676E+02  1.72210307E+01 -5.29433350E-01  7.59821169E+00
  28   28   28     Cl   17  --   2.04814487E+02  1.80239466E+01 -5.10838684E-01  7.75221025E+00
  29   29   29     Cl   17  --   2.14129674E+02  1.80889827E+01 -1.61671335E-01  7.75597900E+00
  30   30   30     Cl   17  --   2.04145706E+02  1.71607074E+01  2.65536587E-01  7.48721152E+00
  31   31   31     Cl   17  --   1.81029915E+02  1.70860094E+01  2.53789399E-01  7.61197109E+00
  32   32   32     Cl   17  --   2.00179703E+02  1.74411087E+01 -1.44142204E-01  7.69044024E+00
  33   33   33     Cl   17  --   2.08790786E+02  1.74936739E+01  3.31685747E-01  7.75302241E+00
  34   34   34     Cl   17  --   1.89037170E+02  1.76962288E+01 -3.34169701E+00  7.66088560E+00
  35   35   35     Cl   17  --   2.06824771E+02  1.74737104E+01  1.36978430E+00  7.54142821E+00
  36   36   36     Cl   17  --   1.65335650E+02  1.78704772E+01  2.10163565E+00  7.62611865E+00
  37   37   37     Cl   17  --   1.88787330E+02  1.73717803E+01  7.20674130E-01  7.67172173E+00
  38   38   38     Cl   17  --   2.08776826E+02  1.75042853E+01  3.73343179E-02  7.76086704E+00
  39   39   39     Cl   17  --   2.08529533E+02  1.75484072E+01  5.47426652E-01  7.75837809E+00
  40   40   40     Cl   17  --   2.02554325E+02  1.72027740E+01 -3.41116203E-01  7.60693656E+00
  41   41   41     Cl   17  --   2.00795889E+02  1.74515575E+01 -1.45832235E+00  7.55610699E+00
  42   42   42     Cl   17  --   2.37613724E+02  1.80031202E+01  1.43688906E+00  7.79101309E+00
  43   43   43     Cl   17  --   1.98903215E+02  1.86398841E+01  1.20009701E+00  7.48385045E+00
  44   44   44     Co   27  --   8.41877861E+01  2.49214761E+01  3.76755715E-01  1.57945901E+01
  45   45   45     Co   27  --   8.29819266E+01  2.53802548E+01  1.58859232E+00  1.58057400E+01
  46   46   46     Cu   29  --   9.81867073E+01  2.72358228E+01 -1.28434566E-01  1.03730167E+01
  47   47   47     Cu   29  --   1.06161298E+02  2.73448085E+01  1.31185956E+00  1.04538580E+01
  48   48   48     Cu   29  --   9.67368545E+01  2.91669426E+01 -1.27138454E+00  1.03807731E+01
  49   49   49     Cu   29  --   9.50175196E+01  2.70567613E+01  1.32323094E-01  1.03769115E+01
  50   50   50     Cu   29  --   9.87399838E+01  2.75207436E+01  1.69467747E-01  1.03695890E+01
  51   51   51     Cu   29  --   9.60218662E+01  2.79981067E+01  7.77763420E-01  1.04548342E+01
  52   52   52     Cu   29  --   9.65361264E+01  2.83674056E+01  1.85568062E-01  1.03769891E+01
  53   53   53     Cu   29  --   1.04237385E+02  2.96039078E+01  9.36687393E-02  1.04396984E+01
  54   54   54     Cu   29  --   9.81476193E+01  2.73863719E+01  7.63754753E-02  1.03766041E+01
------------------------------------------------------------------------------------------------
  Sum                            8.46671402E+03  9.95826436E+02  2.77695922E-12  4.09999999E+02
```

The error bar is the root of the sum of the squares of the two changes in each element's mean. It covers the settings and the choice between these two functionals, and not the choice of how to divide space.

| Element | First run (e) | Lighter settings (e) | HSE06 (e) | ± |
| --- | --- | --- | --- | --- |
| Al | +2.390 | +2.385 | +2.366 | 0.019 |
| Co | +1.201 | +1.201 | +1.200 | 0.001 |
| Cu | +0.622 | +0.622 | +0.600 | 0.023 |
| B | +2.004 | +1.995 | +1.990 | 0.011 |
| P | +2.240 | +2.238 | +2.253 | 0.015 |
| Cl | -0.657 | -0.656 | -0.650 | 0.007 |

Hirshfeld's rule divides space otherwise. It shares the density at each point among the atoms in proportion to their free, neutral densities, and usually gives smaller charges. Here it was applied to the smooth valence density of the first run.

```
* Integrated atomic properties
# Integrable properties 1 to 4
# Id   cp   ncp   Name  Z   mult     Volume            Pop             Lap          electrons
  1    1    1      B    5   --   7.77151663E+01  4.89681269E+00  2.27621396E+00  2.89649839E+00
  2    2    2      B    5   --   7.82340081E+01  4.90063648E+00  2.28332792E+00  2.89831629E+00
  3    3    3      Al   13  --   1.65522160E+02  1.26102267E+01  3.34869843E+00  2.74503965E+00
  4    4    4      Al   13  --   1.70424462E+02  1.27580536E+01  3.33467347E+00  2.72991911E+00
  5    5    5      Al   13  --   1.69801210E+02  1.26535933E+01  3.35166863E+00  2.73561117E+00
  6    6    6      P    15  --   1.38787402E+02  1.46054337E+01  2.46083386E+00  4.79628244E+00
  7    7    7      P    15  --   1.33326939E+02  1.46138708E+01  2.69814987E+00  4.63737138E+00
  8    8    8      Cl   17  --   1.81332121E+02  1.68616404E+01 -6.97992007E-01  7.00930098E+00
  9    9    9      Cl   17  --   1.43416293E+02  1.70702298E+01 -5.03945493E-01  7.11478459E+00
  10   10   10     Cl   17  --   1.58327564E+02  1.70644752E+01 -7.05768724E-01  7.04330983E+00
  11   11   11     Cl   17  --   1.64883619E+02  1.75412455E+01 -7.01082787E-01  7.04726876E+00
  12   12   12     Cl   17  --   1.72196165E+02  1.69972511E+01 -8.69039835E-01  7.13903591E+00
  13   13   13     Cl   17  --   1.97553848E+02  1.71238002E+01 -6.95536792E-01  7.03913076E+00
  14   14   14     Cl   17  --   1.76582172E+02  1.70225400E+01 -1.62927899E-01  7.20399018E+00
  15   15   15     Cl   17  --   1.69185963E+02  1.68517579E+01 -8.77618381E-01  7.10475249E+00
  16   16   16     Cl   17  --   1.80097455E+02  1.66806479E+01 -6.43564899E-01  6.89208657E+00
  17   17   17     Cl   17  --   1.80671525E+02  1.72745504E+01 -8.82112380E-01  7.19637434E+00
  18   18   18     Cl   17  --   1.59860777E+02  1.79228021E+01 -4.76235608E-01  7.17563610E+00
  19   19   19     Cl   17  --   1.64138787E+02  1.70601186E+01 -8.95577585E-01  7.13600578E+00
  20   20   20     Cl   17  --   1.54283864E+02  1.69244646E+01 -7.02278245E-01  7.05171464E+00
  21   21   21     Cl   17  --   1.71197505E+02  1.67890627E+01 -6.59287720E-01  6.90350453E+00
  22   22   22     Cl   17  --   1.40842561E+02  1.77507593E+01 -6.11383973E-01  7.12657829E+00
  23   23   23     Cl   17  --   1.48794708E+02  1.74038578E+01 -8.77520135E-01  6.99968190E+00
  24   24   24     Cl   17  --   1.71189021E+02  1.77004653E+01 -9.30679231E-01  7.12808194E+00
  25   25   25     Cl   17  --   1.61318155E+02  1.69519084E+01 -6.69214011E-01  7.05929354E+00
  26   26   26     Cl   17  --   1.55905245E+02  1.79545268E+01 -9.39853423E-01  7.12032660E+00
  27   27   27     Cl   17  --   1.64992473E+02  1.70185826E+01 -2.59737765E-01  7.22585639E+00
  28   28   28     Cl   17  --   1.65074971E+02  1.72249339E+01 -8.69743005E-01  7.13121500E+00
  29   29   29     Cl   17  --   1.70210518E+02  1.70288950E+01 -9.00317408E-01  7.12237728E+00
  30   30   30     Cl   17  --   1.88507671E+02  1.76148640E+01 -6.20416364E-01  6.90894578E+00
  31   31   31     Cl   17  --   1.47840212E+02  1.71110002E+01 -4.90648630E-01  7.12401679E+00
  32   32   32     Cl   17  --   1.72795282E+02  1.70586935E+01 -8.01791040E-01  7.08700356E+00
  33   33   33     Cl   17  --   1.66628472E+02  1.69372961E+01 -9.02930337E-01  7.12084048E+00
  34   34   34     Cl   17  --   1.61979675E+02  1.69606882E+01 -7.02691896E-01  7.07346164E+00
  35   35   35     Cl   17  --   1.84918599E+02  1.68329121E+01 -6.88365467E-01  7.05100224E+00
  36   36   36     Cl   17  --   1.32428804E+02  1.69458514E+01 -4.32485139E-01  7.13892235E+00
  37   37   37     Cl   17  --   1.62047978E+02  1.68851315E+01 -7.20546996E-01  7.06507902E+00
  38   38   38     Cl   17  --   1.67402433E+02  1.69443719E+01 -8.96300271E-01  7.12988499E+00
  39   39   39     Cl   17  --   1.67536107E+02  1.70522420E+01 -8.77900005E-01  7.13681464E+00
  40   40   40     Cl   17  --   1.65729406E+02  1.70212463E+01 -6.84952618E-01  7.12036126E+00
  41   41   41     Cl   17  --   1.69481880E+02  1.78709198E+01 -3.75368810E-01  7.13409258E+00
  42   42   42     Cl   17  --   1.93172662E+02  1.70589781E+01 -8.90252370E-01  7.19911190E+00
  43   43   43     Cl   17  --   1.82895099E+02  1.69307840E+01 -6.17793286E-01  6.90397215E+00
  44   44   44     Co   27  --   1.52971326E+02  2.61685662E+01  1.41098146E+00  1.67896991E+01
  45   45   45     Co   27  --   1.49899952E+02  2.79799464E+01  1.41352624E+00  1.67901311E+01
  46   46   46     Cu   29  --   1.37320218E+02  2.82367626E+01  3.59332002E-01  1.08601224E+01
  47   47   47     Cu   29  --   1.38384817E+02  2.85013964E+01  2.33760286E-01  1.08624999E+01
  48   48   48     Cu   29  --   1.32849674E+02  2.85239151E+01  3.73906820E-01  1.08740455E+01
  49   49   49     Cu   29  --   1.31905206E+02  2.80978425E+01  3.52903181E-01  1.08682762E+01
  50   50   50     Cu   29  --   1.36023337E+02  2.80129576E+01  3.69617972E-01  1.08564376E+01
  51   51   51     Cu   29  --   1.28822973E+02  2.98093606E+01 -1.17637202E-01  1.08638567E+01
  52   52   52     Cu   29  --   1.33022461E+02  2.83997958E+01  3.55025738E-01  1.08670117E+01
  53   53   53     Cu   29  --   1.39040468E+02  2.87547172E+01  3.64278656E-01  1.08963408E+01
  54   54   54     Cu   29  --   1.37242650E+02  2.83316421E+01  3.64599255E-01  1.08687241E+01
------------------------------------------------------------------------------------------------
  Sum                            8.46671402E+03  1.00529902E+03  6.04813699E-10  4.09999999E+02
```

critic2 took 40.4 s, reading the grids included, with 16 threads (AMD EPYC).

| Element | Valence | Mean N | Hirshfeld charge (e) | Bader charge (e) |
| --- | --- | --- | --- | --- |
| Al | 3 | 2.737 | +0.263 | +2.390 |
| Co | 17 | 16.790 | +0.210 | +1.201 |
| Cu | 11 | 10.869 | +0.131 | +0.622 |
| B | 3 | 2.897 | +0.103 | +2.004 |
| P | 5 | 4.717 | +0.283 | +2.240 |
| Cl | 7 | 7.088 | -0.088 | -0.657 |

The nominal charges are oxidation states that were assumed with the composition, and not calculated, so they need not be this structure's. Against them the mean Bader charges are Al +2.39 for +3 (80%), Co +1.20 for +3 (40%), Cu +0.62 for +1 (62%), B +2.00 for +3 (67%), P +2.24 for +3 (75%) and Cl -0.66 for -1 (66%).

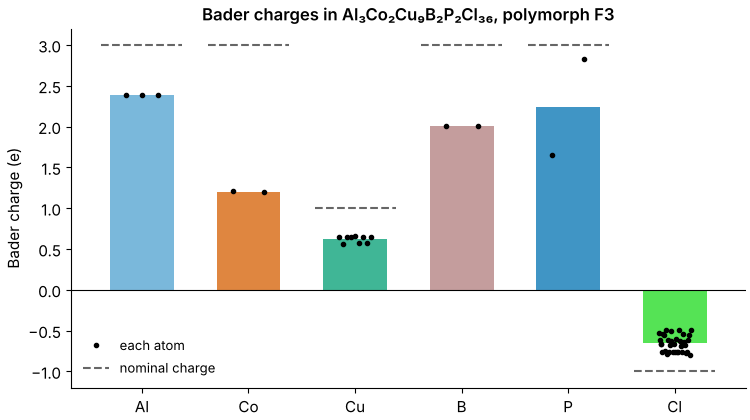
Ordering F3-2 (P1). The Bader charge of each atom (dots) and each element's mean (bars), with the assumed nominal charges (dashed).

Neighbours are pairs with no third atom in the sphere that they span, and within 1.2 times either atom's nearest distance, with each distance scaled by the two covalent radii. A contact with under a fifth of the density of the densest one between the same elements is left out, as is one whose line dips twice. Along each pair's straight line the density of all electrons was interpolated, and its least value found. That lies close to the bond critical point of an unbent bond. It is low where closed shells touch, and higher where electrons are shared. Its place divides the distance into two radii.

| Pair | Distance (Å) | In the cell | Least density (e/Å³) | First radius (Å) | Second radius (Å) |
| --- | --- | --- | --- | --- | --- |
| P2–Cl14 | 1.942 | 1 | 1.120 | 0.72 | 1.22 |
| P2–Cl9 | 1.944 | 1 | 1.112 | 0.72 | 1.22 |
| P2–Cl36 | 1.947 | 1 | 1.108 | 0.72 | 1.23 |
| P2–Cl23 | 1.950 | 1 | 1.098 | 0.72 | 1.23 |
| P1–Cl1 | 2.017 | 1 | 0.958 | 0.77 | 1.25 |
| P1–Cl6 | 2.045 | 1 | 0.919 | 0.78 | 1.27 |
| P1–Cl28 | 2.046 | 1 | 0.913 | 0.78 | 1.27 |
| B1–Cl25 | 1.834 | 1 | 0.895 | 0.53 | 1.30 |
| B2–Cl13 | 1.847 | 1 | 0.868 | 0.54 | 1.31 |
| B1–Cl3 | 1.855 | 1 | 0.858 | 0.54 | 1.32 |
| B2–Cl4 | 1.860 | 1 | 0.849 | 0.54 | 1.32 |
| B1–Cl30 | 1.863 | 1 | 0.844 | 0.54 | 1.32 |
| B2–Cl18 | 1.871 | 1 | 0.831 | 0.54 | 1.33 |
| B2–Cl27 | 1.882 | 1 | 0.808 | 0.55 | 1.34 |
| B1–Cl16 | 1.901 | 1 | 0.767 | 0.55 | 1.35 |
| Cu6–P1 | 2.131 | 1 | 0.720 | 1.02 | 1.11 |
| Co1–Cl11 | 2.221 | 1 | 0.546 | 1.00 | 1.22 |
| Co2–Cl33 | 2.234 | 1 | 0.532 | 1.01 | 1.23 |
| Co2–Cl34 | 2.246 | 1 | 0.518 | 1.01 | 1.24 |
| Co1–Cl33 | 2.280 | 1 | 0.469 | 1.00 | 1.28 |
| Co1–Cl2 | 2.284 | 1 | 0.469 | 1.00 | 1.28 |
| Co2–Cl15 | 2.288 | 1 | 0.462 | 1.01 | 1.28 |
| Co1–Cl24 | 2.294 | 1 | 0.456 | 1.01 | 1.28 |
| Co2–Cl16 | 2.308 | 1 | 0.443 | 1.02 | 1.29 |
| Al1–Cl10 | 2.101 | 1 | 0.526 | 0.80 | 1.30 |
| Al3–Cl35 | 2.101 | 1 | 0.526 | 0.80 | 1.30 |
| Al2–Cl8 | 2.140 | 1 | 0.484 | 0.81 | 1.33 |
| Al2–Cl17 | 2.151 | 1 | 0.472 | 0.82 | 1.33 |
| Al2–Cl31 | 2.158 | 1 | 0.465 | 0.82 | 1.34 |
| Al2–Cl22 | 2.164 | 1 | 0.457 | 0.82 | 1.34 |
| Al1–Cl19 | 2.167 | 1 | 0.454 | 0.82 | 1.34 |
| Al3–Cl12 | 2.169 | 1 | 0.450 | 0.82 | 1.34 |
| Al1–Cl32 | 2.173 | 1 | 0.447 | 0.80 | 1.37 |
| Al3–Cl26 | 2.173 | 1 | 0.448 | 0.80 | 1.37 |
| Al3–Cl21 | 2.174 | 1 | 0.446 | 0.80 | 1.37 |
| Al1–Cl5 | 2.176 | 1 | 0.445 | 0.81 | 1.37 |
| Cu2–Cl34 | 2.145 | 1 | 0.642 | 0.99 | 1.16 |
| Cu2–Cl7 | 2.145 | 1 | 0.645 | 0.99 | 1.16 |
| Cu8–Cl20 | 2.168 | 1 | 0.607 | 1.00 | 1.17 |
| Cu8–Cl7 | 2.203 | 1 | 0.565 | 1.01 | 1.19 |
| Cu6–Cl20 | 2.229 | 1 | 0.532 | 1.03 | 1.20 |
| Cu3–Cl11 | 2.230 | 1 | 0.527 | 1.03 | 1.20 |
| Cu4–Cl24 | 2.250 | 1 | 0.503 | 1.04 | 1.22 |
| Cu9–Cl2 | 2.279 | 1 | 0.472 | 1.05 | 1.23 |
| Cu1–Cl2 | 2.286 | 1 | 0.465 | 1.05 | 1.23 |
| Cu5–Cl18 | 2.292 | 1 | 0.455 | 1.05 | 1.24 |
| Cu9–Cl4 | 2.294 | 1 | 0.455 | 1.06 | 1.24 |
| Cu4–Cl13 | 2.297 | 1 | 0.453 | 1.06 | 1.24 |
| Cu7–Cl29 | 2.302 | 1 | 0.450 | 1.06 | 1.24 |
| Cu9–Cl29 | 2.302 | 1 | 0.449 | 1.06 | 1.24 |
| Cu5–Cl21 | 2.303 | 1 | 0.446 | 1.06 | 1.24 |
| Cu1–Cl3 | 2.306 | 1 | 0.443 | 1.06 | 1.25 |
| Cu7–Cl26 | 2.309 | 1 | 0.440 | 1.06 | 1.25 |
| Cu7–Cl27 | 2.313 | 1 | 0.435 | 1.06 | 1.25 |
| Cu5–Cl24 | 2.314 | 1 | 0.438 | 1.06 | 1.25 |
| Cu4–Cl15 | 2.318 | 1 | 0.433 | 1.07 | 1.25 |
| Cu3–Cl29 | 2.320 | 1 | 0.432 | 1.07 | 1.25 |
| Cu1–Cl5 | 2.323 | 1 | 0.426 | 1.07 | 1.25 |
| Cu1–Cl8 | 2.323 | 1 | 0.426 | 1.07 | 1.25 |
| Cu7–Cl32 | 2.323 | 1 | 0.426 | 1.07 | 1.25 |
| Cu4–Cl22 | 2.328 | 1 | 0.421 | 1.07 | 1.26 |
| Cu3–Cl12 | 2.338 | 1 | 0.411 | 1.08 | 1.26 |
| Cu3–Cl30 | 2.342 | 1 | 0.410 | 1.08 | 1.26 |
| Cu9–Cl31 | 2.344 | 1 | 0.406 | 1.08 | 1.27 |
| Cu5–Cl19 | 2.356 | 1 | 0.395 | 1.08 | 1.27 |
| Cu6–Cl15 | 2.358 | 1 | 0.398 | 1.06 | 1.30 |
| Cu6–Cl17 | 2.422 | 1 | 0.343 | 1.09 | 1.33 |
| Cu8–Cl29 | 2.510 | 1 | 0.290 | 1.13 | 1.38 |
| Cu2–Cl25 | 2.702 | 1 | 0.199 | 1.24 | 1.46 |
| Cu2–Cu8 | 2.465 | 1 | 0.296 | 1.23 | 1.23 |
| Co2–Cu2 | 2.901 | 1 | 0.165 | 1.42 | 1.48 |

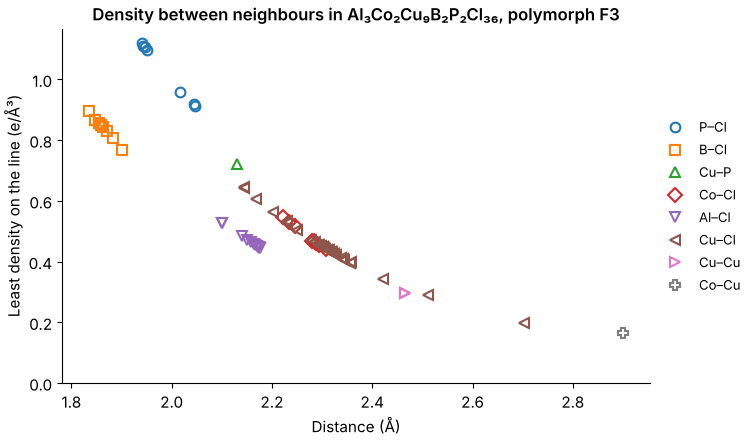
Ordering F3-2 (P1). The least electron density on the straight line between each pair of neighbours, against their distance.

This is the density in e/Å³ along the densest contact of each pair of elements, against the share of the way from the first atom to the second.

| Share | P–Cl, 1.94 Å | B–Cl, 1.83 Å | Cu–P, 2.13 Å | Co–Cl, 2.22 Å | Al–Cl, 2.10 Å | Cu–Cl, 2.14 Å | Cu–Cu, 2.47 Å | Co–Cu, 2.90 Å |
| --- | --- | --- | --- | --- | --- | --- | --- | --- |
| 0.15 | 20.6 | 3.93 | 34 | 23.1 | 16.5 | 32.7 | 23.4 | 13 |
| 0.20 | 5.98 | 1.39 | 15.2 | 11 | 5.65 | 14.4 | 8.58 | 4.27 |
| 0.25 | 2.12 | 0.94 | 6.17 | 4.58 | 1.97 | 5.72 | 3.16 | 1.46 |
| 0.30 | 1.27 | 0.896 | 2.65 | 1.94 | 0.841 | 2.39 | 1.33 | 0.594 |
| 0.35 | 1.12 | 0.929 | 1.34 | 0.953 | 0.553 | 1.18 | 0.684 | 0.31 |
| 0.40 | 1.13 | 0.988 | 0.873 | 0.614 | 0.537 | 0.755 | 0.427 | 0.21 |
| 0.45 | 1.18 | 1.08 | 0.735 | 0.546 | 0.623 | 0.646 | 0.323 | 0.173 |
| 0.50 | 1.25 | 1.21 | 0.732 | 0.608 | 0.765 | 0.688 | 0.296 | 0.166 |
| 0.55 | 1.37 | 1.39 | 0.811 | 0.762 | 0.962 | 0.834 | 0.318 | 0.182 |
| 0.60 | 1.54 | 1.61 | 0.924 | 0.997 | 1.22 | 1.06 | 0.416 | 0.226 |
| 0.65 | 1.75 | 1.86 | 1.04 | 1.32 | 1.52 | 1.37 | 0.669 | 0.334 |
| 0.70 | 1.97 | 2.1 | 1.18 | 1.69 | 1.85 | 1.71 | 1.32 | 0.614 |
| 0.75 | 2.36 | 2.69 | 1.6 | 2.05 | 2.18 | 2.06 | 3.15 | 1.43 |
| 0.80 | 4.6 | 5.93 | 3.81 | 2.89 | 3.42 | 3.14 | 8.58 | 4.18 |
| 0.85 | 17.5 | 22.3 | 14.3 | 9.26 | 12.1 | 10.9 | 23.4 | 14 |

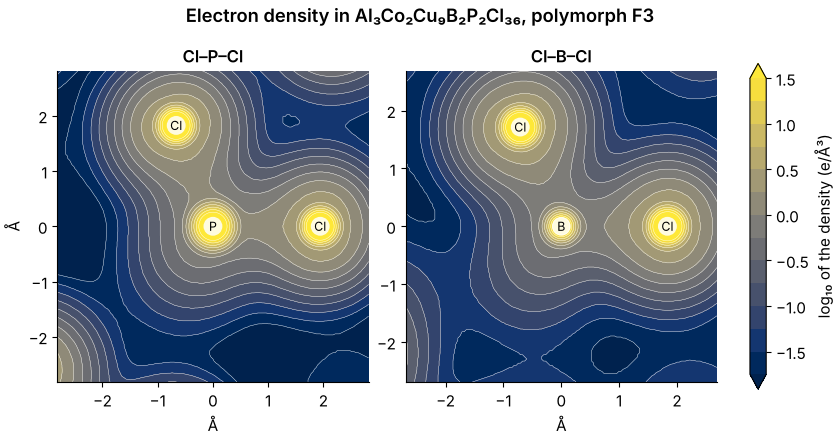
Ordering F3-2 (P1). The density of all electrons in planes through Cl–P–Cl and Cl–B–Cl, with contours a quarter of a decade apart. Atoms within 0.35 Å of a plane are labelled.

The electron localisation function, ELF, is near 1 where electrons pair, 0.5 in a uniform gas, and near 0 between closed shells. It was found from the smooth valence orbitals, as the mean of the two spins', on a grid of 70×70×72 points, so it is only qualitative near a nucleus, and means nothing inside the cores. These are its values along the same lines.

| Share | P–Cl | B–Cl | Cu–P | Co–Cl | Al–Cl | Cu–Cl | Cu–Cu | Co–Cu |
| --- | --- | --- | --- | --- | --- | --- | --- | --- |
| 0.25 | 0.63 | 0.62 | 0.11 | 0.39 | 0.43 | 0.07 | 0.19 | 0.31 |
| 0.30 | 0.80 | 0.79 | 0.18 | 0.23 | 0.64 | 0.13 | 0.24 | 0.19 |
| 0.35 | 0.86 | 0.86 | 0.20 | 0.13 | 0.77 | 0.15 | 0.22 | 0.12 |
| 0.40 | 0.87 | 0.89 | 0.21 | 0.10 | 0.82 | 0.16 | 0.19 | 0.12 |
| 0.45 | 0.87 | 0.89 | 0.32 | 0.23 | 0.85 | 0.25 | 0.19 | 0.15 |
| 0.50 | 0.86 | 0.89 | 0.54 | 0.49 | 0.87 | 0.48 | 0.20 | 0.17 |
| 0.55 | 0.84 | 0.88 | 0.79 | 0.72 | 0.87 | 0.71 | 0.18 | 0.17 |
| 0.60 | 0.82 | 0.86 | 0.91 | 0.83 | 0.87 | 0.82 | 0.17 | 0.16 |
| 0.65 | 0.78 | 0.82 | 0.94 | 0.86 | 0.85 | 0.83 | 0.20 | 0.15 |
| 0.70 | 0.70 | 0.75 | 0.94 | 0.85 | 0.81 | 0.82 | 0.22 | 0.18 |
| 0.75 | 0.56 | 0.62 | 0.93 | 0.80 | 0.73 | 0.75 | 0.18 | 0.21 |

| Pair | Mean ELF where the density is least |
| --- | --- |
| P–Cl | 0.85 |
| B–Cl | 0.74 |
| Cu–P | 0.44 |
| Co–Cl | 0.19 |
| Al–Cl | 0.81 |
| Cu–Cl | 0.20 |
| Cu–Cu | 0.20 |
| Co–Cu | 0.17 |

Only the outer shell of Al and B counts in this ELF, which raises it beside those elements even where a bond is ionic. A high value there doesn't show covalent bonding.

Its maxima above 0.6 that lie over 0.45 Å from every nucleus mark bonding pairs, lone pairs, or the closed outer shell of an anion or a cation. One this close to a heavy atom can lie inside its core. In a void with almost no density the function is unreliable. Those over 0.5 Å beyond the nearest atom's covalent radius aren't listed. This is the highest beside each site.

| Nearest site | ELF | Fractional position | Distance (Å) | Next nearest | Its distance (Å) |
| --- | --- | --- | --- | --- | --- |
| P1 | 0.95 | 0.029 0.086 0.000 | 0.71 | Cu6 | 1.44 |
| Cl4 | 0.92 | 0.557 0.214 0.250 | 0.80 | B2 | 2.21 |
| Cl13 | 0.92 | 0.171 0.429 0.444 | 0.75 | B2 | 2.20 |
| Cl3 | 0.92 | 0.729 0.829 0.458 | 0.76 | B1 | 2.19 |
| Cl16 | 0.92 | 0.857 0.614 0.667 | 0.80 | B1 | 2.23 |
| Cl18 | 0.92 | 0.200 0.329 0.236 | 0.82 | B2 | 2.20 |
| Cl27 | 0.92 | 0.429 0.486 0.125 | 0.77 | B2 | 2.23 |
| Cl30 | 0.92 | 0.514 0.657 0.569 | 0.77 | B1 | 2.25 |
| Cl23 | 0.92 | 0.257 0.771 0.806 | 0.75 | P2 | 2.27 |
| Cl14 | 0.92 | 0.071 0.557 0.806 | 0.79 | P2 | 2.26 |
| Cl9 | 0.92 | 0.029 0.643 0.042 | 0.78 | P2 | 2.28 |
| Cl36 | 0.92 | 0.371 0.400 0.958 | 0.79 | P2 | 2.28 |
| Cl1 | 0.92 | 0.857 0.929 0.208 | 0.78 | P1 | 2.40 |
| Cl25 | 0.92 | 0.543 0.771 0.806 | 0.77 | B1 | 2.22 |
| Cl28 | 0.92 | 0.214 0.871 0.069 | 0.76 | P1 | 2.36 |
| Cl2 | 0.92 | 0.843 0.129 0.375 | 0.76 | Cu9 | 2.58 |
| Cl6 | 0.92 | 0.929 0.929 0.931 | 0.79 | P1 | 2.47 |
| Cl24 | 0.91 | 0.071 0.029 0.611 | 0.78 | Cu4 | 2.64 |
| Cl34 | 0.91 | 0.700 0.300 0.028 | 0.77 | Cu2 | 2.61 |
| Cl7 | 0.91 | 0.743 0.729 0.972 | 0.78 | Cu2 | 2.48 |
| Cl8 | 0.91 | 0.657 0.014 0.806 | 0.76 | Al2 | 2.54 |
| Cl15 | 0.91 | 0.057 0.371 0.750 | 0.75 | Cl14 | 2.50 |
| Cl20 | 0.91 | 0.971 0.257 0.194 | 0.77 | Cu8 | 2.58 |
| Cl26 | 0.91 | 0.500 0.800 0.056 | 0.79 | Al3 | 2.64 |
| Cl21 | 0.91 | 0.414 0.857 0.431 | 0.77 | Al3 | 2.56 |
| Cl17 | 0.91 | 0.314 0.100 0.000 | 0.78 | Al2 | 2.59 |
| Cl33 | 0.91 | 0.729 0.200 0.764 | 0.78 | Co2 | 2.60 |
| Cl5 | 0.91 | 0.000 0.843 0.653 | 0.76 | Al1 | 2.63 |
| Cl22 | 0.91 | 0.400 0.014 0.625 | 0.76 | Al2 | 2.53 |
| Cl31 | 0.91 | 0.386 0.357 0.625 | 0.79 | Al2 | 2.54 |
| Cl19 | 0.91 | 0.171 0.971 0.222 | 0.80 | Al1 | 2.58 |
| Cl32 | 0.91 | 0.329 0.686 0.500 | 0.83 | Al1 | 2.62 |
| Cl12 | 0.91 | 0.814 0.757 0.167 | 0.79 | Al3 | 2.64 |
| Cl11 | 0.91 | 0.986 0.429 0.319 | 0.80 | Cu3 | 2.63 |
| Cl35 | 0.90 | 0.643 0.086 0.069 | 0.78 | Al3 | 2.49 |
| Cl10 | 0.90 | 0.043 0.629 0.389 | 0.76 | Al1 | 2.52 |
| Cl29 | 0.89 | 0.700 0.471 0.236 | 0.75 | Cu8 | 1.77 |
| B1 | 0.89 | 0.671 0.757 0.583 | 0.85 | Cl3 | 1.01 |
| B2 | 0.89 | 0.300 0.357 0.375 | 0.86 | Cl13 | 0.99 |
| P2 | 0.87 | 0.286 0.529 0.889 | 0.79 | Cl36 | 1.15 |

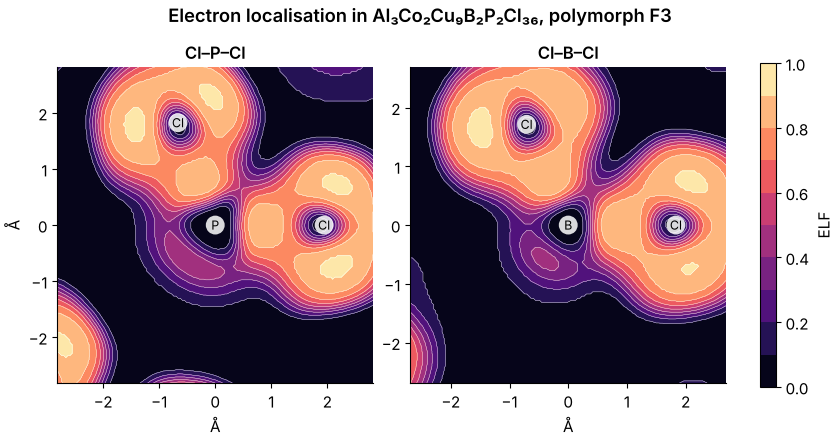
Ordering F3-2 (P1). The electron localisation function of the valence electrons in planes through Cl–P–Cl and Cl–B–Cl. Atoms within 0.35 Å of a plane are labelled, and values inside their cores mean nothing. Any specks or ragged edges where the density is low are numerical noise.

VASP averages an electron's electrostatic energy in the smooth density over a small sphere round each nucleus. Between atoms of one element, a lower energy tends to bind the core electrons more tightly. It isn't a core level, which also feels exchange and correlation, and the true shape of the atom's own shells inside its sphere. So calculated core levels can split by more or less. These are VASP's values in eV, with the atoms in order of atomic number.

```
 average (electrostatic) potential at core
       1 -33.6485       2 -33.4576       3 -81.2608       4 -81.6023       5 -81.1264
       6-137.8700       7-140.6826       8-152.1291       9-151.7506      10-152.0461
      11-151.9201      12-151.6166      13-152.2276      14-151.0154      15-151.6242
      16-153.9342      17-150.7167      18-151.0649      19-151.3612      20-151.9123
      21-153.9145      22-152.1194      23-152.4259      24-151.6689      25-151.9766
      26-151.4817      27-150.8479      28-151.4208      29-151.8640      30-153.9597
      31-151.8635      32-151.8410      33-151.4375      34-151.9890      35-152.1989
      36-151.6312      37-152.1010      38-151.7815      39-151.6056      40-151.5738
      41-151.6228      42-150.5930      43-153.9384      44 -94.1871      45 -94.6412
      46 -60.5871      47 -61.1294      48 -60.3986      49 -60.7535      50 -60.5179
      51 -61.5485      52 -60.4392      53 -60.4687      54 -60.4937
```

| Site | Energy at the core (eV) | Below the element's mean (eV) | Madelung potential of the Bader charges (V) | Of the nominal charges (V) |
| --- | --- | --- | --- | --- |
| Al1 | -81.261 | -0.07 | -19.04 | -24.60 |
| Al2 | -81.602 | +0.27 | -18.16 | -23.17 |
| Al3 | -81.126 | -0.20 | -19.63 | -25.49 |
| Co1 | -94.187 | -0.23 | -10.38 | -18.68 |
| Co2 | -94.641 | +0.23 | -9.01 | -16.92 |
| Cu1 | -60.587 | -0.12 | -6.74 | -9.03 |
| Cu2 | -61.129 | +0.43 | -4.61 | -6.58 |
| Cu3 | -60.399 | -0.31 | -7.19 | -9.29 |
| Cu4 | -60.754 | +0.05 | -5.88 | -6.75 |
| Cu5 | -60.518 | -0.19 | -6.57 | -8.84 |
| Cu6 | -61.548 | +0.84 | -1.98 | -2.16 |
| Cu7 | -60.439 | -0.26 | -6.56 | -10.25 |
| Cu8 | -60.469 | -0.24 | -5.63 | -9.77 |
| Cu9 | -60.494 | -0.21 | -6.52 | -8.45 |
| B1 | -33.648 | +0.10 | -17.96 | -25.67 |
| B2 | -33.458 | -0.10 | -18.32 | -27.46 |
| P1 | -137.870 | -1.41 | -12.01 | -21.46 |
| P2 | -140.683 | +1.41 | -20.18 | -30.54 |
| Cl1 | -152.129 | +0.21 | +4.97 | +10.17 |
| Cl2 | -151.751 | -0.17 | +6.11 | +13.73 |
| Cl3 | -152.046 | +0.12 | +8.22 | +12.82 |
| Cl4 | -151.920 | 0.00 | +8.45 | +13.15 |
| Cl5 | -151.617 | -0.30 | +8.27 | +10.07 |
| Cl6 | -152.228 | +0.31 | +5.36 | +10.63 |
| Cl7 | -151.015 | -0.91 | +4.01 | +6.52 |
| Cl8 | -151.624 | -0.30 | +8.15 | +10.87 |
| Cl9 | -153.934 | +2.01 | +8.36 | +6.91 |
| Cl10 | -150.717 | -1.20 | +7.32 | +8.48 |
| Cl11 | -151.065 | -0.86 | +5.02 | +12.51 |
| Cl12 | -151.361 | -0.56 | +7.42 | +8.72 |
| Cl13 | -151.912 | -0.01 | +8.88 | +14.16 |
| Cl14 | -153.915 | +1.99 | +9.54 | +9.16 |
| Cl15 | -152.119 | +0.20 | +7.81 | +16.11 |
| Cl16 | -152.426 | +0.50 | +9.55 | +18.52 |
| Cl17 | -151.669 | -0.25 | +9.30 | +11.33 |
| Cl18 | -151.977 | +0.06 | +8.18 | +11.87 |
| Cl19 | -151.482 | -0.44 | +8.82 | +11.95 |
| Cl20 | -150.848 | -1.07 | +4.89 | +8.79 |
| Cl21 | -151.421 | -0.50 | +8.34 | +10.44 |
| Cl22 | -151.864 | -0.06 | +9.30 | +11.96 |
| Cl23 | -153.960 | +2.04 | +8.71 | +7.46 |
| Cl24 | -151.863 | -0.06 | +6.26 | +13.88 |
| Cl25 | -151.841 | -0.08 | +8.83 | +12.53 |
| Cl26 | -151.438 | -0.48 | +8.26 | +9.97 |
| Cl27 | -151.989 | +0.07 | +8.12 | +10.99 |
| Cl28 | -152.199 | +0.28 | +5.61 | +8.90 |
| Cl29 | -151.631 | -0.29 | +5.98 | +10.57 |
| Cl30 | -152.101 | +0.18 | +8.90 | +13.64 |
| Cl31 | -151.781 | -0.14 | +9.30 | +11.88 |
| Cl32 | -151.606 | -0.32 | +8.72 | +9.93 |
| Cl33 | -151.574 | -0.35 | +6.37 | +17.18 |
| Cl34 | -151.623 | -0.30 | +5.39 | +12.88 |
| Cl35 | -150.593 | -1.33 | +7.12 | +8.40 |
| Cl36 | -153.938 | +2.02 | +8.95 | +8.54 |

The Madelung potentials are Ewald sums over point charges at the other nuclei. A higher one binds electrons more tightly, but it leaves out the atom's own charge and the shapes of its neighbours, so it need not follow small shifts. Their energy, E = ½ Σ qV, is -4.84 eV per atom with the Bader charges and -10.36 with the nominal ones.

### Ordering F3-1 (P1)

The cell has 54 atoms, and these vectors in Å, which fix the axes x, y and z and all fractional coordinates: a₁ = (11.4551, -0.0014, -0.0098); a₂ = (4.6524, 10.5485, -0.0492); a₃ = (4.9992, 2.8252, 10.3895). The density is that of r²SCAN+rVV10 in VASP at 600 eV, on a 2×2×2 mesh of k-points, and is tabulated on a grid of 192×200×200 points. A Hubbard U − J of 2.7 eV on the d shell of Co is added, as calculated in VASP for this composition, chosen within the range tried to match HSE06's moment, and the structure is kept as it was relaxed, without a U and with the relaxation's own spins. The spins are parallel, as in the relaxation, which need not be the lowest order.

```
       N       E                     dE             d eps       ncg     rms          rms(c)
DAV:   1     0.536706417190E+04    0.53671E+04   -0.18431E+05 10360   0.183E+03
DAV:   2     0.687608631173E+03   -0.46795E+04   -0.44483E+04 12940   0.605E+02
DAV:   3    -0.367574324325E+03   -0.10552E+04   -0.98900E+03 15980   0.316E+02
DAV:   4    -0.531006955778E+03   -0.16343E+03   -0.15813E+03 16640   0.156E+02
DAV:   5    -0.551332514586E+03   -0.20326E+02   -0.19651E+02 16480   0.594E+01
DAV:   6    -0.554937045725E+03   -0.36045E+01   -0.34870E+01 16640   0.280E+01    0.481E+01
DAV:   7    -0.438422022547E+03    0.11652E+03   -0.18067E+02 16008   0.159E+02    0.585E+01
DAV:   8    -0.433824145601E+03    0.45979E+01   -0.78470E+01 15600   0.138E+02    0.308E+01
DAV:   9    -0.434486994649E+03   -0.66285E+00   -0.89570E+00 15096   0.230E+01    0.235E+01
DAV:  10    -0.434898418079E+03   -0.41142E+00   -0.46316E+00 15704   0.366E+01    0.145E+01
DAV:  11    -0.435136126396E+03   -0.23771E+00   -0.78217E+00 15712   0.365E+01    0.712E+00
DAV:  12    -0.435221343346E+03   -0.85217E-01   -0.31429E+00 15288   0.155E+01    0.445E+00
DAV:  13    -0.435343960194E+03   -0.12262E+00   -0.92099E-01 16288   0.965E+00    0.269E+00
DAV:  14    -0.435367650270E+03   -0.23690E-01   -0.16499E-01 16144   0.442E+00    0.148E+00
DAV:  15    -0.435350727042E+03    0.16923E-01   -0.84108E-02 15976   0.374E+00    0.599E-01
DAV:  16    -0.435350554805E+03    0.17224E-03   -0.31249E-02 16168   0.127E+00    0.504E-01
DAV:  17    -0.435350900354E+03   -0.34555E-03   -0.34116E-03 16536   0.695E-01    0.411E-01
DAV:  18    -0.435349136487E+03    0.17639E-02   -0.42136E-03 15360   0.916E-01    0.212E-01
DAV:  19    -0.435348279015E+03    0.85747E-03   -0.48008E-03 15456   0.473E-01    0.142E-01
DAV:  20    -0.435348324198E+03   -0.45183E-04   -0.26883E-03 15920   0.264E-01    0.106E-01
DAV:  21    -0.435348320369E+03    0.38288E-05   -0.47809E-04 14960   0.225E-01    0.695E-02
DAV:  22    -0.435348368005E+03   -0.47636E-04   -0.41462E-04 14960   0.182E-01    0.389E-02
DAV:  23    -0.435348419282E+03   -0.51276E-04   -0.13770E-04 10512   0.111E-01    0.321E-02
DAV:  24    -0.435348438561E+03   -0.19279E-04   -0.24838E-05  7304   0.840E-02    0.265E-02
DAV:  25    -0.435348471082E+03   -0.32521E-04   -0.28691E-05  7104   0.925E-02    0.202E-02
DAV:  26    -0.435348501542E+03   -0.30460E-04   -0.48475E-05  6984   0.913E-02    0.170E-02
DAV:  27    -0.435348520988E+03   -0.19446E-04   -0.16472E-05  6424   0.836E-02    0.154E-02
DAV:  28    -0.435348545996E+03   -0.25009E-04   -0.33302E-05  6856   0.966E-02    0.140E-02
DAV:  29    -0.435348571937E+03   -0.25940E-04   -0.40667E-05  7304   0.123E-01    0.118E-02
DAV:  30    -0.435348592475E+03   -0.20539E-04   -0.40284E-05  6984   0.126E-01    0.102E-02
DAV:  31    -0.435348608575E+03   -0.16100E-04   -0.66546E-05  7040   0.107E-01
   1 F= -.43534861E+03 E0= -.43534861E+03  d E =-.217607E-80  mag=     6.0000
```

This is critic2's table, with the atoms in order of atomic number. Volumes are in bohr³, each of 0.14818 Å³. The last column has the valence electrons in each basin, and the columns cp, ncp and mult, which label the sites, aren't used. Nor are Pop and Lap, the sums of the whole density and its Laplacian, which the cusps spoil.

```
* Integrated atomic properties
# Integrable properties 1 to 4
# Id   cp   ncp   Name  Z   mult     Volume            Pop             Lap          electrons
  1    1    1      B    5   --   1.80079268E+01  3.00333454E+00  2.85906272E-02  1.00017769E+00
  2    2    2      B    5   --   1.78535392E+01  2.99143683E+00  1.89854230E-01  9.94634674E-01
  3    3    3      Al   13  --   3.19413930E+01  1.06460274E+01  6.91247212E-01  6.10696204E-01
  4    4    4      Al   13  --   3.21358086E+01  1.09943226E+01  1.92135319E-01  6.10355014E-01
  5    5    5      Al   13  --   3.18600156E+01  1.06662683E+01 -7.62902591E-02  6.09213088E-01
  6    6    6      P    15  --   8.24065441E+01  1.36333404E+01  1.70471790E+00  3.34619663E+00
  7    7    7      P    15  --   4.30595016E+01  1.21390175E+01 -4.75506772E-02  2.17403838E+00
  8    8    8      Cl   17  --   1.99994467E+02  1.75212640E+01  2.40600810E-01  7.52992836E+00
  9    9    9      Cl   17  --   1.73058046E+02  1.77274061E+01 -2.52678541E-01  7.61897872E+00
  10   10   10     Cl   17  --   1.83902596E+02  1.81211593E+01  7.85709303E-01  7.66271278E+00
  11   11   11     Cl   17  --   2.10777737E+02  1.76521339E+01 -1.64203862E+00  7.76029114E+00
  12   12   12     Cl   17  --   1.95796932E+02  1.74335142E+01  2.49522969E-01  7.66512581E+00
  13   13   13     Cl   17  --   2.21538782E+02  1.74255046E+01  1.05910178E-01  7.54018033E+00
  14   14   14     Cl   17  --   2.05724251E+02  1.73385649E+01  1.90138585E+00  7.54373321E+00
  15   15   15     Cl   17  --   2.11709282E+02  1.75740390E+01  7.41209538E-01  7.75674738E+00
  16   16   16     Cl   17  --   1.97514979E+02  1.73742955E+01 -1.02243442E+00  7.49855097E+00
  17   17   17     Cl   17  --   2.02154780E+02  1.80894887E+01 -1.29993973E+00  7.70894264E+00
  18   18   18     Cl   17  --   1.99310540E+02  1.74570240E+01  2.24532272E+00  7.62215405E+00
  19   19   19     Cl   17  --   2.08828371E+02  1.77672169E+01 -1.04244038E+00  7.77221155E+00
  20   20   20     Cl   17  --   1.98305210E+02  1.76202301E+01 -1.12676268E+00  7.76008806E+00
  21   21   21     Cl   17  --   1.89069147E+02  1.76083150E+01  3.13852417E-01  7.50501435E+00
  22   22   22     Cl   17  --   1.70949216E+02  1.75546085E+01  1.41484711E-02  7.63293308E+00
  23   23   23     Cl   17  --   1.75171868E+02  1.74694860E+01 -5.05698301E-01  7.64666196E+00
  24   24   24     Cl   17  --   2.13901452E+02  1.77939298E+01 -3.65304746E+00  7.76167676E+00
  25   25   25     Cl   17  --   2.06558500E+02  1.76470798E+01  1.51899944E+00  7.76539706E+00
  26   26   26     Cl   17  --   1.77950404E+02  1.74875413E+01  7.16542882E-01  7.66700379E+00
  27   27   27     Cl   17  --   1.96699352E+02  1.84071777E+01 -2.70286402E+00  7.57818847E+00
  28   28   28     Cl   17  --   2.04289497E+02  1.82333593E+01  1.25956814E+00  7.76174562E+00
  29   29   29     Cl   17  --   2.15791967E+02  1.75252667E+01  3.80544556E-01  7.76518301E+00
  30   30   30     Cl   17  --   2.05065396E+02  1.73577800E+01 -2.06131528E+00  7.49347474E+00
  31   31   31     Cl   17  --   1.82088570E+02  1.73829397E+01 -6.09310800E-02  7.62410480E+00
  32   32   32     Cl   17  --   1.95844906E+02  1.74703443E+01 -3.08578603E-01  7.69037812E+00
  33   33   33     Cl   17  --   2.06898790E+02  1.74719836E+01  6.45239380E-01  7.76396697E+00
  34   34   34     Cl   17  --   2.06519803E+02  1.87945123E+01 -1.05103847E+00  7.77561705E+00
  35   35   35     Cl   17  --   2.05177307E+02  1.74028342E+01  7.77518425E-01  7.53786744E+00
  36   36   36     Cl   17  --   1.71790797E+02  1.75016945E+01 -8.02978724E-02  7.63637875E+00
  37   37   37     Cl   17  --   1.91572606E+02  1.78144207E+01  1.07110543E+00  7.68379392E+00
  38   38   38     Cl   17  --   2.10388803E+02  1.77138326E+01 -2.30850597E+00  7.77406115E+00
  39   39   39     Cl   17  --   1.90350624E+02  1.75940513E+01  1.50535166E+00  7.66797426E+00
  40   40   40     Cl   17  --   2.04007111E+02  1.74813867E+01  9.88095391E-01  7.61970891E+00
  41   41   41     Cl   17  --   1.98268688E+02  1.74308929E+01 -8.92876977E+00  7.56557422E+00
  42   42   42     Cl   17  --   2.36466631E+02  1.76621693E+01 -1.19186874E+00  7.79799251E+00
  43   43   43     Cl   17  --   1.96557981E+02  1.76388505E+01  3.23734447E+00  7.49073174E+00
  44   44   44     Co   27  --   8.37717055E+01  2.51620012E+01  5.02093755E-02  1.57967302E+01
  45   45   45     Co   27  --   8.21970138E+01  2.52931347E+01  5.81386081E-01  1.58035238E+01
  46   46   46     Cu   29  --   1.00005402E+02  2.76887579E+01  1.48960245E-01  1.03405094E+01
  47   47   47     Cu   29  --   1.04842311E+02  3.39898350E+01  8.15038318E+00  1.04326913E+01
  48   48   48     Cu   29  --   9.81891110E+01  2.76182357E+01  5.47825039E-01  1.03538180E+01
  49   49   49     Cu   29  --   9.63252578E+01  2.73665272E+01  2.34056055E-01  1.03503732E+01
  50   50   50     Cu   29  --   1.00405361E+02  2.78647251E+01  4.65391849E-01  1.03483069E+01
  51   51   51     Cu   29  --   9.66244812E+01  2.85193424E+01 -3.67050500E-01  1.04223639E+01
  52   52   52     Cu   29  --   9.78929302E+01  2.76306491E+01 -3.86528149E-01  1.03547498E+01
  53   53   53     Cu   29  --   1.10194777E+02  2.76092744E+01 -1.57346694E+00  1.04517578E+01
  54   54   54     Cu   29  --   9.79714905E+01  2.86592709E+01  7.36731239E-03  1.03547894E+01
------------------------------------------------------------------------------------------------
  Sum                            8.48567996E+03  1.00702180E+03  1.28289801E-11  4.09999999E+02
```

critic2 took 25.1 s, reading the grids included, with 16 threads (AMD EPYC).

The basins hold 410.000 of the cell's 410 valence electrons, and fill 1257.45 of its 1257.45 Å³. An atom's charge is the valence count that the calculation gives it, less the electrons N in its basin. Its radius is that of a sphere of the basin's volume.

The moments are sums of VASP's spin density in soft-edged spheres round the atoms, as large as can be without overlapping (radii Co 1.01 Å). They miss the spin between the spheres, so they can lie below VASP's projected moments.

| Site | Atoms | Fractional position | Valence | N | Charge (e) | Volume (Å³) | Radius (Å) | Moment in a sphere (μB) |
| --- | --- | --- | --- | --- | --- | --- | --- | --- |
| Al1 | 1 | 0.349 0.341 0.298 | 3 | 0.611 | +2.389 | 4.73 | 1.04 | 0.00 |
| Al2 | 1 | 0.437 0.120 0.756 | 3 | 0.610 | +2.390 | 4.76 | 1.04 | 0.00 |
| Al3 | 1 | 0.563 0.894 0.189 | 3 | 0.609 | +2.391 | 4.72 | 1.04 | 0.00 |
| Co1 | 1 | 0.895 0.238 0.514 | 17 | 15.797 | +1.203 | 12.41 | 1.44 | +2.57 |
| Co2 | 1 | 0.815 0.371 0.781 | 17 | 15.803 | +1.197 | 12.18 | 1.43 | +2.57 |
| Cu1 | 1 | 0.781 0.941 0.583 | 11 | 10.341 | +0.659 | 14.82 | 1.52 | +0.01 |
| Cu2 | 1 | 0.703 0.551 0.940 | 11 | 10.433 | +0.567 | 15.54 | 1.55 | +0.02 |
| Cu3 | 1 | 0.728 0.560 0.378 | 11 | 10.354 | +0.646 | 14.55 | 1.51 | +0.02 |
| Cu4 | 1 | 0.164 0.197 0.626 | 11 | 10.350 | +0.650 | 14.27 | 1.50 | +0.03 |
| Cu5 | 1 | 0.230 0.059 0.363 | 11 | 10.348 | +0.652 | 14.88 | 1.53 | +0.01 |
| Cu6 | 1 | 0.069 0.191 0.983 | 11 | 10.422 | +0.578 | 14.32 | 1.51 | 0.00 |
| Cu7 | 1 | 0.428 0.628 0.277 | 11 | 10.355 | +0.645 | 14.51 | 1.51 | 0.00 |
| Cu8 | 1 | 0.857 0.487 0.064 | 11 | 10.452 | +0.548 | 16.33 | 1.57 | 0.00 |
| Cu9 | 1 | 0.610 0.284 0.424 | 11 | 10.355 | +0.645 | 14.52 | 1.51 | +0.01 |
| B1 | 1 | 0.110 0.791 0.434 | 3 | 1.000 | +2.000 | 2.67 | 0.86 | 0.00 |
| B2 | 1 | 0.658 0.688 0.634 | 3 | 0.995 | +2.005 | 2.65 | 0.86 | 0.00 |
| P1 | 1 | 0.022 0.014 0.030 | 5 | 3.346 | +1.654 | 12.21 | 1.43 | 0.00 |
| P2 | 1 | 0.218 0.573 0.875 | 5 | 2.174 | +2.826 | 6.38 | 1.15 | 0.00 |
| Cl1 | 1 | 0.871 0.989 0.196 | 7 | 7.530 | -0.530 | 29.64 | 1.92 | 0.00 |
| Cl2 | 1 | 0.808 0.140 0.446 | 7 | 7.619 | -0.619 | 25.64 | 1.83 | +0.03 |
| Cl3 | 1 | 0.683 0.846 0.520 | 7 | 7.663 | -0.663 | 27.25 | 1.87 | 0.00 |
| Cl4 | 1 | 0.534 0.202 0.325 | 7 | 7.760 | -0.760 | 31.23 | 1.95 | 0.00 |
| Cl5 | 1 | 0.993 0.818 0.597 | 7 | 7.665 | -0.665 | 29.01 | 1.91 | 0.00 |
| Cl6 | 1 | 0.956 0.990 0.907 | 7 | 7.540 | -0.540 | 32.83 | 1.99 | 0.00 |
| Cl7 | 1 | 0.801 0.678 0.937 | 7 | 7.544 | -0.544 | 30.49 | 1.94 | 0.00 |
| Cl8 | 1 | 0.626 0.987 0.777 | 7 | 7.757 | -0.757 | 31.37 | 1.96 | 0.00 |
| Cl9 | 1 | 0.095 0.588 0.046 | 7 | 7.499 | -0.499 | 29.27 | 1.91 | 0.00 |
| Cl10 | 1 | 0.047 0.714 0.374 | 7 | 7.709 | -0.709 | 29.96 | 1.93 | 0.00 |
| Cl11 | 1 | 0.931 0.429 0.388 | 7 | 7.622 | -0.622 | 29.53 | 1.92 | +0.03 |
| Cl12 | 1 | 0.751 0.755 0.218 | 7 | 7.772 | -0.772 | 30.95 | 1.95 | 0.00 |
| Cl13 | 1 | 0.215 0.384 0.478 | 7 | 7.760 | -0.760 | 29.39 | 1.91 | 0.00 |
| Cl14 | 1 | 0.147 0.506 0.798 | 7 | 7.505 | -0.505 | 28.02 | 1.88 | 0.00 |
| Cl15 | 1 | 0.029 0.307 0.786 | 7 | 7.633 | -0.633 | 25.33 | 1.82 | +0.03 |
| Cl16 | 1 | 0.830 0.574 0.643 | 7 | 7.647 | -0.647 | 25.96 | 1.84 | +0.03 |
| Cl17 | 1 | 0.303 0.156 0.940 | 7 | 7.762 | -0.762 | 31.70 | 1.96 | 0.00 |
| Cl18 | 1 | 0.264 0.260 0.224 | 7 | 7.765 | -0.765 | 30.61 | 1.94 | 0.00 |
| Cl19 | 1 | 0.132 0.952 0.315 | 7 | 7.667 | -0.667 | 26.37 | 1.85 | 0.00 |
| Cl20 | 1 | 0.980 0.299 0.135 | 7 | 7.578 | -0.578 | 29.15 | 1.91 | 0.00 |
| Cl21 | 1 | 0.437 0.921 0.379 | 7 | 7.762 | -0.762 | 30.27 | 1.93 | 0.00 |
| Cl22 | 1 | 0.347 0.038 0.687 | 7 | 7.765 | -0.765 | 31.98 | 1.97 | 0.00 |
| Cl23 | 1 | 0.237 0.745 0.767 | 7 | 7.494 | -0.494 | 30.39 | 1.94 | 0.00 |
| Cl24 | 1 | 0.086 0.093 0.561 | 7 | 7.624 | -0.624 | 26.98 | 1.86 | +0.03 |
| Cl25 | 1 | 0.549 0.706 0.797 | 7 | 7.690 | -0.690 | 29.02 | 1.91 | 0.00 |
| Cl26 | 1 | 0.467 0.818 0.122 | 7 | 7.764 | -0.764 | 30.66 | 1.94 | 0.00 |
| Cl27 | 1 | 0.369 0.530 0.171 | 7 | 7.776 | -0.776 | 30.60 | 1.94 | 0.00 |
| Cl28 | 1 | 0.174 0.844 0.051 | 7 | 7.538 | -0.538 | 30.40 | 1.94 | 0.00 |
| Cl29 | 1 | 0.629 0.485 0.298 | 7 | 7.636 | -0.636 | 25.46 | 1.82 | 0.00 |
| Cl30 | 1 | 0.585 0.615 0.573 | 7 | 7.684 | -0.684 | 28.39 | 1.89 | 0.00 |
| Cl31 | 1 | 0.458 0.308 0.627 | 7 | 7.774 | -0.774 | 31.18 | 1.95 | 0.00 |
| Cl32 | 1 | 0.275 0.681 0.462 | 7 | 7.668 | -0.668 | 28.21 | 1.89 | 0.00 |
| Cl33 | 1 | 0.748 0.261 0.712 | 7 | 7.620 | -0.620 | 30.23 | 1.93 | +0.06 |
| Cl34 | 1 | 0.669 0.366 0.980 | 7 | 7.566 | -0.566 | 29.38 | 1.91 | +0.04 |
| Cl35 | 1 | 0.596 0.071 0.056 | 7 | 7.798 | -0.798 | 35.04 | 2.03 | 0.00 |
| Cl36 | 1 | 0.392 0.453 0.890 | 7 | 7.491 | -0.491 | 29.13 | 1.91 | 0.00 |

For an error bar the charges were found again in r²SCAN+U with lighter settings: 500 eV, a 1×1×1 mesh, a grid of 160×160×180 points and no rVV10.

```
* Integrated atomic properties
# Integrable properties 1 to 4
# Id   cp   ncp   Name  Z   mult     Volume            Pop             Lap          electrons
  1    1    1      B    5   --   1.82054078E+01  3.00272385E+00  2.20069286E-02  1.00843863E+00
  2    2    2      B    5   --   1.80731462E+01  3.00270905E+00  2.75949357E-01  1.00349718E+00
  3    3    3      Al   13  --   3.20779700E+01  1.04488447E+01 -4.22418059E-01  6.14291177E-01
  4    4    4      Al   13  --   3.22910025E+01  1.08914351E+01 -4.98621696E-01  6.13657202E-01
  5    5    5      Al   13  --   3.20276828E+01  1.11998993E+01 -8.53072259E-02  6.13090710E-01
  6    6    6      P    15  --   8.19674248E+01  1.30715950E+01 -1.30512493E+00  3.33877608E+00
  7    7    7      P    15  --   4.32151437E+01  1.19744361E+01 -2.10144463E-01  2.18138220E+00
  8    8    8      Cl   17  --   2.00289515E+02  1.71532434E+01 -1.18628542E+00  7.53208676E+00
  9    9    9      Cl   17  --   1.72891475E+02  1.72176684E+01 -1.25891885E+00  7.61854443E+00
  10   10   10     Cl   17  --   1.83821329E+02  1.73708986E+01  7.97460246E-01  7.65919752E+00
  11   11   11     Cl   17  --   2.10683447E+02  1.73143357E+01  3.47202545E-01  7.75890086E+00
  12   12   12     Cl   17  --   1.95993546E+02  1.77230960E+01 -4.70465779E-01  7.66626315E+00
  13   13   13     Cl   17  --   2.21886137E+02  1.72477575E+01  7.78158930E-01  7.54336707E+00
  14   14   14     Cl   17  --   2.05664058E+02  1.72662175E+01  1.72196689E-03  7.54247141E+00
  15   15   15     Cl   17  --   2.11754930E+02  1.90165890E+01 -3.72392313E+00  7.75600821E+00
  16   16   16     Cl   17  --   1.97728182E+02  1.75150164E+01 -2.29747702E+00  7.49870664E+00
  17   17   17     Cl   17  --   2.01973054E+02  1.73626053E+01 -1.65973981E+00  7.70647207E+00
  18   18   18     Cl   17  --   1.99462874E+02  1.74083591E+01 -2.73473858E-01  7.62310532E+00
  19   19   19     Cl   17  --   2.08420764E+02  1.86126679E+01 -2.22401727E+00  7.77082272E+00
  20   20   20     Cl   17  --   1.98342747E+02  1.74139715E+01  3.78541580E+00  7.75939233E+00
  21   21   21     Cl   17  --   1.89027453E+02  1.72472946E+01 -2.77854098E-01  7.50340069E+00
  22   22   22     Cl   17  --   1.71095138E+02  1.75617634E+01 -2.26184086E-01  7.63408619E+00
  23   23   23     Cl   17  --   1.75029109E+02  1.75015330E+01  9.16755651E-01  7.64321692E+00
  24   24   24     Cl   17  --   2.14176632E+02  1.76714141E+01  1.21878816E+00  7.76205824E+00
  25   25   25     Cl   17  --   2.06541127E+02  1.76982872E+01 -1.71404393E+00  7.76424292E+00
  26   26   26     Cl   17  --   1.77830380E+02  1.78091810E+01 -6.69854462E-01  7.66308335E+00
  27   27   27     Cl   17  --   1.96808602E+02  1.76725903E+01  2.80934229E+00  7.57870895E+00
  28   28   28     Cl   17  --   2.04297155E+02  1.75859428E+01 -5.02390561E-01  7.76081104E+00
  29   29   29     Cl   17  --   2.15655082E+02  1.74663502E+01 -1.66856946E+00  7.76460038E+00
  30   30   30     Cl   17  --   2.04911667E+02  1.83322669E+01  4.31176336E+00  7.49095890E+00
  31   31   31     Cl   17  --   1.82299245E+02  1.77650688E+01  7.66789797E-02  7.62473139E+00
  32   32   32     Cl   17  --   1.95914737E+02  1.78545479E+01 -6.11906887E-01  7.69155442E+00
  33   33   33     Cl   17  --   2.06804678E+02  1.75761451E+01  3.75638877E+00  7.76267883E+00
  34   34   34     Cl   17  --   2.06519015E+02  1.78333642E+01  2.11060595E+00  7.77554938E+00
  35   35   35     Cl   17  --   2.05160985E+02  1.98085541E+01  2.04071939E+00  7.53751318E+00
  36   36   36     Cl   17  --   1.71562104E+02  1.72483108E+01  3.70943475E-01  7.63696213E+00
  37   37   37     Cl   17  --   1.91725344E+02  1.73172949E+01 -8.86422148E-01  7.68249453E+00
  38   38   38     Cl   17  --   2.10449592E+02  1.75882230E+01  9.38223742E-01  7.77396718E+00
  39   39   39     Cl   17  --   1.90378228E+02  1.90447277E+01 -3.60545501E+00  7.66550605E+00
  40   40   40     Cl   17  --   2.04267876E+02  1.73354567E+01 -2.14541573E+00  7.62091765E+00
  41   41   41     Cl   17  --   1.98226469E+02  1.74062028E+01  8.98044055E-01  7.56522998E+00
  42   42   42     Cl   17  --   2.36338625E+02  1.74561716E+01  4.57277574E+00  7.79741341E+00
  43   43   43     Cl   17  --   1.96479178E+02  1.71171543E+01 -2.01657260E+00  7.48833358E+00
  44   44   44     Co   27  --   8.35388266E+01  2.54066557E+01  1.02835648E+00  1.57952779E+01
  45   45   45     Co   27  --   8.20678875E+01  2.47275332E+01  4.97251656E-01  1.58022153E+01
  46   46   46     Cu   29  --   9.96915085E+01  2.75037114E+01 -3.21864149E-01  1.03391769E+01
  47   47   47     Cu   29  --   1.05046079E+02  2.74557024E+01 -1.15146645E+00  1.04326628E+01
  48   48   48     Cu   29  --   9.82992630E+01  2.74688988E+01  5.40509739E-02  1.03538796E+01
  49   49   49     Cu   29  --   9.62240631E+01  2.73068799E+01  1.65567285E-02  1.03494824E+01
  50   50   50     Cu   29  --   9.99650996E+01  2.71834060E+01 -4.59646995E-01  1.03469358E+01
  51   51   51     Cu   29  --   9.66254768E+01  2.80951202E+01  1.25605861E+00  1.04231889E+01
  52   52   52     Cu   29  --   9.76911460E+01  2.71797765E+01 -1.71520667E-01  1.03534582E+01
  53   53   53     Cu   29  --   1.10344844E+02  2.78160435E+01 -5.46416047E-01  1.04531243E+01
  54   54   54     Cu   29  --   9.79175072E+01  2.71350738E+01 -2.89718982E-01  1.03541090E+01
------------------------------------------------------------------------------------------------
  Sum                            8.48567996E+03  9.97390716E+02  5.89744920E-12  4.10000002E+02
```

critic2 took 22.1 s, reading the grids included, with 16 threads (AMD EPYC).

Then they were found with those settings in the hybrid HSE06, with no U.

```
       N       E                     dE             d eps       ncg     rms          rms(c)
DAV:   1    -0.238415325088E+03   -0.23842E+03   -0.73922E+00  1536   0.220E+01    0.943E+00
DAV:   2    -0.238524174770E+03   -0.10885E+00   -0.20556E+00  1584   0.142E+01    0.976E+00
DAV:   3    -0.238512560900E+03    0.11614E-01   -0.28910E-01  1760   0.636E+00    0.844E+00
DAV:   4    -0.238511424708E+03    0.11362E-02   -0.44907E-02  1584   0.922E-01    0.651E+00
DAV:   5    -0.238506551700E+03    0.48730E-02   -0.49556E-03   944   0.114E+00    0.487E+00
DAV:   6    -0.238503915522E+03    0.26362E-02   -0.19397E-03   640   0.619E-01    0.364E+00
DAV:   7    -0.238502607718E+03    0.13078E-02   -0.25234E-03   704   0.369E-01    0.272E+00
DAV:   8    -0.238501930496E+03    0.67722E-03   -0.14030E-03   576   0.371E-01    0.203E+00
DAV:   9    -0.238501569766E+03    0.36073E-03   -0.95264E-04   544   0.368E-01    0.152E+00
DAV:  10    -0.238501429052E+03    0.14071E-03   -0.11770E-03   576   0.319E-01    0.114E+00
DAV:  11    -0.238501382739E+03    0.46313E-04   -0.81510E-04   544   0.344E-01    0.849E-01
DAV:  12    -0.238501389118E+03   -0.63790E-05   -0.75386E-04   544   0.298E-01    0.633E-01
DAV:  13    -0.238501415654E+03   -0.26536E-04   -0.59912E-04   544   0.319E-01    0.471E-01
DAV:  14    -0.238501452363E+03   -0.36709E-04   -0.53435E-04   544   0.257E-01
   1 F= -.23850145E+03 E0= -.23850145E+03  d E =-.460142E-79  mag=     6.0000
```

```
* Integrated atomic properties
# Integrable properties 1 to 4
# Id   cp   ncp   Name  Z   mult     Volume            Pop             Lap          electrons
  1    1    1      B    5   --   1.82494986E+01  3.00746135E+00  3.78562203E-02  1.01337673E+00
  2    2    2      B    5   --   1.81278099E+01  3.00846188E+00  2.65802239E-01  1.00944255E+00
  3    3    3      Al   13  --   3.26218401E+01  1.04677744E+01 -3.86410475E-01  6.32694813E-01
  4    4    4      Al   13  --   3.28455208E+01  1.09106855E+01 -4.19237022E-01  6.32286196E-01
  5    5    5      Al   13  --   3.25935280E+01  1.12193402E+01 -5.00327525E-03  6.31999384E-01
  6    6    6      P    15  --   8.08047443E+01  1.30357094E+01 -1.48748329E+00  3.30330428E+00
  7    7    7      P    15  --   4.30492020E+01  1.19801975E+01 -1.98840000E-01  2.18658694E+00
  8    8    8      Cl   17  --   2.00569124E+02  1.71524641E+01 -1.02245298E+00  7.53231405E+00
  9    9    9      Cl   17  --   1.72781842E+02  1.72037361E+01 -1.15924629E+00  7.60468168E+00
  10   10   10     Cl   17  --   1.83930132E+02  1.73627342E+01  8.72131145E-01  7.65154866E+00
  11   11   11     Cl   17  --   2.10919807E+02  1.73044092E+01  2.50295625E-01  7.74992520E+00
  12   12   12     Cl   17  --   1.96063580E+02  1.77172028E+01 -4.09370828E-01  7.66027054E+00
  13   13   13     Cl   17  --   2.22303647E+02  1.72488429E+01  4.49720374E-01  7.54496160E+00
  14   14   14     Cl   17  --   2.06454050E+02  1.72670099E+01 -6.02332994E-02  7.54187343E+00
  15   15   15     Cl   17  --   2.11700444E+02  1.90068796E+01 -3.64920508E+00  7.74645952E+00
  16   16   16     Cl   17  --   1.97867301E+02  1.75077652E+01 -2.18803010E+00  7.49177692E+00
  17   17   17     Cl   17  --   2.02228202E+02  1.73606304E+01 -1.75824911E+00  7.70480579E+00
  18   18   18     Cl   17  --   1.99566008E+02  1.74001463E+01 -2.42975877E-01  7.61503041E+00
  19   19   19     Cl   17  --   2.08566415E+02  1.86045393E+01 -2.05727158E+00  7.76288367E+00
  20   20   20     Cl   17  --   1.98512760E+02  1.74049833E+01  3.76021345E+00  7.75066955E+00
  21   21   21     Cl   17  --   1.89098875E+02  1.72395641E+01 -2.44750704E-01  7.49588646E+00
  22   22   22     Cl   17  --   1.71294225E+02  1.75516311E+01 -3.61609801E-01  7.62394984E+00
  23   23   23     Cl   17  --   1.75073743E+02  1.74939422E+01  9.08617532E-01  7.63594633E+00
  24   24   24     Cl   17  --   2.14316236E+02  1.76654186E+01  1.48207642E+00  7.75570552E+00
  25   25   25     Cl   17  --   2.06500477E+02  1.76887313E+01 -1.75772151E+00  7.75484961E+00
  26   26   26     Cl   17  --   1.78059555E+02  1.78023689E+01 -5.81816658E-01  7.65661759E+00
  27   27   27     Cl   17  --   1.97758007E+02  1.76739440E+01  2.68303464E+00  7.57899925E+00
  28   28   28     Cl   17  --   2.04466212E+02  1.75769474E+01 -4.08161014E-01  7.75237314E+00
  29   29   29     Cl   17  --   2.15963970E+02  1.74585100E+01 -1.77066952E+00  7.75679571E+00
  30   30   30     Cl   17  --   2.04908110E+02  1.83262320E+01  4.27882427E+00  7.48504376E+00
  31   31   31     Cl   17  --   1.82228938E+02  1.77518298E+01  4.08754890E-02  7.61161603E+00
  32   32   32     Cl   17  --   1.96087658E+02  1.78509534E+01 -6.36613572E-01  7.68755505E+00
  33   33   33     Cl   17  --   2.07025999E+02  1.75670595E+01  3.71951899E+00  7.75383351E+00
  34   34   34     Cl   17  --   2.06664037E+02  1.78249464E+01  2.14181192E+00  7.76726436E+00
  35   35   35     Cl   17  --   2.05335304E+02  1.98098175E+01  1.79175857E+00  7.53918966E+00
  36   36   36     Cl   17  --   1.72283036E+02  1.72362510E+01  3.78964191E-01  7.62454711E+00
  37   37   37     Cl   17  --   1.91838334E+02  1.73099655E+01 -8.24563574E-01  7.67525171E+00
  38   38   38     Cl   17  --   2.10613566E+02  1.75787234E+01  8.96979210E-01  7.76448255E+00
  39   39   39     Cl   17  --   1.90503793E+02  1.90376722E+01 -3.79631828E+00  7.65853561E+00
  40   40   40     Cl   17  --   2.03909903E+02  1.73254449E+01 -1.89949751E+00  7.61132430E+00
  41   41   41     Cl   17  --   1.98732304E+02  1.74020008E+01  7.93014344E-01  7.56110882E+00
  42   42   42     Cl   17  --   2.36140950E+02  1.74509668E+01  4.58914953E+00  7.79285550E+00
  43   43   43     Cl   17  --   1.96449986E+02  1.71104197E+01 -2.07410114E+00  7.48189866E+00
  44   44   44     Co   27  --   8.40084807E+01  2.54045535E+01  9.38872004E-01  1.57933290E+01
  45   45   45     Co   27  --   8.26083064E+01  2.47311763E+01  4.81991764E-01  1.58057654E+01
  46   46   46     Cu   29  --   9.88302417E+01  2.75291060E+01 -3.74435088E-01  1.03642873E+01
  47   47   47     Cu   29  --   1.03817547E+02  2.74663900E+01 -1.04918572E+00  1.04429375E+01
  48   48   48     Cu   29  --   9.76408181E+01  2.74973580E+01  1.81195620E-01  1.03820242E+01
  49   49   49     Cu   29  --   9.55766800E+01  2.73363671E+01  6.70682617E-02  1.03786182E+01
  50   50   50     Cu   29  --   9.90330974E+01  2.72077779E+01 -3.51407113E-01  1.03710251E+01
  51   51   51     Cu   29  --   9.62420405E+01  2.81282958E+01  1.12917660E+00  1.04561534E+01
  52   52   52     Cu   29  --   9.68935314E+01  2.72024920E+01 -1.52021510E-01  1.03757196E+01
  53   53   53     Cu   29  --   1.08837417E+02  2.78208469E+01 -5.69905349E-01  1.04573047E+01
  54   54   54     Cu   29  --   9.71831274E+01  2.71616377E+01 -2.42161120E-01  1.03803159E+01
------------------------------------------------------------------------------------------------
  Sum                            8.48567996E+03  9.97390315E+02 -3.23174820E-12  4.10000002E+02
```

The error bar is the root of the sum of the squares of the two changes in each element's mean. It covers the settings and the choice between these two functionals, and not the choice of how to divide space.

| Element | First run (e) | Lighter settings (e) | HSE06 (e) | ± |
| --- | --- | --- | --- | --- |
| Al | +2.390 | +2.386 | +2.368 | 0.019 |
| Co | +1.200 | +1.201 | +1.200 | 0.002 |
| Cu | +0.621 | +0.622 | +0.599 | 0.022 |
| B | +2.003 | +1.994 | +1.989 | 0.010 |
| P | +2.240 | +2.240 | +2.255 | 0.015 |
| Cl | -0.657 | -0.656 | -0.650 | 0.007 |

Hirshfeld's rule divides space otherwise. It shares the density at each point among the atoms in proportion to their free, neutral densities, and usually gives smaller charges. Here it was applied to the smooth valence density of the first run.

```
* Integrated atomic properties
# Integrable properties 1 to 4
# Id   cp   ncp   Name  Z   mult     Volume            Pop             Lap          electrons
  1    1    1      B    5   --   7.94903582E+01  4.91043226E+00  2.29889111E+00  2.90355771E+00
  2    2    2      B    5   --   7.82558563E+01  4.89630173E+00  2.27569441E+00  2.89588669E+00
  3    3    3      Al   13  --   1.63923995E+02  1.27498917E+01  3.33393367E+00  2.73038110E+00
  4    4    4      Al   13  --   1.71291933E+02  1.30938202E+01  3.33645978E+00  2.72546948E+00
  5    5    5      Al   13  --   1.68656237E+02  1.27788688E+01  3.35357051E+00  2.73775455E+00
  6    6    6      P    15  --   1.39884646E+02  1.50808619E+01  2.48415859E+00  4.79872498E+00
  7    7    7      P    15  --   1.33365149E+02  1.45931332E+01  2.68948222E+00  4.63742512E+00
  8    8    8      Cl   17  --   1.79477024E+02  1.70041624E+01 -6.81796647E-01  7.01075665E+00
  9    9    9      Cl   17  --   1.41737381E+02  1.72257395E+01 -4.80364814E-01  7.11873872E+00
  10   10   10     Cl   17  --   1.58424854E+02  1.75036572E+01 -7.01304252E-01  7.04479354E+00
  11   11   11     Cl   17  --   1.68100674E+02  1.70043829E+01 -8.96080089E-01  7.10720002E+00
  12   12   12     Cl   17  --   1.69184685E+02  1.68570189E+01 -6.71359925E-01  7.08816404E+00
  13   13   13     Cl   17  --   1.97778555E+02  1.69289375E+01 -7.00961944E-01  7.04169356E+00
  14   14   14     Cl   17  --   1.77569197E+02  1.69889894E+01 -1.29823212E-01  7.19065900E+00
  15   15   15     Cl   17  --   1.69458697E+02  1.69315807E+01 -8.93287896E-01  7.10891920E+00
  16   16   16     Cl   17  --   1.80865222E+02  1.67697612E+01 -6.67669347E-01  6.89173689E+00
  17   17   17     Cl   17  --   1.78473911E+02  1.74943623E+01 -7.14598721E-01  7.11474289E+00
  18   18   18     Cl   17  --   1.64207708E+02  1.70093833E+01 -4.91402744E-01  7.17795049E+00
  19   19   19     Cl   17  --   1.67485680E+02  1.71409840E+01 -9.00348111E-01  7.14113509E+00
  20   20   20     Cl   17  --   1.60575491E+02  1.69843209E+01 -8.67290393E-01  7.11862949E+00
  21   21   21     Cl   17  --   1.72251867E+02  1.70087226E+01 -6.52456677E-01  6.90312658E+00
  22   22   22     Cl   17  --   1.38144183E+02  1.70454365E+01 -5.98661030E-01  7.12565478E+00
  23   23   23     Cl   17  --   1.50360756E+02  1.68196461E+01 -8.61898746E-01  7.00161964E+00
  24   24   24     Cl   17  --   1.70713359E+02  1.71643565E+01 -9.35433616E-01  7.12728919E+00
  25   25   25     Cl   17  --   1.65329705E+02  1.70090972E+01 -9.00436818E-01  7.12229578E+00
  26   26   26     Cl   17  --   1.51859429E+02  1.68866620E+01 -7.24082851E-01  7.06570155E+00
  27   27   27     Cl   17  --   1.65390671E+02  1.80383946E+01 -2.21948268E-01  7.20594557E+00
  28   28   28     Cl   17  --   1.64880570E+02  1.76069790E+01 -8.62536538E-01  7.13041465E+00
  29   29   29     Cl   17  --   1.71173093E+02  1.68868425E+01 -9.08513327E-01  7.12166389E+00
  30   30   30     Cl   17  --   1.89815477E+02  1.67746666E+01 -6.09495514E-01  6.90809262E+00
  31   31   31     Cl   17  --   1.48468869E+02  1.68822504E+01 -4.78352083E-01  7.12459266E+00
  32   32   32     Cl   17  --   1.69509578E+02  1.68620723E+01 -7.91964998E-01  7.08261941E+00
  33   33   33     Cl   17  --   1.65996329E+02  1.68366096E+01 -8.88673879E-01  7.12352960E+00
  34   34   34     Cl   17  --   1.64661876E+02  1.81619169E+01 -9.27196541E-01  7.13825997E+00
  35   35   35     Cl   17  --   1.83833272E+02  1.69204265E+01 -6.70372007E-01  7.05346004E+00
  36   36   36     Cl   17  --   1.37694700E+02  1.70208888E+01 -4.20568280E-01  7.15121494E+00
  37   37   37     Cl   17  --   1.64113589E+02  1.71990785E+01 -7.26124915E-01  7.06820116E+00
  38   38   38     Cl   17  --   1.68163733E+02  1.70756033E+01 -9.05771300E-01  7.13071495E+00
  39   39   39     Cl   17  --   1.64028366E+02  1.70072318E+01 -6.73421074E-01  7.08059629E+00
  40   40   40     Cl   17  --   1.66458999E+02  1.69757586E+01 -6.88159206E-01  7.12328623E+00
  41   41   41     Cl   17  --   1.66511505E+02  1.69954919E+01 -3.96100830E-01  7.13320104E+00
  42   42   42     Cl   17  --   1.91268995E+02  1.70675146E+01 -9.03256244E-01  7.19821565E+00
  43   43   43     Cl   17  --   1.80082980E+02  1.70492846E+01 -6.34468608E-01  6.89889262E+00
  44   44   44     Co   27  --   1.53635797E+02  2.61754817E+01  1.41390157E+00  1.67912033E+01
  45   45   45     Co   27  --   1.49412814E+02  2.63019943E+01  1.41408916E+00  1.67921491E+01
  46   46   46     Cu   29  --   1.39543606E+02  2.82022574E+01  4.21514750E-01  1.08595323E+01
  47   47   47     Cu   29  --   1.36385930E+02  3.44085305E+01  2.21015347E-01  1.08571316E+01
  48   48   48     Cu   29  --   1.35775573E+02  2.81350343E+01  3.71980011E-01  1.08763969E+01
  49   49   49     Cu   29  --   1.31745642E+02  2.78759971E+01  3.23791893E-01  1.08657253E+01
  50   50   50     Cu   29  --   1.37192773E+02  2.83683015E+01  3.58993515E-01  1.08574337E+01
  51   51   51     Cu   29  --   1.29822587E+02  2.89565729E+01 -1.34339106E-01  1.08643737E+01
  52   52   52     Cu   29  --   1.33931823E+02  2.81386139E+01  3.70604703E-01  1.08679701E+01
  53   53   53     Cu   29  --   1.43204187E+02  2.80484984E+01  3.23327127E-01  1.08949528E+01
  54   54   54     Cu   29  --   1.36110073E+02  2.91689960E+01  3.19112180E-01  1.08702224E+01
------------------------------------------------------------------------------------------------
  Sum                            8.48567996E+03  1.00702180E+03 -1.82955556E-09  4.09999999E+02
```

critic2 took 33.6 s, reading the grids included, with 16 threads (AMD EPYC).

| Element | Valence | Mean N | Hirshfeld charge (e) | Bader charge (e) |
| --- | --- | --- | --- | --- |
| Al | 3 | 2.731 | +0.269 | +2.390 |
| Co | 17 | 16.792 | +0.208 | +1.200 |
| Cu | 11 | 10.868 | +0.132 | +0.621 |
| B | 3 | 2.900 | +0.100 | +2.003 |
| P | 5 | 4.718 | +0.282 | +2.240 |
| Cl | 7 | 7.088 | -0.088 | -0.657 |

The nominal charges are oxidation states that were assumed with the composition, and not calculated, so they need not be this structure's. Against them the mean Bader charges are Al +2.39 for +3 (80%), Co +1.20 for +3 (40%), Cu +0.62 for +1 (62%), B +2.00 for +3 (67%), P +2.24 for +3 (75%) and Cl -0.66 for -1 (66%).

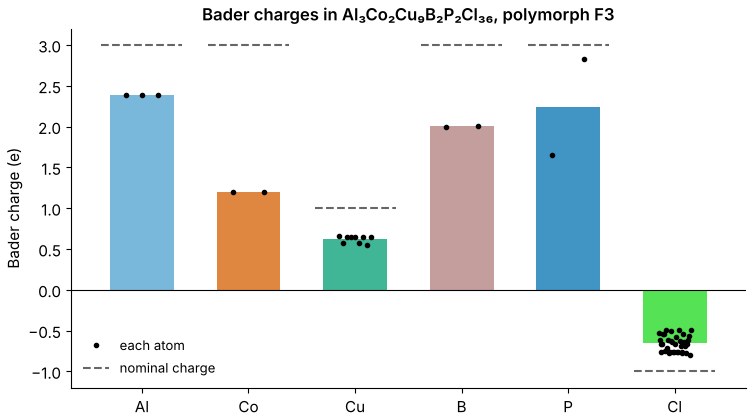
Ordering F3-1 (P1). The Bader charge of each atom (dots) and each element's mean (bars), with the assumed nominal charges (dashed).

Neighbours are pairs with no third atom in the sphere that they span, and within 1.2 times either atom's nearest distance, with each distance scaled by the two covalent radii. A contact with under a fifth of the density of the densest one between the same elements is left out, as is one whose line dips twice. Along each pair's straight line the density of all electrons was interpolated, and its least value found. That lies close to the bond critical point of an unbent bond. It is low where closed shells touch, and higher where electrons are shared. Its place divides the distance into two radii.

| Pair | Distance (Å) | In the cell | Least density (e/Å³) | First radius (Å) | Second radius (Å) |
| --- | --- | --- | --- | --- | --- |
| P2–Cl14 | 1.943 | 1 | 1.117 | 0.72 | 1.22 |
| P2–Cl36 | 1.946 | 1 | 1.110 | 0.72 | 1.23 |
| P2–Cl9 | 1.946 | 1 | 1.107 | 0.72 | 1.23 |
| P2–Cl23 | 1.949 | 1 | 1.100 | 0.72 | 1.23 |
| P1–Cl1 | 2.015 | 1 | 0.961 | 0.77 | 1.25 |
| P1–Cl28 | 2.044 | 1 | 0.917 | 0.78 | 1.27 |
| P1–Cl6 | 2.046 | 1 | 0.916 | 0.78 | 1.27 |
| B1–Cl10 | 1.795 | 1 | 0.974 | 0.52 | 1.27 |
| B2–Cl25 | 1.843 | 1 | 0.879 | 0.53 | 1.31 |
| B2–Cl3 | 1.856 | 1 | 0.859 | 0.54 | 1.32 |
| B2–Cl30 | 1.862 | 1 | 0.846 | 0.54 | 1.32 |
| B1–Cl19 | 1.889 | 1 | 0.795 | 0.55 | 1.34 |
| B1–Cl32 | 1.891 | 1 | 0.792 | 0.55 | 1.34 |
| B2–Cl16 | 1.898 | 1 | 0.772 | 0.55 | 1.35 |
| B1–Cl5 | 1.899 | 1 | 0.780 | 0.55 | 1.35 |
| Cu6–P1 | 2.127 | 1 | 0.726 | 1.02 | 1.11 |
| Co1–Cl11 | 2.225 | 1 | 0.540 | 1.00 | 1.22 |
| Co2–Cl33 | 2.233 | 1 | 0.533 | 1.00 | 1.23 |
| Co2–Cl34 | 2.240 | 1 | 0.524 | 1.01 | 1.23 |
| Co1–Cl2 | 2.276 | 1 | 0.476 | 1.00 | 1.27 |
| Co2–Cl15 | 2.279 | 1 | 0.470 | 1.00 | 1.28 |
| Co1–Cl33 | 2.284 | 1 | 0.464 | 1.00 | 1.28 |
| Co1–Cl24 | 2.293 | 1 | 0.457 | 1.01 | 1.28 |
| Co2–Cl16 | 2.312 | 1 | 0.440 | 1.02 | 1.29 |
| Al3–Cl35 | 2.103 | 1 | 0.524 | 0.80 | 1.30 |
| Al1–Cl13 | 2.143 | 1 | 0.478 | 0.81 | 1.33 |
| Al2–Cl8 | 2.143 | 1 | 0.482 | 0.81 | 1.33 |
| Al1–Cl4 | 2.147 | 1 | 0.476 | 0.82 | 1.33 |
| Al2–Cl31 | 2.156 | 1 | 0.467 | 0.82 | 1.34 |
| Al2–Cl17 | 2.158 | 1 | 0.464 | 0.82 | 1.34 |
| Al1–Cl18 | 2.159 | 1 | 0.465 | 0.82 | 1.34 |
| Al1–Cl27 | 2.164 | 1 | 0.458 | 0.82 | 1.34 |
| Al2–Cl22 | 2.165 | 1 | 0.457 | 0.82 | 1.34 |
| Al3–Cl26 | 2.168 | 1 | 0.453 | 0.82 | 1.34 |
| Al3–Cl12 | 2.171 | 1 | 0.449 | 0.82 | 1.35 |
| Al3–Cl21 | 2.174 | 1 | 0.446 | 0.80 | 1.37 |
| Cu8–Cl20 | 2.127 | 1 | 0.666 | 0.98 | 1.15 |
| Cu2–Cl34 | 2.154 | 1 | 0.628 | 0.99 | 1.16 |
| Cu8–Cl7 | 2.154 | 1 | 0.629 | 0.99 | 1.16 |
| Cu2–Cl7 | 2.158 | 1 | 0.627 | 0.99 | 1.17 |
| Cu3–Cl11 | 2.228 | 1 | 0.529 | 1.02 | 1.20 |
| Cu6–Cl20 | 2.234 | 1 | 0.527 | 1.03 | 1.21 |
| Cu4–Cl24 | 2.242 | 1 | 0.513 | 1.03 | 1.21 |
| Cu9–Cl2 | 2.263 | 1 | 0.488 | 1.04 | 1.22 |
| Cu9–Cl29 | 2.269 | 1 | 0.482 | 1.04 | 1.23 |
| Cu7–Cl29 | 2.274 | 1 | 0.477 | 1.05 | 1.23 |
| Cu7–Cl32 | 2.279 | 1 | 0.470 | 1.05 | 1.23 |
| Cu3–Cl29 | 2.294 | 1 | 0.457 | 1.06 | 1.24 |
| Cu5–Cl21 | 2.295 | 1 | 0.454 | 1.06 | 1.24 |
| Cu1–Cl2 | 2.296 | 1 | 0.454 | 1.06 | 1.24 |
| Cu5–Cl19 | 2.302 | 1 | 0.447 | 1.06 | 1.24 |
| Cu1–Cl5 | 2.306 | 1 | 0.444 | 1.06 | 1.25 |
| Cu4–Cl13 | 2.307 | 1 | 0.443 | 1.06 | 1.25 |
| Cu5–Cl24 | 2.308 | 1 | 0.444 | 1.06 | 1.25 |
| Cu7–Cl26 | 2.313 | 1 | 0.438 | 1.06 | 1.25 |
| Cu1–Cl3 | 2.314 | 1 | 0.435 | 1.06 | 1.25 |
| Cu4–Cl15 | 2.314 | 1 | 0.437 | 1.06 | 1.25 |
| Cu9–Cl4 | 2.319 | 1 | 0.429 | 1.07 | 1.25 |
| Cu4–Cl22 | 2.329 | 1 | 0.419 | 1.07 | 1.26 |
| Cu1–Cl8 | 2.343 | 1 | 0.407 | 1.08 | 1.27 |
| Cu6–Cl15 | 2.344 | 1 | 0.410 | 1.08 | 1.27 |
| Cu3–Cl12 | 2.347 | 1 | 0.404 | 1.08 | 1.27 |
| Cu5–Cl18 | 2.347 | 1 | 0.402 | 1.08 | 1.27 |
| Cu9–Cl31 | 2.347 | 1 | 0.403 | 1.08 | 1.27 |
| Cu3–Cl30 | 2.354 | 1 | 0.398 | 1.08 | 1.27 |
| Cu7–Cl27 | 2.404 | 1 | 0.357 | 1.08 | 1.32 |
| Cu6–Cl17 | 2.405 | 1 | 0.355 | 1.08 | 1.32 |
| Cu2–Cl25 | 2.616 | 1 | 0.235 | 1.18 | 1.44 |
| Cu2–Cu8 | 2.475 | 1 | 0.294 | 1.24 | 1.24 |
| Co2–Cu2 | 2.892 | 1 | 0.166 | 1.42 | 1.47 |

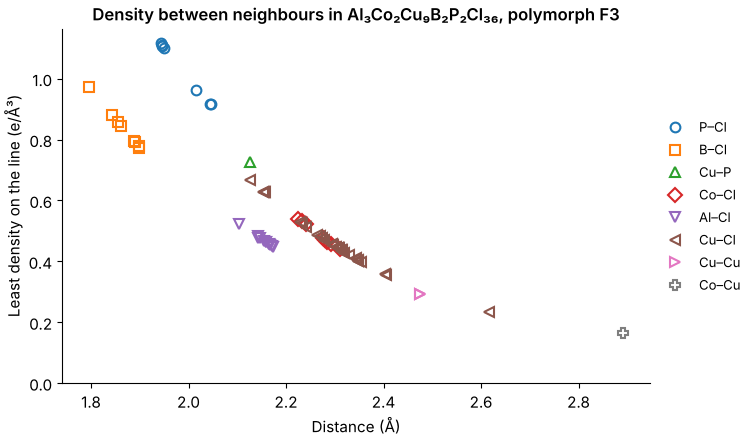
Ordering F3-1 (P1). The least electron density on the straight line between each pair of neighbours, against their distance.

This is the density in e/Å³ along the densest contact of each pair of elements, against the share of the way from the first atom to the second.

| Share | P–Cl, 1.94 Å | B–Cl, 1.80 Å | Cu–P, 2.13 Å | Co–Cl, 2.23 Å | Al–Cl, 2.10 Å | Cu–Cl, 2.13 Å | Cu–Cu, 2.48 Å | Co–Cu, 2.89 Å |
| --- | --- | --- | --- | --- | --- | --- | --- | --- |
| 0.15 | 20.5 | 4.32 | 34.1 | 23 | 16.5 | 33.3 | 23.1 | 13.1 |
| 0.20 | 5.96 | 1.54 | 15.3 | 11 | 5.63 | 14.8 | 8.45 | 4.3 |
| 0.25 | 2.12 | 1.03 | 6.21 | 4.54 | 1.96 | 5.93 | 3.1 | 1.47 |
| 0.30 | 1.26 | 0.975 | 2.67 | 1.92 | 0.837 | 2.48 | 1.31 | 0.596 |
| 0.35 | 1.12 | 1.01 | 1.35 | 0.941 | 0.551 | 1.22 | 0.673 | 0.311 |
| 0.40 | 1.13 | 1.08 | 0.88 | 0.608 | 0.535 | 0.776 | 0.422 | 0.21 |
| 0.45 | 1.17 | 1.17 | 0.738 | 0.54 | 0.621 | 0.666 | 0.321 | 0.173 |
| 0.50 | 1.25 | 1.29 | 0.737 | 0.602 | 0.763 | 0.712 | 0.294 | 0.166 |
| 0.55 | 1.37 | 1.47 | 0.816 | 0.755 | 0.959 | 0.867 | 0.315 | 0.182 |
| 0.60 | 1.54 | 1.69 | 0.928 | 0.991 | 1.21 | 1.11 | 0.41 | 0.228 |
| 0.65 | 1.75 | 1.92 | 1.05 | 1.31 | 1.52 | 1.43 | 0.656 | 0.338 |
| 0.70 | 1.96 | 2.15 | 1.19 | 1.68 | 1.85 | 1.78 | 1.29 | 0.623 |
| 0.75 | 2.36 | 2.84 | 1.6 | 2.05 | 2.18 | 2.14 | 3.08 | 1.45 |
| 0.80 | 4.58 | 6.56 | 3.84 | 2.88 | 3.41 | 3.27 | 8.46 | 4.25 |
| 0.85 | 17.4 | 24.4 | 14.4 | 9.18 | 12.1 | 11.4 | 23.3 | 14.1 |

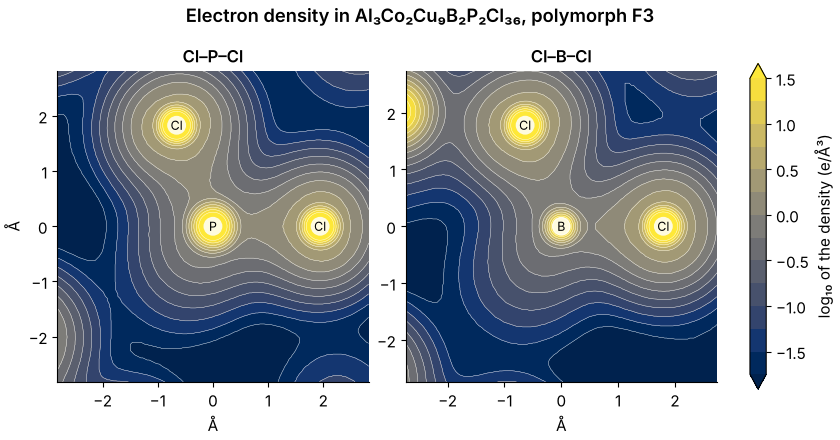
Ordering F3-1 (P1). The density of all electrons in planes through Cl–P–Cl and Cl–B–Cl, with contours a quarter of a decade apart. Atoms within 0.35 Å of a plane are labelled.

The electron localisation function, ELF, is near 1 where electrons pair, 0.5 in a uniform gas, and near 0 between closed shells. It was found from the smooth valence orbitals, as the mean of the two spins', on a grid of 70×70×72 points, so it is only qualitative near a nucleus, and means nothing inside the cores. These are its values along the same lines.

| Share | P–Cl | B–Cl | Cu–P | Co–Cl | Al–Cl | Cu–Cl | Cu–Cu | Co–Cu |
| --- | --- | --- | --- | --- | --- | --- | --- | --- |
| 0.25 | 0.63 | 0.65 | 0.11 | 0.39 | 0.43 | 0.07 | 0.19 | 0.31 |
| 0.30 | 0.79 | 0.81 | 0.18 | 0.23 | 0.65 | 0.12 | 0.23 | 0.18 |
| 0.35 | 0.85 | 0.87 | 0.21 | 0.13 | 0.77 | 0.15 | 0.21 | 0.12 |
| 0.40 | 0.87 | 0.89 | 0.21 | 0.10 | 0.82 | 0.16 | 0.19 | 0.12 |
| 0.45 | 0.87 | 0.90 | 0.31 | 0.23 | 0.85 | 0.25 | 0.20 | 0.15 |
| 0.50 | 0.86 | 0.89 | 0.56 | 0.49 | 0.87 | 0.50 | 0.20 | 0.17 |
| 0.55 | 0.84 | 0.88 | 0.79 | 0.72 | 0.87 | 0.74 | 0.18 | 0.17 |
| 0.60 | 0.81 | 0.85 | 0.90 | 0.83 | 0.87 | 0.84 | 0.17 | 0.16 |
| 0.65 | 0.78 | 0.81 | 0.94 | 0.86 | 0.85 | 0.86 | 0.19 | 0.15 |
| 0.70 | 0.70 | 0.72 | 0.94 | 0.85 | 0.81 | 0.84 | 0.22 | 0.19 |
| 0.75 | 0.57 | 0.59 | 0.92 | 0.80 | 0.73 | 0.78 | 0.18 | 0.21 |

| Pair | Mean ELF where the density is least |
| --- | --- |
| P–Cl | 0.85 |
| B–Cl | 0.73 |
| Cu–P | 0.45 |
| Co–Cl | 0.19 |
| Al–Cl | 0.81 |
| Cu–Cl | 0.20 |
| Cu–Cu | 0.20 |
| Co–Cu | 0.16 |

Only the outer shell of Al and B counts in this ELF, which raises it beside those elements even where a bond is ionic. A high value there doesn't show covalent bonding.

Its maxima above 0.6 that lie over 0.45 Å from every nucleus mark bonding pairs, lone pairs, or the closed outer shell of an anion or a cation. One this close to a heavy atom can lie inside its core. In a void with almost no density the function is unreliable. Those over 0.5 Å beyond the nearest atom's covalent radius aren't listed. This is the highest beside each site.

| Nearest site | ELF | Fractional position | Distance (Å) | Next nearest | Its distance (Å) |
| --- | --- | --- | --- | --- | --- |
| P1 | 0.95 | 0.043 0.071 0.000 | 0.70 | Cu6 | 1.45 |
| Cl3 | 0.92 | 0.729 0.829 0.458 | 0.74 | B2 | 2.17 |
| Cl16 | 0.92 | 0.871 0.571 0.569 | 0.81 | B2 | 2.22 |
| Cl32 | 0.92 | 0.300 0.714 0.486 | 0.74 | B1 | 2.25 |
| Cl23 | 0.92 | 0.257 0.771 0.806 | 0.78 | P2 | 2.28 |
| Cl36 | 0.92 | 0.443 0.457 0.819 | 0.79 | P2 | 2.31 |
| Cl5 | 0.92 | 0.029 0.843 0.625 | 0.80 | B1 | 2.28 |
| Cl14 | 0.92 | 0.086 0.557 0.778 | 0.78 | P2 | 2.35 |
| Cl9 | 0.92 | 0.043 0.657 0.042 | 0.78 | P2 | 2.33 |
| Cl30 | 0.92 | 0.514 0.657 0.569 | 0.77 | B2 | 2.27 |
| Cl19 | 0.92 | 0.071 0.986 0.292 | 0.76 | B1 | 2.24 |
| Cl25 | 0.92 | 0.543 0.771 0.806 | 0.77 | B2 | 2.24 |
| Cl28 | 0.92 | 0.214 0.857 0.083 | 0.79 | P1 | 2.37 |
| Cl1 | 0.92 | 0.857 0.929 0.208 | 0.73 | P1 | 2.36 |
| Cl6 | 0.92 | 0.929 0.929 0.944 | 0.79 | P1 | 2.39 |
| Cl2 | 0.92 | 0.857 0.129 0.375 | 0.82 | Cu9 | 2.63 |
| Cl10 | 0.92 | 0.029 0.657 0.431 | 0.76 | B1 | 2.11 |
| Cl24 | 0.92 | 0.071 0.029 0.611 | 0.78 | Cu4 | 2.65 |
| Cl7 | 0.91 | 0.743 0.729 0.972 | 0.78 | Cu2 | 2.46 |
| Cl34 | 0.91 | 0.700 0.314 0.028 | 0.74 | Cu2 | 2.52 |
| Cl4 | 0.91 | 0.586 0.186 0.264 | 0.75 | Al1 | 2.54 |
| Cl8 | 0.91 | 0.657 0.014 0.806 | 0.79 | Al2 | 2.54 |
| Cl18 | 0.91 | 0.200 0.314 0.208 | 0.78 | Al1 | 2.52 |
| Cl15 | 0.91 | 0.043 0.371 0.764 | 0.75 | Cl14 | 2.53 |
| Cl21 | 0.91 | 0.429 0.857 0.431 | 0.76 | Al3 | 2.58 |
| Cl20 | 0.91 | 0.943 0.257 0.194 | 0.75 | Cu8 | 2.53 |
| Cl13 | 0.91 | 0.143 0.429 0.472 | 0.79 | Al1 | 2.54 |
| Cl26 | 0.91 | 0.514 0.800 0.056 | 0.80 | Al3 | 2.56 |
| Cl22 | 0.91 | 0.400 0.014 0.625 | 0.80 | Al2 | 2.55 |
| Cl33 | 0.91 | 0.729 0.200 0.764 | 0.78 | Co2 | 2.63 |
| Cl17 | 0.91 | 0.314 0.100 0.000 | 0.78 | Al2 | 2.60 |
| Cl31 | 0.91 | 0.386 0.357 0.625 | 0.80 | Al2 | 2.53 |
| Cl11 | 0.91 | 0.986 0.429 0.319 | 0.79 | Cu3 | 2.64 |
| Cl12 | 0.91 | 0.800 0.743 0.153 | 0.77 | Al3 | 2.52 |
| Cl27 | 0.91 | 0.429 0.529 0.111 | 0.75 | Al1 | 2.58 |
| Cl29 | 0.90 | 0.686 0.471 0.236 | 0.77 | Cu8 | 2.17 |
| Cl35 | 0.90 | 0.657 0.086 0.056 | 0.78 | Al3 | 2.52 |
| B1 | 0.89 | 0.086 0.757 0.403 | 0.80 | Cl10 | 1.00 |
| B2 | 0.89 | 0.671 0.757 0.583 | 0.83 | Cl3 | 1.03 |
| P2 | 0.87 | 0.186 0.543 0.847 | 0.82 | Cl14 | 1.13 |

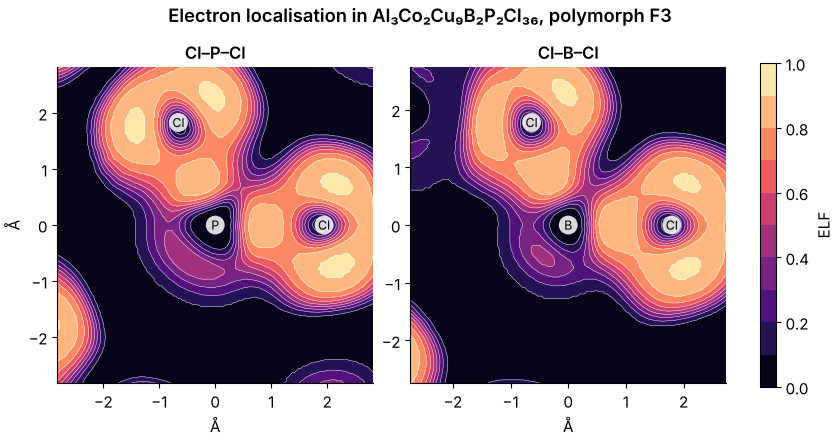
Ordering F3-1 (P1). The electron localisation function of the valence electrons in planes through Cl–P–Cl and Cl–B–Cl. Atoms within 0.35 Å of a plane are labelled, and values inside their cores mean nothing. Any specks or ragged edges where the density is low are numerical noise.

VASP averages an electron's electrostatic energy in the smooth density over a small sphere round each nucleus. Between atoms of one element, a lower energy tends to bind the core electrons more tightly. It isn't a core level, which also feels exchange and correlation, and the true shape of the atom's own shells inside its sphere. So calculated core levels can split by more or less. These are VASP's values in eV, with the atoms in order of atomic number.

```
 average (electrostatic) potential at core
       1 -33.2029       2 -33.6840       3 -81.5255       4 -81.6429       5 -81.1179
       6-137.8795       7-140.7495       8-152.1386       9-151.6750      10-152.0651
      11-151.6238      12-151.8222      13-152.2420      14-151.2153      15-151.6307
      16-154.0197      17-151.0854      18-151.0818      19-151.3589      20-151.6126
      21-153.9848      22-152.0988      23-152.4465      24-151.7353      25-151.6892
      26-151.7193      27-151.0178      28-151.4290      29-151.8802      30-154.0187
      31-151.8951      32-151.9172      33-151.4027      34-151.6980      35-152.2254
      36-151.4656      37-152.0962      38-151.7670      39-151.8265      40-151.5556
      41-151.6072      42-150.6074      43-154.0051      44 -94.1780      45 -94.6326
      46 -60.5859      47 -61.1595      48 -60.3678      49 -60.7590      50 -60.5221
      51 -61.6031      52 -60.3663      53 -60.7477      54 -60.3956
```

| Site | Energy at the core (eV) | Below the element's mean (eV) | Madelung potential of the Bader charges (V) | Of the nominal charges (V) |
| --- | --- | --- | --- | --- |
| Al1 | -81.525 | +0.10 | -18.65 | -24.05 |
| Al2 | -81.643 | +0.21 | -18.16 | -23.23 |
| Al3 | -81.118 | -0.31 | -19.63 | -25.46 |
| Co1 | -94.178 | -0.23 | -10.39 | -18.74 |
| Co2 | -94.633 | +0.23 | -9.06 | -17.04 |
| Cu1 | -60.586 | -0.14 | -6.98 | -9.36 |
| Cu2 | -61.160 | +0.44 | -4.73 | -6.63 |
| Cu3 | -60.368 | -0.36 | -7.18 | -9.40 |
| Cu4 | -60.759 | +0.04 | -5.92 | -6.78 |
| Cu5 | -60.522 | -0.20 | -6.57 | -8.89 |
| Cu6 | -61.603 | +0.88 | -1.96 | -2.21 |
| Cu7 | -60.366 | -0.36 | -6.70 | -10.46 |
| Cu8 | -60.748 | +0.02 | -5.15 | -9.61 |
| Cu9 | -60.396 | -0.33 | -6.67 | -8.76 |
| B1 | -33.203 | -0.24 | -18.91 | -28.23 |
| B2 | -33.684 | +0.24 | -17.95 | -25.65 |
| P1 | -137.880 | -1.44 | -12.12 | -21.63 |
| P2 | -140.750 | +1.44 | -19.98 | -30.23 |
| Cl1 | -152.139 | +0.20 | +4.73 | +9.91 |
| Cl2 | -151.675 | -0.26 | +5.89 | +13.46 |
| Cl3 | -152.065 | +0.13 | +8.00 | +12.56 |
| Cl4 | -151.624 | -0.31 | +8.52 | +11.18 |
| Cl5 | -151.822 | -0.11 | +7.85 | +11.52 |
| Cl6 | -152.242 | +0.31 | +5.44 | +10.63 |
| Cl7 | -151.215 | -0.72 | +4.10 | +6.83 |
| Cl8 | -151.631 | -0.30 | +8.21 | +10.84 |
| Cl9 | -154.020 | +2.08 | +8.66 | +7.34 |
| Cl10 | -151.085 | -0.85 | +7.31 | +10.68 |
| Cl11 | -151.082 | -0.85 | +5.16 | +12.49 |
| Cl12 | -151.359 | -0.58 | +7.48 | +8.73 |
| Cl13 | -151.613 | -0.32 | +8.92 | +12.33 |
| Cl14 | -153.985 | +2.05 | +9.61 | +9.33 |
| Cl15 | -152.099 | +0.16 | +7.79 | +16.16 |
| Cl16 | -152.446 | +0.51 | +9.44 | +18.46 |
| Cl17 | -151.735 | -0.20 | +9.39 | +11.44 |
| Cl18 | -151.689 | -0.25 | +8.64 | +10.48 |
| Cl19 | -151.719 | -0.22 | +8.32 | +13.33 |
| Cl20 | -151.018 | -0.92 | +4.77 | +9.05 |
| Cl21 | -151.429 | -0.51 | +8.33 | +10.44 |
| Cl22 | -151.880 | -0.05 | +9.29 | +11.91 |
| Cl23 | -154.019 | +2.08 | +8.75 | +7.60 |
| Cl24 | -151.895 | -0.04 | +6.27 | +13.86 |
| Cl25 | -151.917 | -0.02 | +8.80 | +12.63 |
| Cl26 | -151.403 | -0.53 | +8.12 | +9.92 |
| Cl27 | -151.698 | -0.24 | +8.28 | +9.05 |
| Cl28 | -152.225 | +0.29 | +5.35 | +8.68 |
| Cl29 | -151.466 | -0.47 | +5.89 | +10.16 |
| Cl30 | -152.096 | +0.16 | +8.99 | +13.70 |
| Cl31 | -151.767 | -0.17 | +9.44 | +11.85 |
| Cl32 | -151.827 | -0.11 | +8.33 | +11.46 |
| Cl33 | -151.556 | -0.38 | +6.39 | +17.12 |
| Cl34 | -151.607 | -0.33 | +5.52 | +12.87 |
| Cl35 | -150.607 | -1.33 | +7.25 | +8.58 |
| Cl36 | -154.005 | +2.07 | +9.16 | +8.90 |

The Madelung potentials are Ewald sums over point charges at the other nuclei. A higher one binds electrons more tightly, but it leaves out the atom's own charge and the shapes of its neighbours, so it need not follow small shifts. Their energy, E = ½ Σ qV, is -4.84 eV per atom with the Bader charges and -10.37 with the nominal ones.

### Means over the orderings

The weights are scaled to add to one: 0.733 and 0.267. The spread is the weighted standard deviation.

| Element | Bader charge (e) | Spread between orderings (e) | Volume (Å³) |
| --- | --- | --- | --- |
| Al | +2.390 | 0.000 | 4.73 |
| Co | +1.201 | 0.000 | 12.31 |
| Cu | +0.622 | 0.000 | 14.80 |
| B | +2.004 | 0.001 | 2.64 |
| P | +2.240 | 0.000 | 9.27 |
| Cl | -0.657 | 0.000 | 29.43 |

| Pair | Distance (Å) | Least density (e/Å³) | Orderings that have it |
| --- | --- | --- | --- |
| P–Cl | 1.984 | 1.032 | F3-2 (P1) and F3-1 (P1) |
| B–Cl | 1.865 | 0.839 | F3-2 (P1) and F3-1 (P1) |
| Cu–P | 2.130 | 0.721 | F3-2 (P1) and F3-1 (P1) |
| Co–Cl | 2.269 | 0.487 | F3-2 (P1) and F3-1 (P1) |
| Al–Cl | 2.154 | 0.468 | F3-2 (P1) and F3-1 (P1) |
| Cu–Cl | 2.308 | 0.452 | F3-2 (P1) and F3-1 (P1) |
| Cu–Cu | 2.468 | 0.295 | F3-2 (P1) and F3-1 (P1) |
| Co–Cu | 2.899 | 0.165 | F3-2 (P1) and F3-1 (P1) |

## Thermal expansion and heat capacity of polymorph F3

The phonons here are calculated in the learned interatomic potential that was used for the structure search.

A harmonic crystal doesn't expand. A real one does because its frequencies change with strain, so that straining it can lower the phonons' free energy at the cost of some elastic energy. Two routes are taken. The first expands to first order about the static structure, which gives every direction. The second finds the least of the free energy over several volumes, which also gives the bulk modulus against temperature, but it keeps the static shape of the cell at each volume. Neither includes the change of frequency that the phonons' own amplitudes bring.

Polymorph F3 is an ensemble of orderings. The values are for ordering F3-2 (P1, 54 atoms) and ordering F3-1 (P1, 54 atoms), which stand for 71% and 26% of its weight at 300 K, each for itself and for any uncalculated orderings that are assigned to it. Its values are their averages with those weights, scaled to add up to one, at every temperature, and a spread is their weighted standard deviation. Each is a periodic ordering, so disorder within a crystal isn't included.

### Ordering F3-2

The ordering (P1, 54 atoms) was taken from DFT and relaxed again in the learned potential, since phonons need a structure at rest in the forces that are used. Its volume went from 23.234 to 23.880 Å³ per atom, a change of 2.8%, and the furthest that an atom moved within the cell was 0.144 Å. The conventional cell is then a = 11.482, b = 11.639 and c = 11.956 Å, with α = 67.1°, β = 65.7° and γ = 66.9°.

The force constants come from moving each of the 54 atoms of the primitive cell by ±0.02 Å along three axes, in a supercell of 324 atoms whose shortest repeat is 19.7 Å. On a mesh of 6×6×6 wave vectors, which avoids Γ, the frequencies reach 22.67 THz and average 6.27 THz. The lowest is 0.08 THz, so none is imaginary.

The mesh's modes are spread as follows, per atom of the crystal. Each mode is divided among the elements by their shares of its kinetic energy.

| Frequency (THz) | All | B | Al | P | Cl | Co | Cu |
| --- | --- | --- | --- | --- | --- | --- | --- |
| 0.00 to 0.76 | 0.0598 | 0.0004 | 0.0013 | 0.0015 | 0.0286 | 0.0026 | 0.0254 |
| 0.76 to 1.51 | 0.3287 | 0.0016 | 0.0068 | 0.0093 | 0.1751 | 0.0106 | 0.1253 |
| 1.51 to 2.27 | 0.4513 | 0.0023 | 0.0098 | 0.0060 | 0.2778 | 0.0175 | 0.1379 |
| 2.27 to 3.02 | 0.2785 | 0.0013 | 0.0075 | 0.0021 | 0.2043 | 0.0174 | 0.0458 |
| 3.02 to 3.78 | 0.1845 | 0.0003 | 0.0053 | 0.0038 | 0.1167 | 0.0111 | 0.0472 |
| 3.78 to 4.53 | 0.1245 | 0.0012 | 0.0053 | 0.0004 | 0.0983 | 0.0019 | 0.0174 |
| 4.53 to 5.29 | 0.1974 | 0.0014 | 0.0136 | 0.0003 | 0.1500 | 0.0052 | 0.0269 |
| 5.29 to 6.05 | 0.1547 | 0.0002 | 0.0017 | 0.0011 | 0.1345 | 0.0017 | 0.0154 |
| 6.05 to 6.80 | 0.1847 | 0.0005 | 0.0032 | 0.0030 | 0.1602 | 0.0005 | 0.0172 |
| 6.80 to 7.56 | 0.1286 | 0.0003 | 0.0015 | 0.0020 | 0.1104 | 0.0010 | 0.0135 |
| 7.56 to 8.31 | 0.1481 | 0.0014 | 0.0001 | 0.0077 | 0.1250 | 0.0050 | 0.0090 |
| 8.31 to 9.07 | 0.1281 | 0.0020 | 0.0001 | 0.0032 | 0.1053 | 0.0133 | 0.0041 |
| 9.07 to 9.82 | 0.0756 | 0.0008 | 0.0001 | 0.0007 | 0.0606 | 0.0079 | 0.0056 |
| 9.82 to 10.58 | 0.0926 | 0.0000 | 0.0005 | 0.0000 | 0.0770 | 0.0149 | 0.0003 |
| 11.34 to 12.09 | 0.0185 | 0.0000 | 0.0000 | 0.0000 | 0.0099 | 0.0002 | 0.0085 |
| 12.09 to 12.85 | 0.0370 | 0.0002 | 0.0000 | 0.0000 | 0.0368 | 0.0000 | 0.0000 |
| 13.60 to 14.36 | 0.0691 | 0.0000 | 0.0330 | 0.0001 | 0.0358 | 0.0000 | 0.0001 |
| 14.36 to 15.11 | 0.0605 | 0.0001 | 0.0394 | 0.0006 | 0.0204 | 0.0000 | 0.0001 |
| 15.11 to 15.87 | 0.0370 | 0.0000 | 0.0127 | 0.0110 | 0.0133 | 0.0000 | 0.0000 |
| 15.87 to 16.62 | 0.0556 | 0.0001 | 0.0237 | 0.0123 | 0.0193 | 0.0000 | 0.0002 |
| 16.62 to 17.38 | 0.0185 | 0.0000 | 0.0010 | 0.0103 | 0.0070 | 0.0000 | 0.0001 |
| 18.89 to 19.65 | 0.0185 | 0.0157 | 0.0000 | 0.0003 | 0.0024 | 0.0000 | 0.0000 |
| 19.65 to 20.40 | 0.0718 | 0.0164 | 0.0001 | 0.0341 | 0.0213 | 0.0000 | 0.0000 |
| 20.40 to 21.16 | 0.0207 | 0.0167 | 0.0000 | 0.0010 | 0.0029 | 0.0000 | 0.0000 |
| 21.16 to 21.91 | 0.0370 | 0.0321 | 0.0000 | 0.0001 | 0.0047 | 0.0000 | 0.0000 |
| 21.91 to 22.67 | 0.0185 | 0.0160 | 0.0000 | 0.0000 | 0.0024 | 0.0000 | 0.0000 |

#### Heat capacity and entropy

With x = hν/kT, a mode adds k·x²eˣ/(eˣ − 1)² to the heat capacity, k[x/(eˣ − 1) − ln(1 − e⁻ˣ)] to the entropy, and hν/2 + kT ln(1 − e⁻ˣ) to the free energy. These are averaged over the mesh, and given per atom. The mean square frequency is 67.61 THz², which corresponds to a Debye temperature of (h/k)·√(5⟨ν²⟩/3) = 509 K.

| T (K) | Free energy (meV) | Energy (meV) | Entropy (k) | Cv (k) | Cv (J/(g K)) |
| --- | --- | --- | --- | --- | --- |
| 0 | 38.88 | 38.88 | 0.0000 | 0.0000 | 0.0000 |
| 30 | 38.56 | 39.52 | 0.3714 | 0.6432 | 0.1356 |
| 40 | 38.15 | 40.18 | 0.5896 | 0.8778 | 0.1850 |
| 50 | 37.54 | 41.02 | 0.8074 | 1.0775 | 0.2271 |
| 75 | 35.24 | 43.80 | 1.3240 | 1.4772 | 0.3113 |
| 100 | 31.88 | 47.31 | 1.7916 | 1.7735 | 0.3737 |
| 125 | 27.55 | 51.39 | 2.2124 | 1.9958 | 0.4206 |
| 150 | 22.37 | 55.88 | 2.5920 | 2.1663 | 0.4565 |
| 200 | 9.74 | 65.77 | 3.2507 | 2.4061 | 0.5071 |
| 250 | −5.49 | 76.49 | 3.8055 | 2.5615 | 0.5398 |
| 300 | −22.94 | 87.77 | 4.2824 | 2.6664 | 0.5619 |
| 350 | −42.31 | 99.42 | 4.6992 | 2.7395 | 0.5773 |
| 400 | −63.37 | 111.35 | 5.0686 | 2.7918 | 0.5884 |
| 450 | −85.93 | 123.46 | 5.3998 | 2.8304 | 0.5965 |
| 500 | −109.85 | 135.72 | 5.6995 | 2.8594 | 0.6026 |
| 600 | −161.29 | 160.55 | 6.2247 | 2.8992 | 0.6110 |
| 700 | −216.92 | 185.65 | 6.6736 | 2.9245 | 0.6163 |
| 800 | −276.15 | 210.93 | 7.0653 | 2.9414 | 0.6199 |
| 900 | −338.56 | 236.33 | 7.4125 | 2.9532 | 0.6224 |
| 1000 | −403.80 | 261.81 | 7.7241 | 2.9618 | 0.6242 |

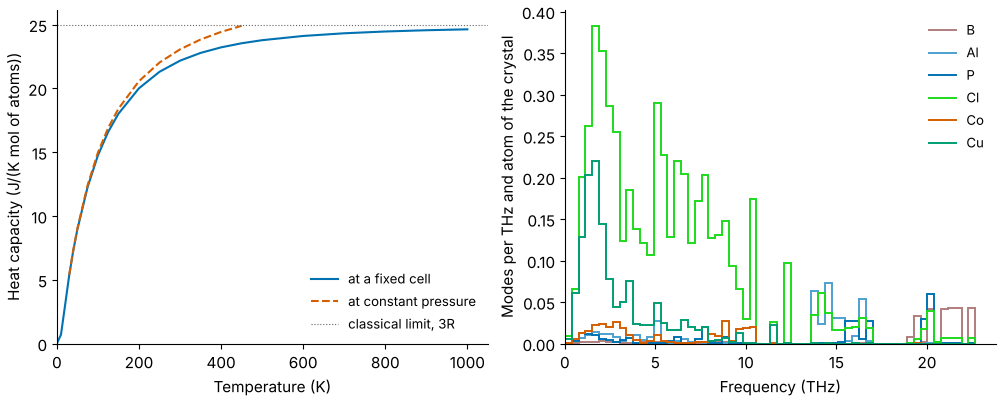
The lattice's heat capacity in ordering F3-2 (left), and the density of the phonons from which it comes, divided among the elements by their shares of each mode's kinetic energy (right). The curve at constant pressure ends before the strain from warming passes 1.7% in the mean or 3% in one direction.

#### Stiffness

The cell was strained by ±0.6% in each of the six Voigt directions, with shears as engineering strains, and its atoms were relaxed each time. x, y and z are the Cartesian axes in which the conventional cell's unit vectors are a = (1.000, 0.001, 0.003), b = (0.391, 0.921, 0.004), c = (0.409, 0.245, 0.879). Stresses are in GPa, and positive in tension.

| Strain | xx | yy | zz | yz | xz | xy | Energy (meV/atom) | Largest shift (Å) |
| --- | --- | --- | --- | --- | --- | --- | --- | --- |
| +xx | 0.138 | 0.063 | 0.047 | 0.005 | −0.002 | 0.004 | 0.064 | 0.023 |
| −xx | −0.146 | −0.067 | −0.050 | −0.005 | 0.001 | −0.004 | 0.067 | 0.023 |
| +yy | 0.063 | 0.124 | 0.044 | 0.002 | −0.004 | 0.010 | 0.058 | 0.028 |
| −yy | −0.068 | −0.131 | −0.048 | −0.001 | 0.004 | −0.012 | 0.060 | 0.027 |
| +zz | 0.046 | 0.044 | 0.093 | −0.002 | −0.005 | −0.005 | 0.042 | 0.045 |
| −zz | −0.051 | −0.048 | −0.102 | 0.002 | 0.007 | 0.004 | 0.045 | 0.050 |
| +yz | 0.004 | 0.001 | −0.002 | 0.032 | −0.004 | −0.008 | 0.016 | 0.033 |
| −yz | −0.006 | −0.002 | 0.002 | −0.031 | 0.005 | 0.007 | 0.016 | 0.045 |
| +xz | −0.002 | −0.005 | −0.007 | −0.005 | 0.035 | 0.001 | 0.018 | 0.011 |
| −xz | 0.001 | 0.004 | 0.005 | 0.004 | −0.035 | −0.001 | 0.018 | 0.011 |
| +xy | 0.003 | 0.010 | −0.005 | −0.007 | 0.001 | 0.053 | 0.026 | 0.017 |
| −xy | −0.005 | −0.012 | 0.004 | 0.007 | −0.001 | −0.054 | 0.026 | 0.017 |

Each column of the stiffness is the difference between two such stresses over 0.012. So C₁₁ = (0.138 − (−0.146))/0.012 = 23.6 GPa. Making the matrix symmetric and giving it the relaxed structure's symmetry changes no entry by more than 0.1 GPa.

| C (GPa) | xx | yy | zz | yz | xz | xy |
| --- | --- | --- | --- | --- | --- | --- |
| xx | 23.6 | 10.9 | 8.1 | 0.8 | −0.3 | 0.7 |
| yy | 10.9 | 21.2 | 7.7 | 0.2 | −0.7 | 1.8 |
| zz | 8.1 | 7.7 | 16.3 | −0.3 | −1.0 | −0.7 |
| yz | 0.8 | 0.2 | −0.3 | 5.3 | −0.7 | −1.2 |
| xz | −0.3 | −0.7 | −1.0 | −0.7 | 5.9 | 0.2 |
| xy | 0.7 | 1.8 | −0.7 | −1.2 | 0.2 | 8.9 |

Its least eigenvalue is 4.4 GPa, so it resists every strain. Its inverse is the compliance S, and one over the sum of S's upper left nine entries is the static bulk modulus under even pressure, 12.0 GPa.

#### Grüneisen parameters

The force constants were calculated again in each of the twelve strained cells. A mode with eigenvector e and angular frequency ω then has γᵢ = −⟨e|∂D/∂εᵢ|e⟩/(2ω²) = −∂ln ω/∂εᵢ, where D is the dynamical matrix, and its volume parameter is the mean of γ along x, y and z. The optical modes at Γ are these. Modes within 0.005 THz share their mean. No separate long-range electric term is added to the phonons, so the splitting of longitudinal from transverse optical modes is missing at Γ and rough near it.

| Mode | THz | Mostly | γ xx | γ yy | γ zz | γ volume |
| --- | --- | --- | --- | --- | --- | --- |
| 4 | 0.52 | Cu 75% | 23.18 | 0.98 | −14.95 | 3.07 |
| 5 | 0.84 | Cl 70% | 3.32 | 3.25 | 2.63 | 3.07 |
| 6 | 0.91 | Cl 53% | 2.28 | 2.00 | 2.12 | 2.13 |
| 7 | 0.97 | Cl 55% | 2.50 | 2.41 | 2.67 | 2.53 |
| 8 | 1.04 | Cu 55% | 2.91 | 1.79 | −0.52 | 1.39 |
| 9 | 1.12 | Cu 47% | 2.12 | 0.74 | 1.23 | 1.36 |
| 10 | 1.13 | Cl 61% | 1.56 | 1.35 | 3.33 | 2.08 |
| 11 | 1.15 | Cl 51% | 1.84 | 0.99 | 2.00 | 1.61 |
| 12 | 1.22 | Cl 49% | 1.81 | 1.58 | 1.29 | 1.56 |
| 13 | 1.24 | Cl 61% | 1.03 | 1.61 | 1.70 | 1.45 |
| 14 | 1.27 | Cl 47% | 2.15 | 0.85 | 2.30 | 1.77 |
| 15 | 1.29 | Cu 50% | 1.25 | 0.51 | 1.12 | 0.96 |
| 16 | 1.33 | Cl 50% | 1.39 | 0.99 | 1.11 | 1.16 |
| 17 | 1.34 | Cl 53% | 1.79 | 1.37 | 1.98 | 1.72 |
| 18 | 1.36 | Cl 51% | 1.21 | 0.84 | 1.62 | 1.22 |
| 19 | 1.43 | Cl 64% | 1.99 | 1.61 | 1.60 | 1.73 |
| 20 | 1.44 | Cu 47% | 1.93 | 1.19 | 1.84 | 1.65 |
| 21 | 1.50 | Cl 52% | 1.34 | 1.64 | 1.17 | 1.38 |
| 22 | 1.52 | Cl 73% | 2.36 | 1.33 | 3.10 | 2.26 |
| 23 | 1.55 | Cl 50% | 1.21 | 0.38 | 1.20 | 0.93 |
| 24 | 1.58 | Cl 52% | 1.75 | 1.61 | 1.63 | 1.66 |
| 25 | 1.63 | Cl 57% | 2.14 | 1.67 | 1.94 | 1.92 |
| 26 | 1.68 | Cl 59% | 1.23 | 1.44 | 1.57 | 1.41 |
| 27 | 1.69 | Cl 58% | 1.57 | 1.23 | 1.74 | 1.51 |
| 28 | 1.70 | Cl 72% | 2.39 | 1.63 | 2.20 | 2.07 |
| 29 | 1.74 | Cl 56% | 2.68 | 1.16 | 2.22 | 2.02 |
| 30 | 1.78 | Cl 56% | 1.77 | 1.26 | 1.11 | 1.38 |
| 31 | 1.80 | Cl 66% | 1.90 | 1.68 | 1.25 | 1.61 |
| 32 | 1.81 | Cl 56% | 1.90 | 1.68 | 1.25 | 1.61 |
| 33 | 1.84 | Cl 52% | 0.25 | 1.22 | 0.77 | 0.75 |
| 34 | 1.85 | Cl 64% | 1.72 | 1.73 | 1.72 | 1.72 |
| 35 | 1.90 | Cl 61% | 2.02 | 2.59 | 1.66 | 2.09 |
| 36 | 1.92 | Cl 61% | 2.15 | 1.68 | 1.94 | 1.92 |
| 37 | 1.94 | Cl 56% | 1.72 | 1.27 | 0.58 | 1.19 |
| 38 | 1.98 | Cl 67% | 1.93 | 1.76 | 1.26 | 1.65 |
| 39 | 2.00 | Cl 64% | 1.59 | 1.11 | 1.12 | 1.27 |
| 40 | 2.03 | Cl 65% | 1.85 | 1.54 | 1.50 | 1.63 |
| 41 | 2.07 | Cl 70% | 1.63 | 1.93 | 1.38 | 1.65 |
| 42 | 2.15 | Cl 71% | 1.88 | 1.76 | 1.97 | 1.87 |
| 43 | 2.16 | Cl 54% | 1.41 | 1.04 | 1.04 | 1.16 |
| 44 | 2.21 | Cl 56% | 1.18 | 0.82 | 1.06 | 1.02 |
| 45 | 2.25 | Cl 75% | 1.30 | 1.29 | 1.35 | 1.32 |
| 46 | 2.27 | Cl 75% | 1.82 | 1.82 | 1.94 | 1.86 |
| 47 | 2.31 | Cl 74% | 2.12 | 1.82 | 1.84 | 1.93 |
| 48 | 2.33 | Cl 64% | 1.96 | 1.33 | 0.93 | 1.41 |
| 49 | 2.42 | Cl 80% | 1.29 | 1.88 | 1.69 | 1.62 |
| 50 | 2.45 | Cl 72% | 2.05 | 1.94 | 1.47 | 1.82 |
| 51 | 2.47 | Cl 66% | 1.99 | 1.66 | 1.15 | 1.60 |
| 52 | 2.53 | Cl 68% | 1.62 | 1.29 | 0.70 | 1.20 |
| 53 | 2.56 | Cl 82% | 1.73 | 1.86 | 1.62 | 1.73 |
| 54 | 2.67 | Cl 75% | 1.41 | 1.63 | 1.42 | 1.49 |
| 55 | 2.68 | Cl 74% | 1.74 | 1.42 | 1.07 | 1.41 |
| 56 | 2.76 | Cl 78% | 1.36 | 1.34 | 1.56 | 1.42 |
| 57 | 2.81 | Cl 77% | 1.82 | 1.86 | 1.47 | 1.72 |
| 58 | 2.90 | Cl 78% | 1.68 | 2.09 | 1.66 | 1.81 |
| 59 | 2.91 | Cl 67% | 0.74 | 0.96 | 0.93 | 0.88 |
| 60 | 2.95 | Cl 77% | 1.22 | 0.65 | 0.61 | 0.83 |
| 61 | 3.04 | Cl 79% | 1.46 | 0.66 | 0.79 | 0.97 |
| 62 | 3.16 | Cl 71% | 0.74 | 1.01 | 0.52 | 0.76 |
| 63 | 3.23 | Cl 51% | 0.81 | 0.54 | −0.36 | 0.33 |
| 64 | 3.28 | Cl 48% | 1.18 | 0.72 | −0.53 | 0.45 |
| 65 | 3.42 | Cl 69% | 0.78 | 0.61 | 0.85 | 0.75 |
| 66 | 3.51 | Cl 71% | 0.99 | 0.93 | 0.82 | 0.91 |
| 67 | 3.58 | Cl 67% | 1.11 | 0.96 | 0.73 | 0.93 |
| 68 | 3.60 | Cl 73% | 1.25 | 1.75 | 1.27 | 1.43 |
| 69 | 3.66 | Cl 69% | 1.05 | 0.90 | 0.72 | 0.89 |
| 70 | 3.70 | Cu 58% | 0.72 | 0.55 | 0.52 | 0.60 |
| 71 | 3.74 | Cl 72% | 0.68 | 0.71 | 0.83 | 0.74 |
| 72 | 3.85 | Cl 74% | 1.18 | 1.01 | 0.55 | 0.91 |
| 73 | 3.89 | Cl 74% | 0.96 | 0.93 | 0.52 | 0.80 |
| 74 | 4.04 | Cl 85% | 0.84 | 0.58 | 0.54 | 0.66 |
| 75 | 4.26 | Cl 84% | 1.32 | 1.13 | 0.48 | 0.98 |
| 76 | 4.30 | Cl 77% | 1.44 | 0.80 | 0.56 | 0.93 |
| 77 | 4.43 | Cl 87% | 0.49 | 0.50 | 0.73 | 0.57 |
| 78 | 4.53 | Cl 75% | 1.16 | 1.27 | 0.66 | 1.03 |
| 79 | 4.59 | Cl 76% | 1.02 | 1.11 | 1.21 | 1.12 |
| 80 | 4.70 | Cl 72% | 1.12 | 0.80 | 0.79 | 0.90 |
| 81 | 4.95 | Cl 71% | 0.93 | 0.85 | −0.44 | 0.45 |
| 82 | 4.99 | Cl 77% | 0.35 | 0.33 | 0.14 | 0.27 |
| 83 | 5.06 | Cl 74% | 0.62 | 0.49 | 0.08 | 0.40 |
| 84 | 5.10 | Cl 80% | 0.31 | 0.16 | 0.32 | 0.26 |
| 85 | 5.13 | Cl 80% | 1.10 | 0.56 | −0.84 | 0.27 |
| 86 | 5.16 | Cl 77% | 0.68 | 0.69 | 0.37 | 0.58 |
| 87 | 5.22 | Cl 72% | 0.42 | 0.56 | 0.50 | 0.49 |
| 88 | 5.25 | Cl 80% | 1.65 | 1.57 | 0.69 | 1.30 |
| 89 | 5.39 | Cl 97% | 0.50 | 0.53 | 0.28 | 0.43 |
| 90 | 5.40 | Cl 89% | 0.76 | 0.75 | 0.48 | 0.66 |
| 91 | 5.43 | Cl 93% | 0.70 | 0.55 | 0.44 | 0.56 |
| 92 | 5.52 | Cl 82% | 0.85 | 0.97 | 0.58 | 0.80 |
| 93 | 5.62 | Cl 83% | 1.33 | 1.21 | 0.49 | 1.01 |
| 94 | 5.69 | Cl 86% | 0.68 | 0.89 | 0.29 | 0.62 |
| 95 | 5.79 | Cl 89% | 1.04 | 0.62 | 0.40 | 0.68 |
| 96 | 6.03 | Cl 78% | 1.01 | 1.38 | 0.58 | 0.99 |
| 97 | 6.08 | Cl 88% | 0.63 | 0.49 | 0.27 | 0.47 |
| 98 | 6.09 | Cl 89% | 0.31 | 0.36 | 0.39 | 0.35 |
| 99 | 6.17 | Cl 87% | 0.44 | 0.35 | 0.54 | 0.44 |
| 100 | 6.20 | Cl 90% | 0.47 | 0.55 | 0.48 | 0.50 |
| 101 | 6.30 | Cl 91% | 0.67 | 0.58 | 0.45 | 0.57 |
| 102 | 6.39 | Cl 81% | 1.15 | 0.79 | 0.44 | 0.79 |
| 103 | 6.55 | Cl 84% | 1.03 | 0.61 | 0.47 | 0.70 |
| 104 | 6.59 | Cl 88% | 0.11 | 0.50 | 1.66 | 0.76 |
| 105 | 6.66 | Cl 87% | 0.87 | 0.65 | 0.68 | 0.74 |
| 106 | 6.76 | Cl 84% | 0.68 | 0.67 | 0.71 | 0.68 |
| 107 | 6.80 | Cl 85% | 0.50 | 0.90 | 0.82 | 0.74 |
| 108 | 6.99 | Cl 83% | 0.37 | 0.58 | 0.45 | 0.47 |
| 109 | 7.06 | Cl 85% | 0.67 | 0.82 | 0.46 | 0.65 |
| 110 | 7.21 | Cl 86% | 0.78 | 0.64 | 0.43 | 0.62 |
| 111 | 7.35 | Cl 89% | 0.66 | 0.53 | 0.51 | 0.57 |
| 112 | 7.45 | Cl 90% | 0.51 | 0.61 | 0.98 | 0.70 |
| 113 | 7.50 | Cl 84% | 0.06 | 0.15 | 0.10 | 0.10 |
| 114 | 7.58 | Cl 86% | 0.25 | 0.18 | 0.05 | 0.16 |
| 115 | 7.61 | Cl 85% | 0.19 | 0.16 | 0.11 | 0.15 |
| 116 | 7.63 | Cl 87% | 0.47 | 0.46 | 0.42 | 0.45 |
| 117 | 7.66 | Cl 86% | 0.37 | 0.25 | 0.15 | 0.26 |
| 118 | 7.73 | Cl 67% | −0.35 | 0.56 | 1.94 | 0.71 |
| 119 | 7.93 | Cl 87% | 0.42 | 0.25 | 0.25 | 0.31 |
| 120 | 8.02 | Cl 92% | 0.11 | 0.12 | 0.04 | 0.09 |
| 121 | 8.31 | Cl 85% | 0.57 | 0.13 | 0.26 | 0.32 |
| 122 | 8.41 | Cl 93% | 0.32 | 0.06 | 0.14 | 0.17 |
| 123 | 8.64 | Cl 93% | 0.29 | 0.32 | 0.11 | 0.24 |
| 124 | 8.65 | Cl 84% | 0.10 | 0.20 | 0.12 | 0.14 |
| 125 | 8.69 | Cl 67% | 0.53 | 0.24 | 0.11 | 0.29 |
| 126 | 8.88 | Cl 79% | 0.33 | 0.32 | 0.08 | 0.24 |
| 127 | 8.97 | Cl 89% | 0.49 | 0.54 | 0.11 | 0.38 |
| 128 | 9.06 | Cl 69% | −0.07 | 0.11 | 0.91 | 0.32 |
| 129 | 9.18 | Cl 95% | 0.38 | 0.15 | 0.29 | 0.27 |
| 130 | 9.25 | Cl 92% | 0.14 | 0.29 | 0.17 | 0.20 |
| 131 | 9.56 | Cl 71% | 0.08 | 0.13 | 1.00 | 0.40 |
| 132 | 9.76 | Cl 64% | 0.32 | 0.45 | 0.86 | 0.54 |
| 133 | 10.07 | Cl 60% | 0.45 | 0.47 | 0.08 | 0.33 |
| 134 | 10.20 | Cl 61% | 0.50 | 0.31 | 0.17 | 0.32 |
| 135 | 10.33 | Cl 99% | 0.21 | 0.24 | 0.13 | 0.19 |
| 136 | 10.36 | Cl 97% | 0.13 | 0.16 | 0.03 | 0.11 |
| 137 | 10.51 | Cl 99% | 0.17 | 0.15 | 0.15 | 0.15 |
| 138 | 11.34 | Cl 53% | −0.36 | −0.32 | −1.16 | −0.61 |
| 139 | 12.24 | Cl 99% | 0.11 | 0.21 | 0.12 | 0.14 |
| 140 | 12.28 | Cl 100% | 0.17 | 0.14 | 0.10 | 0.14 |
| 141 | 13.79 | Al 65% | 0.08 | 0.14 | 0.20 | 0.14 |
| 142 | 13.85 | Al 65% | 0.16 | 0.06 | 0.11 | 0.11 |
| 143 | 14.02 | Cl 100% | −0.01 | 0.03 | 0.00 | 0.01 |
| 144 | 14.32 | Al 66% | 0.03 | 0.16 | 0.08 | 0.09 |
| 145 | 14.42 | Al 66% | 0.08 | 0.15 | 0.07 | 0.10 |
| 146 | 14.57 | Al 65% | 0.07 | 0.07 | 0.09 | 0.08 |
| 147 | 14.85 | Al 63% | 0.31 | 0.19 | 0.01 | 0.17 |
| 148 | 15.30 | Al 65% | 0.22 | 0.18 | 0.20 | 0.20 |
| 149 | 15.62 | P 57% | −0.05 | −0.08 | −0.01 | −0.05 |
| 150 | 16.03 | P 60% | 0.07 | −0.07 | 0.07 | 0.02 |
| 151 | 16.25 | Al 60% | 0.06 | 0.15 | 0.02 | 0.08 |
| 152 | 16.34 | Al 63% | 0.10 | 0.11 | −0.03 | 0.06 |
| 153 | 16.67 | P 56% | −0.02 | 0.07 | 0.02 | 0.03 |
| 154 | 19.26 | B 85% | 0.22 | 0.49 | 0.44 | 0.39 |
| 155 | 19.91 | P 62% | 0.00 | 0.02 | 0.02 | 0.02 |
| 156 | 20.09 | P 63% | −0.04 | −0.01 | 0.01 | −0.01 |
| 157 | 20.23 | B 67% | −0.03 | 0.12 | −0.13 | −0.01 |
| 158 | 20.34 | P 48% | 0.09 | 0.07 | −0.11 | 0.02 |
| 159 | 21.05 | B 86% | 0.31 | 0.11 | 0.04 | 0.15 |
| 160 | 21.29 | B 87% | 0.15 | 0.13 | 0.24 | 0.17 |
| 161 | 21.74 | B 86% | 0.13 | 0.01 | 0.22 | 0.12 |
| 162 | 22.60 | B 87% | −0.10 | −0.20 | −0.53 | −0.28 |

Over the whole mesh, with the branches numbered by frequency at each wave vector:

| Branch | Range (THz) | Mean γ | Its standard deviation | Heat capacity at 300 K (k) | Mostly |
| --- | --- | --- | --- | --- | --- |
| 1 | 0.08 to 0.59 | 2.97 | 1.05 | 0.981 | Cu 55% |
| 2 | 0.15 to 0.78 | 2.35 | 0.61 | 0.999 | Cl 56% |
| 3 | 0.27 to 0.82 | 2.43 | 0.58 | 0.999 | Cl 49% |
| 4 | 0.53 to 0.89 | 2.52 | 0.48 | 0.999 | Cl 56% |
| 5 | 0.76 to 0.92 | 2.36 | 0.42 | 0.999 | Cl 57% |
| 6 | 0.82 to 0.96 | 2.30 | 0.35 | 0.998 | Cl 57% |
| 7 | 0.86 to 1.00 | 2.13 | 0.39 | 0.998 | Cl 55% |
| 8 | 0.93 to 1.05 | 1.96 | 0.36 | 0.998 | Cl 54% |
| 9 | 0.97 to 1.10 | 1.95 | 0.30 | 0.998 | Cl 53% |
| 10 | 1.02 to 1.13 | 1.68 | 0.29 | 0.998 | Cl 54% |
| 11 | 1.05 to 1.18 | 1.63 | 0.30 | 0.997 | Cl 52% |
| 12 | 1.11 to 1.22 | 1.69 | 0.28 | 0.997 | Cl 53% |
| 13 | 1.16 to 1.24 | 1.64 | 0.23 | 0.997 | Cl 51% |
| 14 | 1.20 to 1.27 | 1.65 | 0.27 | 0.997 | Cl 51% |
| 15 | 1.24 to 1.34 | 1.49 | 0.28 | 0.996 | Cl 52% |
| 16 | 1.28 to 1.36 | 1.47 | 0.29 | 0.996 | Cl 52% |
| 17 | 1.31 to 1.40 | 1.50 | 0.31 | 0.996 | Cl 51% |
| 18 | 1.36 to 1.43 | 1.46 | 0.30 | 0.996 | Cl 51% |
| 19 | 1.39 to 1.46 | 1.52 | 0.27 | 0.996 | Cl 52% |
| 20 | 1.43 to 1.49 | 1.46 | 0.26 | 0.995 | Cl 53% |
| 21 | 1.47 to 1.52 | 1.41 | 0.24 | 0.995 | Cl 54% |
| 22 | 1.50 to 1.55 | 1.51 | 0.26 | 0.995 | Cl 55% |
| 23 | 1.52 to 1.58 | 1.46 | 0.26 | 0.995 | Cl 55% |
| 24 | 1.55 to 1.60 | 1.49 | 0.24 | 0.995 | Cl 55% |
| 25 | 1.57 to 1.65 | 1.54 | 0.26 | 0.994 | Cl 57% |
| 26 | 1.60 to 1.68 | 1.63 | 0.30 | 0.994 | Cl 58% |
| 27 | 1.65 to 1.69 | 1.64 | 0.25 | 0.994 | Cl 58% |
| 28 | 1.67 to 1.72 | 1.60 | 0.24 | 0.994 | Cl 58% |
| 29 | 1.69 to 1.75 | 1.70 | 0.26 | 0.994 | Cl 59% |
| 30 | 1.72 to 1.79 | 1.66 | 0.26 | 0.993 | Cl 59% |
| 31 | 1.76 to 1.81 | 1.75 | 0.26 | 0.993 | Cl 62% |
| 32 | 1.78 to 1.84 | 1.74 | 0.23 | 0.993 | Cl 63% |
| 33 | 1.81 to 1.87 | 1.67 | 0.23 | 0.993 | Cl 61% |
| 34 | 1.83 to 1.89 | 1.76 | 0.26 | 0.993 | Cl 62% |
| 35 | 1.86 to 1.93 | 1.69 | 0.26 | 0.992 | Cl 61% |
| 36 | 1.88 to 1.96 | 1.56 | 0.21 | 0.992 | Cl 60% |
| 37 | 1.92 to 2.00 | 1.56 | 0.20 | 0.992 | Cl 62% |
| 38 | 1.97 to 2.04 | 1.62 | 0.19 | 0.992 | Cl 65% |
| 39 | 2.00 to 2.06 | 1.53 | 0.20 | 0.991 | Cl 65% |
| 40 | 2.03 to 2.09 | 1.58 | 0.21 | 0.991 | Cl 67% |
| 41 | 2.05 to 2.12 | 1.50 | 0.20 | 0.991 | Cl 66% |
| 42 | 2.08 to 2.16 | 1.42 | 0.23 | 0.990 | Cl 64% |
| 43 | 2.13 to 2.19 | 1.43 | 0.18 | 0.990 | Cl 66% |
| 44 | 2.18 to 2.23 | 1.52 | 0.17 | 0.990 | Cl 68% |
| 45 | 2.22 to 2.27 | 1.55 | 0.16 | 0.989 | Cl 68% |
| 46 | 2.24 to 2.30 | 1.58 | 0.17 | 0.989 | Cl 69% |
| 47 | 2.27 to 2.33 | 1.46 | 0.20 | 0.989 | Cl 69% |
| 48 | 2.33 to 2.38 | 1.55 | 0.11 | 0.988 | Cl 69% |
| 49 | 2.37 to 2.42 | 1.69 | 0.12 | 0.988 | Cl 72% |
| 50 | 2.40 to 2.46 | 1.75 | 0.15 | 0.987 | Cl 72% |
| 51 | 2.46 to 2.53 | 1.60 | 0.16 | 0.987 | Cl 74% |
| 52 | 2.52 to 2.57 | 1.41 | 0.15 | 0.986 | Cl 70% |
| 53 | 2.56 to 2.62 | 1.37 | 0.13 | 0.986 | Cl 73% |
| 54 | 2.62 to 2.68 | 1.39 | 0.15 | 0.985 | Cl 73% |
| 55 | 2.67 to 2.72 | 1.46 | 0.09 | 0.985 | Cl 80% |
| 56 | 2.71 to 2.78 | 1.52 | 0.14 | 0.984 | Cl 77% |
| 57 | 2.76 to 2.81 | 1.55 | 0.12 | 0.984 | Cl 76% |
| 58 | 2.83 to 2.90 | 1.38 | 0.22 | 0.983 | Cl 76% |
| 59 | 2.89 to 2.94 | 1.07 | 0.17 | 0.982 | Cl 71% |
| 60 | 2.95 to 3.00 | 0.89 | 0.13 | 0.981 | Cl 76% |
| 61 | 2.99 to 3.06 | 0.87 | 0.12 | 0.981 | Cl 78% |
| 62 | 3.13 to 3.20 | 0.71 | 0.08 | 0.979 | Cl 65% |
| 63 | 3.19 to 3.25 | 0.38 | 0.15 | 0.978 | Cl 50% |
| 64 | 3.24 to 3.32 | 0.49 | 0.10 | 0.977 | Cl 59% |
| 65 | 3.38 to 3.42 | 0.70 | 0.07 | 0.976 | Cl 68% |
| 66 | 3.46 to 3.54 | 0.99 | 0.07 | 0.974 | Cl 73% |
| 67 | 3.54 to 3.59 | 0.98 | 0.07 | 0.973 | Cl 69% |
| 68 | 3.58 to 3.63 | 1.14 | 0.11 | 0.973 | Cl 69% |
| 69 | 3.64 to 3.68 | 1.02 | 0.11 | 0.972 | Cl 63% |
| 70 | 3.69 to 3.72 | 0.73 | 0.08 | 0.971 | Cu 58% |
| 71 | 3.75 to 3.80 | 0.75 | 0.05 | 0.970 | Cl 77% |
| 72 | 3.83 to 3.88 | 0.85 | 0.06 | 0.969 | Cl 74% |
| 73 | 3.89 to 3.97 | 0.86 | 0.04 | 0.968 | Cl 74% |
| 74 | 4.03 to 4.05 | 0.64 | 0.01 | 0.966 | Cl 85% |
| 75 | 4.24 to 4.26 | 1.00 | 0.02 | 0.962 | Cl 81% |
| 76 | 4.29 to 4.32 | 0.92 | 0.01 | 0.961 | Cl 77% |
| 77 | 4.40 to 4.44 | 0.62 | 0.04 | 0.959 | Cl 84% |
| 78 | 4.53 to 4.58 | 0.96 | 0.06 | 0.957 | Cl 77% |
| 79 | 4.58 to 4.61 | 1.11 | 0.03 | 0.956 | Cl 76% |
| 80 | 4.65 to 4.71 | 0.91 | 0.02 | 0.954 | Cl 72% |
| 81 | 4.93 to 4.96 | 0.40 | 0.03 | 0.949 | Cl 71% |
| 82 | 4.99 to 5.05 | 0.27 | 0.06 | 0.948 | Cl 77% |
| 83 | 5.04 to 5.08 | 0.37 | 0.06 | 0.947 | Cl 77% |
| 84 | 5.07 to 5.10 | 0.36 | 0.07 | 0.947 | Cl 78% |
| 85 | 5.10 to 5.16 | 0.42 | 0.09 | 0.946 | Cl 79% |
| 86 | 5.14 to 5.22 | 0.55 | 0.06 | 0.945 | Cl 78% |
| 87 | 5.21 to 5.25 | 0.53 | 0.04 | 0.944 | Cl 72% |
| 88 | 5.25 to 5.31 | 0.93 | 0.15 | 0.943 | Cl 80% |
| 89 | 5.37 to 5.40 | 0.57 | 0.10 | 0.940 | Cl 94% |
| 90 | 5.40 to 5.43 | 0.50 | 0.05 | 0.940 | Cl 94% |
| 91 | 5.43 to 5.45 | 0.73 | 0.11 | 0.939 | Cl 90% |
| 92 | 5.49 to 5.53 | 0.86 | 0.04 | 0.938 | Cl 80% |
| 93 | 5.59 to 5.65 | 0.96 | 0.02 | 0.935 | Cl 83% |
| 94 | 5.69 to 5.81 | 0.66 | 0.06 | 0.932 | Cl 86% |
| 95 | 5.79 to 5.83 | 0.68 | 0.07 | 0.931 | Cl 87% |
| 96 | 5.89 to 6.04 | 0.89 | 0.11 | 0.927 | Cl 83% |
| 97 | 6.04 to 6.09 | 0.52 | 0.11 | 0.925 | Cl 88% |
| 98 | 6.09 to 6.11 | 0.36 | 0.06 | 0.924 | Cl 88% |
| 99 | 6.17 to 6.21 | 0.47 | 0.04 | 0.922 | Cl 88% |
| 100 | 6.20 to 6.26 | 0.50 | 0.03 | 0.921 | Cl 88% |
| 101 | 6.27 to 6.30 | 0.57 | 0.03 | 0.920 | Cl 91% |
| 102 | 6.40 to 6.47 | 0.72 | 0.03 | 0.916 | Cl 83% |
| 103 | 6.52 to 6.57 | 0.74 | 0.03 | 0.913 | Cl 84% |
| 104 | 6.57 to 6.62 | 0.76 | 0.03 | 0.912 | Cl 86% |
| 105 | 6.62 to 6.70 | 0.71 | 0.02 | 0.911 | Cl 86% |
| 106 | 6.72 to 6.78 | 0.78 | 0.03 | 0.908 | Cl 87% |
| 107 | 6.80 to 6.87 | 0.68 | 0.02 | 0.906 | Cl 84% |
| 108 | 6.96 to 7.01 | 0.52 | 0.04 | 0.902 | Cl 84% |
| 109 | 7.05 to 7.11 | 0.63 | 0.02 | 0.900 | Cl 84% |
| 110 | 7.21 to 7.24 | 0.60 | 0.02 | 0.896 | Cl 87% |
| 111 | 7.32 to 7.35 | 0.57 | 0.01 | 0.893 | Cl 88% |
| 112 | 7.41 to 7.45 | 0.67 | 0.03 | 0.890 | Cl 89% |
| 113 | 7.50 to 7.53 | 0.12 | 0.02 | 0.888 | Cl 84% |
| 114 | 7.56 to 7.58 | 0.19 | 0.02 | 0.886 | Cl 86% |
| 115 | 7.60 to 7.62 | 0.19 | 0.03 | 0.885 | Cl 85% |
| 116 | 7.63 to 7.65 | 0.37 | 0.08 | 0.884 | Cl 87% |
| 117 | 7.66 to 7.67 | 0.31 | 0.06 | 0.884 | Cl 86% |
| 118 | 7.71 to 7.74 | 0.66 | 0.03 | 0.882 | Cl 68% |
| 119 | 7.93 to 7.99 | 0.31 | 0.03 | 0.875 | Cl 86% |
| 120 | 8.01 to 8.06 | 0.11 | 0.02 | 0.873 | Cl 92% |
| 121 | 8.24 to 8.30 | 0.33 | 0.02 | 0.866 | Cl 86% |
| 122 | 8.41 to 8.43 | 0.17 | 0.00 | 0.862 | Cl 93% |
| 123 | 8.62 to 8.64 | 0.25 | 0.02 | 0.855 | Cl 90% |
| 124 | 8.66 to 8.68 | 0.12 | 0.01 | 0.854 | Cl 84% |
| 125 | 8.70 to 8.78 | 0.29 | 0.02 | 0.852 | Cl 72% |
| 126 | 8.86 to 8.91 | 0.22 | 0.01 | 0.847 | Cl 76% |
| 127 | 8.95 to 8.97 | 0.41 | 0.01 | 0.845 | Cl 91% |
| 128 | 9.05 to 9.07 | 0.31 | 0.01 | 0.842 | Cl 69% |
| 129 | 9.17 to 9.19 | 0.27 | 0.00 | 0.838 | Cl 95% |
| 130 | 9.25 to 9.27 | 0.20 | 0.00 | 0.836 | Cl 91% |
| 131 | 9.55 to 9.57 | 0.40 | 0.00 | 0.826 | Cl 71% |
| 132 | 9.76 to 9.79 | 0.54 | 0.00 | 0.819 | Cl 64% |
| 133 | 10.07 to 10.10 | 0.33 | 0.00 | 0.809 | Cl 61% |
| 134 | 10.20 to 10.25 | 0.32 | 0.00 | 0.804 | Cl 61% |
| 135 | 10.32 to 10.34 | 0.19 | 0.01 | 0.800 | Cl 98% |
| 136 | 10.36 to 10.38 | 0.12 | 0.00 | 0.799 | Cl 97% |
| 137 | 10.51 to 10.52 | 0.15 | 0.00 | 0.794 | Cl 99% |
| 138 | 11.34 to 11.35 | −0.61 | 0.00 | 0.765 | Cl 53% |
| 139 | 12.23 to 12.24 | 0.14 | 0.00 | 0.734 | Cl 99% |
| 140 | 12.27 to 12.28 | 0.14 | 0.00 | 0.732 | Cl 100% |
| 141 | 13.78 to 13.86 | 0.13 | 0.01 | 0.676 | Al 65% |
| 142 | 13.83 to 13.91 | 0.12 | 0.01 | 0.673 | Al 65% |
| 143 | 14.02 to 14.03 | 0.01 | 0.00 | 0.668 | Cl 100% |
| 144 | 14.31 to 14.39 | 0.10 | 0.00 | 0.656 | Al 66% |
| 145 | 14.43 to 14.55 | 0.13 | 0.02 | 0.651 | Al 66% |
| 146 | 14.55 to 14.60 | 0.06 | 0.02 | 0.648 | Al 65% |
| 147 | 14.86 to 14.93 | 0.16 | 0.00 | 0.636 | Al 63% |
| 148 | 15.30 to 15.36 | 0.19 | 0.01 | 0.620 | Al 63% |
| 149 | 15.61 to 15.69 | −0.04 | 0.01 | 0.608 | P 56% |
| 150 | 16.01 to 16.09 | 0.03 | 0.00 | 0.594 | P 53% |
| 151 | 16.22 to 16.32 | 0.07 | 0.00 | 0.585 | Al 55% |
| 152 | 16.34 to 16.44 | 0.07 | 0.00 | 0.581 | Al 62% |
| 153 | 16.67 to 16.72 | 0.03 | 0.00 | 0.570 | P 56% |
| 154 | 19.25 to 19.32 | 0.39 | 0.00 | 0.478 | B 85% |
| 155 | 19.90 to 19.95 | 0.01 | 0.00 | 0.456 | P 61% |
| 156 | 20.08 to 20.12 | −0.01 | 0.00 | 0.450 | P 61% |
| 157 | 20.23 to 20.29 | −0.01 | 0.00 | 0.445 | B 53% |
| 158 | 20.33 to 20.42 | 0.02 | 0.00 | 0.441 | P 40% |
| 159 | 21.04 to 21.12 | 0.15 | 0.00 | 0.419 | B 86% |
| 160 | 21.29 to 21.45 | 0.17 | 0.00 | 0.410 | B 87% |
| 161 | 21.74 to 21.80 | 0.12 | 0.00 | 0.397 | B 87% |
| 162 | 22.59 to 22.67 | −0.27 | 0.00 | 0.370 | B 87% |

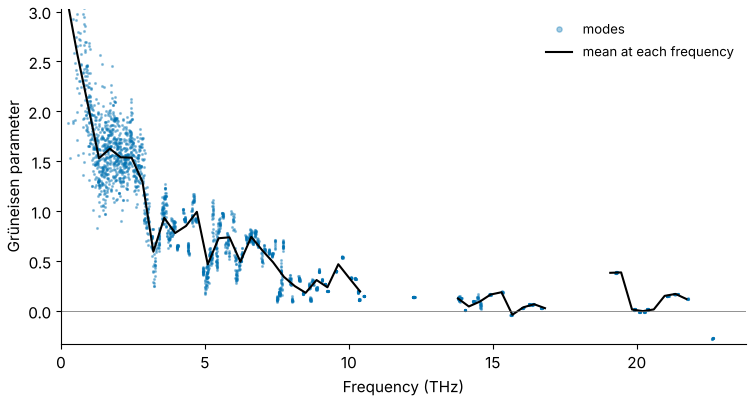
The volume Grüneisen parameters of 2,500 modes of ordering F3-2 picked at random from the mesh, of which 29 lie outside the plot. A positive one softens as the crystal swells. Modes with a negative one hold 1.8% of the heat capacity at 300 K.

#### Expansion to first order

Warming at a fixed cell builds up a thermal pressure, positive in compression, whose slope with temperature is Σ c·γᵢ/V over the modes, where c is a mode's heat capacity. Letting the cell yield turns that into α = S·Σ c·γ/V. At 300 K, Cv = 2.6664 k per atom and V = 23.880 Å³ per atom, so Cv/V = 1.5416 MPa/K.

| Direction | γ, weighted by heat capacity | Thermal pressure's slope (MPa/K) | α (10⁻⁶/K) |
| --- | --- | --- | --- |
| xx | 1.208 | 1.862 | 59.23 |
| yy | 0.921 | 1.420 | 28.91 |
| zz | 0.773 | 1.192 | 26.29 |
| yz | −0.162 | −0.250 | −66.17 |
| xz | −0.119 | −0.183 | −27.87 |
| xy | −0.040 | −0.061 | −23.87 |

The first three add up to a volume coefficient of 114.4×10⁻⁶/K, and the shears are engineering strains. The tensor's principal values are −10.3, 60.4, 64.3×10⁻⁶/K. Zero-point motion alone swells the static cell by 0.87% in volume. The heat capacity at constant pressure adds T·V·α·C·α, which is 0.1068 k per atom at 300 K.

| T (K) | γ = αBV/Cv | α along a (10⁻⁶/K) | along b | along c | α volume | Volume over the static one (%) | Cp (J/(K mol of atoms)) |
| --- | --- | --- | --- | --- | --- | --- | --- |
| 30 | 1.501 | 34.59 | 4.95 | −13.96 | 46.42 | 0.924 | 5.372 |
| 40 | 1.433 | 39.91 | 8.40 | −9.99 | 60.50 | 0.978 | 7.343 |
| 50 | 1.365 | 43.79 | 11.14 | −7.35 | 70.74 | 1.044 | 9.028 |
| 75 | 1.226 | 49.91 | 15.90 | −3.18 | 87.11 | 1.244 | 12.426 |
| 100 | 1.132 | 53.24 | 18.81 | −0.46 | 96.52 | 1.474 | 14.971 |
| 125 | 1.067 | 55.21 | 20.67 | 1.39 | 102.36 | 1.723 | 16.903 |
| 150 | 1.019 | 56.46 | 21.91 | 2.64 | 106.17 | 1.984 | 18.405 |
| 200 | 0.956 | 57.90 | 23.38 | 4.11 | 110.63 | 2.527 | 20.565 |
| 250 | 0.918 | 58.67 | 24.19 | 4.87 | 113.01 | 3.087 | 22.023 |
| 300 | 0.892 | 59.12 | 24.68 | 5.30 | 114.42 | 3.656 | 23.058 |
| 350 | 0.875 | 59.42 | 25.00 | 5.57 | 115.32 | 4.230 | 23.826 |
| 400 | 0.864 | 59.62 | 25.21 | 5.74 | 115.92 | 4.809 | 24.422 |
| 450 | 0.855 | 59.76 | 25.37 | 5.86 | 116.34 | 5.389 | 24.902 |

Under 30 K the mesh is too coarse for the few modes that count. By 500 K the strain from warming has passed 1.7% in the mean or 3% in one direction, and a theory of first order gives no value.

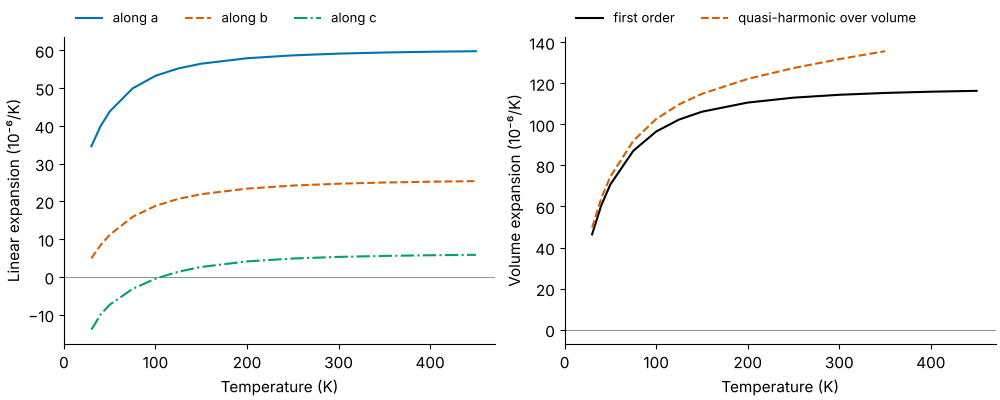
The coefficients of thermal expansion of ordering F3-2, along the conventional cell's axes to first order (left) and of its volume (right). The first-order curves end before the strain from warming passes 1.7% in the mean or 3% in one direction. The quasi-harmonic curve ends where its least free energy leaves the volumes in the fit, or at 1,000 K.

#### The quasi-harmonic approximation over volume

At each of these volumes the cell's shape and the atoms were relaxed in the static potential, and the phonons were calculated again. Energies are in meV per atom, the static one being measured from the static minimum.

| Change (%) | Volume (Å³/atom) | Static energy | Static pressure (GPa) | Lowest mode (THz) | Mean (THz) | Phonons' free energy at 0 K | 300 K | 600 K | 900 K | In the fit |
| --- | --- | --- | --- | --- | --- | --- | --- | --- | --- | --- |
| −3.5 | 23.044 | 1.24 | 0.505 | 0.10 | 6.365 | 39.49 | −20.49 | −156.54 | −331.47 | yes |
| −2.0 | 23.402 | 0.39 | 0.268 | 0.09 | 6.321 | 39.21 | −21.56 | −158.60 | −334.53 | yes |
| −1.0 | 23.641 | 0.09 | 0.127 | 0.08 | 6.293 | 39.04 | −22.27 | −159.98 | −336.60 | yes |
| 0.0 | 23.880 | 0.00 | 0.000 | 0.08 | 6.267 | 38.88 | −22.94 | −161.29 | −338.56 | yes |
| 1.0 | 24.118 | 0.09 | −0.114 | 0.09 | 6.243 | 38.73 | −23.59 | −162.57 | −340.46 | yes |
| 2.0 | 24.357 | 0.33 | −0.216 | 0.09 | 6.220 | 38.59 | −24.19 | −163.74 | −342.20 | yes |
| 3.5 | 24.715 | 0.97 | −0.350 | 0.08 | 6.189 | 38.39 | −25.10 | −165.52 | −344.87 | yes |
| 5.0 | 25.074 | 1.88 | −0.461 | 0.04 | 6.161 | 38.22 | −25.99 | −167.27 | −347.48 | yes |
| 7.0 | 25.551 | 3.44 | −0.576 | 0.06i | 6.127 | 38.01 | −27.19 | −169.64 | −351.02 | no |
| 9.5 | 26.148 | 5.78 | −0.673 | 0.11i | 6.097 | 37.82 | −28.36 | −171.94 | −354.45 | no |

Modes that are imaginary or under 0.1 THz are left out of the sums, and take their entropy with them. So the fit uses the longest run of volumes round the static one in which a real lowest mode keeps a third of its frequency, the share that is left out changes by under 0.05%, the cell relaxed, and the results lie on smooth curves.

The static energy is fitted by a third-order Birch–Murnaghan curve, which gives the calculated pressures within 0.01 GPa, and the phonons' free energy by a parabola, which misses it at 300 K by at most 0.017 meV per atom. Their sum F is least at the equilibrium volume. There B = V·∂²F/∂V², α = (∂s/∂V)/B with s the entropy, and Cp = Cv + T·V·B·α².

| T (K) | Volume (Å³/atom) | B (GPa) | α volume (10⁻⁶/K) | The same to first order | Cp (J/(K mol of atoms)) |
| --- | --- | --- | --- | --- | --- |
| 0 | 24.0861 | 11.7 | 0.0 | 0.0 | 0.000 |
| 50 | 24.1313 | 11.5 | 74.6 | 70.7 | 9.083 |
| 75 | 24.1820 | 11.3 | 92.0 | 87.1 | 12.462 |
| 100 | 24.2414 | 11.1 | 102.6 | 96.5 | 14.987 |
| 125 | 24.3058 | 10.9 | 109.7 | 102.4 | 16.900 |
| 150 | 24.3743 | 10.7 | 114.9 | 106.2 | 18.382 |
| 200 | 24.5195 | 10.2 | 122.2 | 110.6 | 20.507 |
| 250 | 24.6732 | 9.8 | 127.4 | 113.0 | 21.932 |
| 300 | 24.8336 | 9.4 | 131.8 | 114.4 | 22.938 |
| 350 | 25.0000 | 9.0 | 135.6 | 115.3 | 23.680 |

By 400 K the least free energy has left the volumes in the fit, and no value is given.

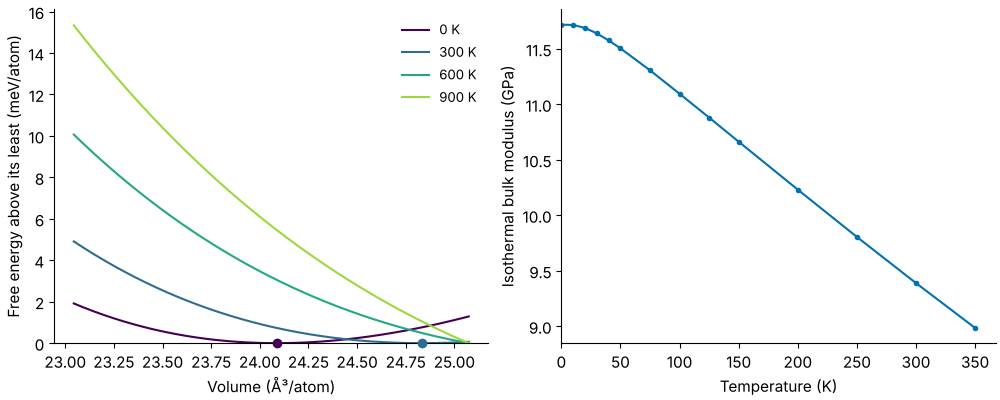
The fitted quasi-harmonic free energy of ordering F3-2 against volume, each curve measured from its own lowest value, with a dot on each minimum that lies inside the range (left). The bulk modulus is the curvature at the minimum (right).

#### Error bars

The first-order calculation was repeated with a supercell of 216 atoms, a mesh of 6×4×4 and strains of ±1.0%. Its lowest mode is 0.10i THz. At 300 K the two runs give the following.

| Run | α along a (10⁻⁶/K) | along b | along c | α volume | γ = αBV/Cv | Static B (GPa) | Cp (J/(K mol of atoms)) | Entropy (J/(K mol of atoms)) |
| --- | --- | --- | --- | --- | --- | --- | --- | --- |
| Main | 59.12 | 24.68 | 5.30 | 114.42 | 0.89 | 12.02 | 23.06 | 35.61 |
| Repeated | 59.92 | 24.35 | 7.28 | 114.25 | 0.89 | 12.07 | 23.03 | 35.60 |

The fit over volume was repeated without an outer volume.

| Fit | B (GPa) | α volume (10⁻⁶/K) |
| --- | --- | --- |
| All volumes | 9.39 | 131.79 |
| Without the smallest | 9.35 | 132.24 |

| Value | Source | Arithmetic | Change |
| --- | --- | --- | --- |
| Volume expansion, first order (10⁻⁶/K) | supercell, mesh and strain | 114.25 − 114.42 | −0.17 |
| Volume expansion, first order (10⁻⁶/K) | the two theories | 131.79 − 114.42 | 17.37 |
| Volume expansion, quasi-harmonic over volume (10⁻⁶/K) | the two theories | 114.42 − 131.79 | −17.37 |
| Volume expansion, quasi-harmonic over volume (10⁻⁶/K) | the fit's range | 132.24 − 131.79 | 0.45 |
| Grüneisen parameter, αBV/Cv | supercell, mesh and strain | 0.89 − 0.89 | 0.00 |
| Grüneisen parameter, αBV/Cv | the two theories | 17.37 × 0.0078, which is BV/Cv in 10⁶ K | 0.14 |
| Cp (J/(K mol of atoms)) | supercell, mesh and strain | 23.03 − 23.06 | −0.03 |
| Cp (J/(K mol of atoms)) | the expansion's bar | 2 × 17.37/135.10 × 0.89, which is Cp − Cv; 135.10 is the sum of the principal expansions without their signs | 0.23 |
| Vibrational entropy (J/(K mol of atoms)) | supercell, mesh and strain | 35.60 − 35.61 | −0.01 |
| Static bulk modulus (GPa) | supercell, mesh and strain | 12.07 − 12.02 | 0.05 |
| Bulk modulus, quasi-harmonic over volume (GPa) | the fit's range | 9.35 − 9.39 | −0.04 |

A value's bar is the root of the sum of the squares of its changes, and at least one in the last place that is printed.

### Ordering F3-1

The ordering (P1, 54 atoms) was taken from DFT and relaxed again in the learned potential, since phonons need a structure at rest in the forces that are used. Its volume went from 23.286 to 23.981 Å³ per atom, a change of 3.0%, and the furthest that an atom moved within the cell was 0.094 Å. The conventional cell is then a = 11.582, b = 11.645 and c = 12.013 Å, with α = 67.0°, β = 65.0° and γ = 66.2°.

The force constants come from moving each of the 54 atoms of the primitive cell by ±0.02 Å along three axes, in a supercell of 324 atoms whose shortest repeat is 19.9 Å. On a mesh of 6×6×6 wave vectors, which avoids Γ, the frequencies reach 23.60 THz and average 6.26 THz. The lowest is 0.09 THz, so none is imaginary.

The mesh's modes are spread as follows, per atom of the crystal. Each mode is divided among the elements by their shares of its kinetic energy.

| Frequency (THz) | All | B | Al | P | Cl | Co | Cu |
| --- | --- | --- | --- | --- | --- | --- | --- |
| 0.00 to 0.79 | 0.0590 | 0.0004 | 0.0017 | 0.0018 | 0.0330 | 0.0028 | 0.0193 |
| 0.79 to 1.57 | 0.3913 | 0.0017 | 0.0078 | 0.0095 | 0.1987 | 0.0125 | 0.1610 |
| 1.57 to 2.36 | 0.4510 | 0.0021 | 0.0097 | 0.0060 | 0.2882 | 0.0184 | 0.1266 |
| 2.36 to 3.15 | 0.2469 | 0.0019 | 0.0043 | 0.0017 | 0.1855 | 0.0157 | 0.0378 |
| 3.15 to 3.93 | 0.2037 | 0.0010 | 0.0088 | 0.0040 | 0.1383 | 0.0104 | 0.0412 |
| 3.93 to 4.72 | 0.1593 | 0.0009 | 0.0081 | 0.0003 | 0.1234 | 0.0022 | 0.0245 |
| 4.72 to 5.51 | 0.1740 | 0.0005 | 0.0088 | 0.0002 | 0.1391 | 0.0052 | 0.0204 |
| 5.51 to 6.29 | 0.1687 | 0.0003 | 0.0032 | 0.0040 | 0.1455 | 0.0011 | 0.0145 |
| 6.29 to 7.08 | 0.1118 | 0.0002 | 0.0028 | 0.0002 | 0.0957 | 0.0006 | 0.0123 |
| 7.08 to 7.87 | 0.1824 | 0.0005 | 0.0010 | 0.0095 | 0.1573 | 0.0016 | 0.0126 |
| 7.87 to 8.65 | 0.1449 | 0.0030 | 0.0002 | 0.0005 | 0.1274 | 0.0063 | 0.0075 |
| 8.65 to 9.44 | 0.1144 | 0.0009 | 0.0001 | 0.0037 | 0.0928 | 0.0123 | 0.0045 |
| 9.44 to 10.23 | 0.0556 | 0.0000 | 0.0001 | 0.0000 | 0.0338 | 0.0203 | 0.0013 |
| 10.23 to 11.01 | 0.0741 | 0.0000 | 0.0003 | 0.0000 | 0.0651 | 0.0017 | 0.0071 |
| 11.01 to 11.80 | 0.0185 | 0.0000 | 0.0000 | 0.0000 | 0.0099 | 0.0000 | 0.0086 |
| 11.80 to 12.59 | 0.0370 | 0.0003 | 0.0000 | 0.0000 | 0.0366 | 0.0000 | 0.0000 |
| 13.37 to 14.16 | 0.0370 | 0.0000 | 0.0120 | 0.0000 | 0.0250 | 0.0000 | 0.0000 |
| 14.16 to 14.95 | 0.0741 | 0.0001 | 0.0481 | 0.0005 | 0.0253 | 0.0000 | 0.0001 |
| 14.95 to 15.73 | 0.0737 | 0.0001 | 0.0370 | 0.0109 | 0.0256 | 0.0000 | 0.0001 |
| 15.73 to 16.52 | 0.0374 | 0.0001 | 0.0123 | 0.0119 | 0.0129 | 0.0000 | 0.0002 |
| 16.52 to 17.31 | 0.0185 | 0.0000 | 0.0003 | 0.0109 | 0.0072 | 0.0000 | 0.0001 |
| 18.88 to 19.67 | 0.0370 | 0.0318 | 0.0001 | 0.0005 | 0.0046 | 0.0001 | 0.0000 |
| 19.67 to 20.45 | 0.0741 | 0.0172 | 0.0001 | 0.0349 | 0.0219 | 0.0000 | 0.0000 |
| 21.24 to 22.03 | 0.0185 | 0.0161 | 0.0000 | 0.0001 | 0.0023 | 0.0000 | 0.0000 |
| 22.03 to 22.81 | 0.0185 | 0.0161 | 0.0000 | 0.0001 | 0.0024 | 0.0000 | 0.0000 |
| 22.81 to 23.60 | 0.0185 | 0.0159 | 0.0000 | 0.0000 | 0.0026 | 0.0000 | 0.0000 |

#### Heat capacity and entropy

With x = hν/kT, a mode adds k·x²eˣ/(eˣ − 1)² to the heat capacity, k[x/(eˣ − 1) − ln(1 − e⁻ˣ)] to the entropy, and hν/2 + kT ln(1 − e⁻ˣ) to the free energy. These are averaged over the mesh, and given per atom. The mean square frequency is 67.68 THz², which corresponds to a Debye temperature of (h/k)·√(5⟨ν²⟩/3) = 510 K.

| T (K) | Free energy (meV) | Energy (meV) | Entropy (k) | Cv (k) | Cv (J/(g K)) |
| --- | --- | --- | --- | --- | --- |
| 0 | 38.85 | 38.85 | 0.0000 | 0.0000 | 0.0000 |
| 30 | 38.54 | 39.50 | 0.3726 | 0.6526 | 0.1375 |
| 40 | 38.12 | 40.17 | 0.5937 | 0.8883 | 0.1872 |
| 50 | 37.51 | 41.02 | 0.8138 | 1.0873 | 0.2291 |
| 75 | 35.19 | 43.81 | 1.3335 | 1.4823 | 0.3124 |
| 100 | 31.80 | 47.33 | 1.8021 | 1.7751 | 0.3741 |
| 125 | 27.46 | 51.41 | 2.2230 | 1.9959 | 0.4206 |
| 150 | 22.26 | 55.90 | 2.6026 | 2.1658 | 0.4564 |
| 200 | 9.58 | 65.78 | 3.2611 | 2.4055 | 0.5069 |
| 250 | −5.70 | 76.51 | 3.8158 | 2.5612 | 0.5397 |
| 300 | −23.19 | 87.78 | 4.2926 | 2.6662 | 0.5619 |
| 350 | −42.60 | 99.44 | 4.7094 | 2.7394 | 0.5773 |
| 400 | −63.70 | 111.36 | 5.0788 | 2.7918 | 0.5883 |
| 450 | −86.31 | 123.48 | 5.4100 | 2.8304 | 0.5965 |
| 500 | −110.28 | 135.74 | 5.7098 | 2.8594 | 0.6026 |
| 600 | −161.81 | 160.56 | 6.2349 | 2.8993 | 0.6110 |
| 700 | −217.52 | 185.66 | 6.6839 | 2.9246 | 0.6163 |
| 800 | −276.84 | 210.94 | 7.0756 | 2.9415 | 0.6199 |
| 900 | −339.34 | 236.34 | 7.4228 | 2.9533 | 0.6224 |
| 1000 | −404.67 | 261.83 | 7.7344 | 2.9619 | 0.6242 |

#### Stiffness

The cell was strained by ±0.6% in each of the six Voigt directions, with shears as engineering strains, and its atoms were relaxed each time. x, y and z are the Cartesian axes in which the conventional cell's unit vectors are a = (1.000, 0.000, 0.000), b = (0.404, 0.915, 0.000), c = (0.422, 0.241, 0.874). Stresses are in GPa, and positive in tension.

| Strain | xx | yy | zz | yz | xz | xy | Energy (meV/atom) | Largest shift (Å) |
| --- | --- | --- | --- | --- | --- | --- | --- | --- |
| +xx | 0.128 | 0.058 | 0.042 | 0.002 | 0.003 | 0.003 | 0.058 | 0.023 |
| −xx | −0.135 | −0.062 | −0.045 | −0.002 | −0.005 | −0.003 | 0.062 | 0.027 |
| +yy | 0.058 | 0.121 | 0.044 | −0.002 | −0.001 | 0.004 | 0.057 | 0.031 |
| −yy | −0.062 | −0.128 | −0.047 | 0.003 | 0.001 | −0.004 | 0.059 | 0.030 |
| +zz | 0.041 | 0.044 | 0.096 | 0.002 | −0.002 | −0.003 | 0.044 | 0.020 |
| −zz | −0.045 | −0.047 | −0.105 | −0.002 | 0.003 | 0.004 | 0.047 | 0.020 |
| +yz | 0.001 | −0.003 | 0.001 | 0.034 | −0.003 | −0.005 | 0.017 | 0.019 |
| −yz | −0.002 | 0.002 | −0.003 | −0.034 | 0.003 | 0.006 | 0.017 | 0.019 |
| +xz | 0.004 | −0.002 | −0.003 | −0.003 | 0.031 | 0.000 | 0.016 | 0.021 |
| −xz | −0.005 | 0.001 | 0.002 | 0.003 | −0.031 | 0.000 | 0.016 | 0.020 |
| +xy | 0.002 | 0.003 | −0.004 | −0.006 | 0.000 | 0.047 | 0.023 | 0.015 |
| −xy | −0.003 | −0.005 | 0.003 | 0.006 | 0.000 | −0.047 | 0.023 | 0.015 |

Each column of the stiffness is the difference between two such stresses over 0.012. So C₁₁ = (0.128 − (−0.135))/0.012 = 21.9 GPa. Making the matrix symmetric and giving it the relaxed structure's symmetry changes no entry by more than 0.1 GPa.

| C (GPa) | xx | yy | zz | yz | xz | xy |
| --- | --- | --- | --- | --- | --- | --- |
| xx | 21.9 | 10.0 | 7.2 | 0.3 | 0.7 | 0.5 |
| yy | 10.0 | 20.8 | 7.6 | −0.4 | −0.2 | 0.7 |
| zz | 7.2 | 7.6 | 16.8 | 0.3 | −0.4 | −0.6 |
| yz | 0.3 | −0.4 | 0.3 | 5.6 | −0.5 | −0.9 |
| xz | 0.7 | −0.2 | −0.4 | −0.5 | 5.1 | 0.0 |
| xy | 0.5 | 0.7 | −0.6 | −0.9 | 0.0 | 7.9 |

Its least eigenvalue is 4.6 GPa, so it resists every strain. Its inverse is the compliance S, and one over the sum of S's upper left nine entries is the static bulk modulus under even pressure, 11.8 GPa.

#### Grüneisen parameters

The force constants were calculated again in each of the twelve strained cells. A mode with eigenvector e and angular frequency ω then has γᵢ = −⟨e|∂D/∂εᵢ|e⟩/(2ω²) = −∂ln ω/∂εᵢ, where D is the dynamical matrix, and its volume parameter is the mean of γ along x, y and z. The optical modes at Γ are these. Modes within 0.005 THz share their mean. No separate long-range electric term is added to the phonons, so the splitting of longitudinal from transverse optical modes is missing at Γ and rough near it.

| Mode | THz | Mostly | γ xx | γ yy | γ zz | γ volume |
| --- | --- | --- | --- | --- | --- | --- |
| 4 | 0.83 | Cl 50% | −4.18 | 2.23 | 0.09 | −0.62 |
| 5 | 0.86 | Cl 64% | 2.32 | 2.78 | 4.62 | 3.24 |
| 6 | 0.96 | Cu 54% | 1.07 | 1.72 | 1.86 | 1.55 |
| 7 | 1.00 | Cu 48% | 1.26 | 1.05 | 1.05 | 1.12 |
| 8 | 1.01 | Cu 48% | −6.94 | 2.26 | −3.86 | −2.85 |
| 9 | 1.07 | Cl 52% | 2.27 | 2.55 | 2.44 | 2.42 |
| 10 | 1.12 | Cl 52% | 0.85 | 1.08 | 2.14 | 1.36 |
| 11 | 1.14 | Cl 57% | 1.81 | 1.78 | 3.01 | 2.20 |
| 12 | 1.17 | Cl 52% | 2.04 | 2.14 | 2.21 | 2.13 |
| 13 | 1.21 | Cu 50% | 0.04 | 0.62 | 0.61 | 0.42 |
| 14 | 1.24 | Cl 59% | 0.77 | 1.75 | 2.37 | 1.63 |
| 15 | 1.27 | Cu 55% | 1.45 | 1.08 | 1.57 | 1.36 |
| 16 | 1.31 | Cl 55% | 2.67 | 2.04 | 1.31 | 2.01 |
| 17 | 1.33 | Cu 45% | 1.88 | 1.17 | 1.31 | 1.45 |
| 18 | 1.36 | Cu 48% | 1.13 | 0.40 | 1.29 | 0.94 |
| 19 | 1.40 | Cl 50% | 1.57 | 1.08 | 1.84 | 1.50 |
| 20 | 1.41 | Cl 49% | 1.67 | 1.83 | 2.17 | 1.89 |
| 21 | 1.44 | Cl 63% | 1.78 | 1.27 | 1.51 | 1.52 |
| 22 | 1.47 | Cl 49% | 1.13 | 0.85 | 1.70 | 1.23 |
| 23 | 1.52 | Cl 57% | 1.73 | 1.95 | 2.36 | 2.01 |
| 24 | 1.53 | Cl 54% | 1.00 | 1.13 | 0.83 | 0.99 |
| 25 | 1.59 | Cl 49% | 2.25 | 0.92 | 1.63 | 1.60 |
| 26 | 1.60 | Cu 52% | 1.72 | 1.59 | 1.74 | 1.68 |
| 27 | 1.64 | Cl 69% | 2.73 | 2.09 | 2.23 | 2.35 |
| 28 | 1.68 | Cl 55% | 1.17 | 1.20 | 2.05 | 1.47 |
| 29 | 1.69 | Cl 63% | 1.88 | 1.65 | 1.87 | 1.80 |
| 30 | 1.75 | Cl 67% | 1.80 | 1.89 | 1.68 | 1.79 |
| 31 | 1.77 | Cl 73% | 1.46 | 1.85 | 1.79 | 1.70 |
| 32 | 1.78 | Cl 47% | 1.16 | 1.45 | 1.18 | 1.26 |
| 33 | 1.82 | Cl 60% | 1.46 | 1.88 | 1.40 | 1.58 |
| 34 | 1.87 | Cl 52% | 0.81 | 1.63 | 0.93 | 1.12 |
| 35 | 1.87 | Cl 71% | 0.81 | 1.63 | 0.93 | 1.12 |
| 36 | 1.92 | Cl 72% | 1.60 | 2.20 | 1.09 | 1.63 |
| 37 | 1.96 | Cl 62% | 1.69 | 1.78 | 1.60 | 1.69 |
| 38 | 1.97 | Cl 66% | 1.79 | 1.17 | 1.15 | 1.37 |
| 39 | 1.99 | Cl 67% | 1.78 | 1.62 | 1.56 | 1.65 |
| 40 | 2.03 | Cl 67% | 2.28 | 1.80 | 1.50 | 1.86 |
| 41 | 2.09 | Cl 67% | 1.87 | 1.72 | 1.21 | 1.60 |
| 42 | 2.12 | Cl 67% | 1.48 | 1.85 | 1.32 | 1.55 |
| 43 | 2.12 | Cl 52% | 1.02 | 0.80 | 1.25 | 1.02 |
| 44 | 2.14 | Cl 68% | 1.25 | 1.61 | 1.33 | 1.40 |
| 45 | 2.16 | Cl 72% | 1.30 | 1.50 | 1.88 | 1.56 |
| 46 | 2.25 | Cl 60% | 0.75 | 0.90 | 1.06 | 0.90 |
| 47 | 2.30 | Cl 73% | 1.85 | 1.68 | 1.79 | 1.77 |
| 48 | 2.35 | Cl 63% | 1.21 | 1.25 | 1.31 | 1.26 |
| 49 | 2.36 | Cl 75% | 1.39 | 1.35 | 0.95 | 1.23 |
| 50 | 2.40 | Cl 73% | 1.92 | 2.10 | 1.24 | 1.76 |
| 51 | 2.47 | Cl 78% | 2.17 | 1.00 | 1.17 | 1.45 |
| 52 | 2.52 | Cl 81% | 1.09 | 2.18 | 1.63 | 1.63 |
| 53 | 2.58 | Cl 78% | 1.73 | 1.32 | 1.07 | 1.37 |
| 54 | 2.61 | Cl 77% | 1.80 | 1.81 | 1.67 | 1.76 |
| 55 | 2.71 | Cl 77% | 1.93 | 1.97 | 1.34 | 1.75 |
| 56 | 2.76 | Cl 77% | 1.28 | 1.33 | 1.03 | 1.21 |
| 57 | 2.80 | Cl 73% | 1.46 | 1.41 | 1.10 | 1.32 |
| 58 | 2.85 | Cl 70% | 1.38 | 1.10 | 1.06 | 1.18 |
| 59 | 2.89 | Cl 72% | 0.94 | 0.99 | 0.97 | 0.97 |
| 60 | 2.95 | Cl 74% | 0.81 | 0.82 | 0.63 | 0.75 |
| 61 | 3.02 | Cl 76% | 1.43 | 1.30 | 1.15 | 1.29 |
| 62 | 3.08 | Cl 77% | 1.39 | 1.35 | 1.02 | 1.25 |
| 63 | 3.17 | Cl 71% | 0.95 | 0.84 | 0.48 | 0.75 |
| 64 | 3.32 | Cl 72% | 0.45 | 0.73 | 0.94 | 0.71 |
| 65 | 3.38 | Cl 76% | 1.07 | 1.04 | 0.88 | 1.00 |
| 66 | 3.45 | Cl 73% | 1.02 | 1.11 | 0.98 | 1.04 |
| 67 | 3.48 | Cl 74% | 1.05 | 1.10 | 1.34 | 1.17 |
| 68 | 3.52 | Cl 61% | 1.19 | 1.06 | 0.99 | 1.08 |
| 69 | 3.55 | Cl 56% | 1.09 | 0.76 | 0.94 | 0.93 |
| 70 | 3.63 | Cl 47% | 0.91 | 0.59 | 0.69 | 0.73 |
| 71 | 3.68 | Cl 73% | 1.28 | 1.46 | 1.08 | 1.27 |
| 72 | 3.70 | Cl 70% | 1.67 | 1.60 | 1.05 | 1.44 |
| 73 | 3.85 | Cl 71% | 1.15 | 1.19 | 0.68 | 1.01 |
| 74 | 4.00 | Cl 81% | 1.06 | 0.97 | 0.53 | 0.85 |
| 75 | 4.04 | Cl 81% | 1.72 | 1.13 | 0.94 | 1.26 |
| 76 | 4.19 | Cl 86% | 0.82 | 0.77 | 0.53 | 0.71 |
| 77 | 4.24 | Cl 83% | 1.20 | 1.38 | 0.88 | 1.15 |
| 78 | 4.33 | Cl 83% | 0.80 | 0.71 | 0.71 | 0.74 |
| 79 | 4.56 | Cl 77% | 1.34 | 1.37 | 1.07 | 1.26 |
| 80 | 4.59 | Cl 66% | 1.59 | 1.76 | 0.66 | 1.34 |
| 81 | 4.61 | Cl 77% | 1.10 | 1.38 | 1.17 | 1.22 |
| 82 | 4.73 | Cl 61% | 1.05 | 1.04 | 0.30 | 0.80 |
| 83 | 4.95 | Cl 79% | −0.07 | 0.20 | 0.16 | 0.10 |
| 84 | 4.99 | Cl 73% | 0.62 | 0.84 | 0.47 | 0.64 |
| 85 | 5.02 | Cl 80% | 0.31 | 0.01 | 0.29 | 0.20 |
| 86 | 5.13 | Cl 72% | 0.80 | 0.76 | 0.35 | 0.64 |
| 87 | 5.20 | Cl 66% | 0.32 | 0.35 | 0.43 | 0.36 |
| 88 | 5.37 | Cl 95% | 0.49 | 0.40 | 0.37 | 0.42 |
| 89 | 5.41 | Cl 95% | 0.43 | 0.50 | 0.33 | 0.42 |
| 90 | 5.42 | Cl 81% | 0.72 | 0.68 | 0.64 | 0.68 |
| 91 | 5.47 | Cl 80% | 0.72 | 0.63 | 0.65 | 0.66 |
| 92 | 5.55 | Cl 88% | 0.96 | 0.70 | 0.51 | 0.72 |
| 93 | 5.61 | Cl 85% | 0.89 | 1.01 | 0.64 | 0.84 |
| 94 | 5.69 | Cl 85% | 1.17 | 1.10 | 0.75 | 1.01 |
| 95 | 5.85 | Cl 86% | 0.34 | 0.44 | 0.30 | 0.36 |
| 96 | 6.05 | Cl 84% | 0.27 | 0.25 | 0.53 | 0.35 |
| 97 | 6.12 | Cl 89% | 0.69 | 0.87 | 0.54 | 0.70 |
| 98 | 6.14 | Cl 87% | 0.59 | 0.53 | 0.45 | 0.53 |
| 99 | 6.20 | Cl 87% | 0.88 | 0.77 | 0.48 | 0.71 |
| 100 | 6.26 | Cl 88% | 0.78 | 0.49 | 0.45 | 0.57 |
| 101 | 6.28 | Cl 90% | 0.63 | 0.61 | 0.37 | 0.53 |
| 102 | 6.39 | Cl 87% | 0.78 | 0.87 | 0.65 | 0.77 |
| 103 | 6.48 | Cl 85% | 0.96 | 0.74 | 0.64 | 0.78 |
| 104 | 6.60 | Cl 88% | 0.87 | 0.73 | 0.61 | 0.74 |
| 105 | 6.96 | Cl 84% | 0.36 | 0.71 | 0.47 | 0.51 |
| 106 | 7.04 | Cl 84% | 0.51 | 0.63 | 0.51 | 0.55 |
| 107 | 7.07 | Cl 82% | 0.44 | 0.51 | 0.46 | 0.47 |
| 108 | 7.15 | Cl 87% | 0.13 | 0.31 | 0.14 | 0.20 |
| 109 | 7.16 | Cl 90% | 0.13 | 0.31 | 0.14 | 0.20 |
| 110 | 7.21 | Cl 80% | 0.73 | 0.59 | 0.52 | 0.61 |
| 111 | 7.44 | Cl 92% | 0.28 | 0.44 | 0.28 | 0.33 |
| 112 | 7.56 | Cl 85% | −0.07 | 0.17 | −0.02 | 0.03 |
| 113 | 7.57 | Cl 84% | −0.07 | 0.17 | −0.02 | 0.03 |
| 114 | 7.61 | Cl 83% | 0.09 | 0.08 | 0.05 | 0.08 |
| 115 | 7.62 | Cl 84% | 0.13 | 0.13 | 0.00 | 0.09 |
| 116 | 7.72 | Cl 93% | 0.59 | 0.72 | 0.34 | 0.55 |
| 117 | 7.94 | Cl 84% | −0.11 | 0.12 | 0.05 | 0.02 |
| 118 | 7.95 | Cl 85% | 0.29 | 0.11 | 0.22 | 0.20 |
| 119 | 8.02 | Cl 80% | 0.01 | 0.53 | 0.35 | 0.30 |
| 120 | 8.08 | Cl 94% | 0.06 | 0.13 | 0.14 | 0.11 |
| 121 | 8.32 | Cl 86% | 0.48 | 0.11 | 0.28 | 0.29 |
| 122 | 8.34 | Cl 91% | 0.21 | 0.13 | 0.19 | 0.18 |
| 123 | 8.35 | Cl 91% | 0.21 | 0.13 | 0.19 | 0.18 |
| 124 | 8.65 | Cl 93% | 0.30 | 0.34 | 0.08 | 0.24 |
| 125 | 8.75 | Cl 73% | 0.56 | 0.23 | 0.24 | 0.34 |
| 126 | 8.81 | Cl 82% | −0.06 | 0.03 | −0.08 | −0.04 |
| 127 | 8.97 | Cl 73% | 0.27 | 0.27 | 0.10 | 0.21 |
| 128 | 9.20 | Cl 85% | 0.10 | 0.23 | 0.29 | 0.21 |
| 129 | 9.23 | Cl 81% | 0.18 | 0.30 | 0.29 | 0.26 |
| 130 | 9.24 | Cl 89% | 0.37 | 0.45 | 0.17 | 0.33 |
| 131 | 9.77 | Cl 63% | 0.33 | 0.39 | 0.46 | 0.39 |
| 132 | 10.01 | Cl 59% | 0.29 | 0.29 | −0.11 | 0.16 |
| 133 | 10.17 | Cl 61% | 0.51 | 0.27 | 0.22 | 0.34 |
| 134 | 10.37 | Cl 96% | 0.12 | 0.09 | 0.07 | 0.10 |
| 135 | 10.46 | Cl 91% | 0.02 | 0.09 | 0.01 | 0.04 |
| 136 | 10.48 | Cl 99% | 0.20 | 0.20 | 0.12 | 0.17 |
| 137 | 10.54 | Cl 65% | −0.30 | −0.11 | −0.22 | −0.21 |
| 138 | 11.60 | Cl 53% | −0.82 | −0.30 | −0.47 | −0.53 |
| 139 | 12.10 | Cl 99% | 0.13 | 0.14 | 0.06 | 0.11 |
| 140 | 12.22 | Cl 99% | 0.10 | 0.19 | 0.12 | 0.14 |
| 141 | 13.74 | Al 65% | 0.18 | −0.12 | 0.11 | 0.06 |
| 142 | 14.04 | Cl 100% | −0.01 | 0.03 | −0.01 | 0.00 |
| 143 | 14.25 | Al 66% | −0.07 | 0.20 | −0.03 | 0.03 |
| 144 | 14.44 | Al 64% | 0.12 | 0.18 | 0.03 | 0.11 |
| 145 | 14.56 | Al 65% | 0.11 | 0.14 | 0.06 | 0.10 |
| 146 | 14.66 | Al 65% | −0.08 | 0.06 | 0.00 | −0.01 |
| 147 | 15.04 | Al 65% | 0.33 | 0.33 | 0.10 | 0.25 |
| 148 | 15.26 | Al 66% | 0.19 | 0.11 | 0.14 | 0.15 |
| 149 | 15.30 | Al 65% | 0.23 | −0.02 | 0.31 | 0.17 |
| 150 | 15.65 | P 57% | −0.03 | −0.03 | 0.02 | −0.01 |
| 151 | 16.06 | P 61% | 0.05 | 0.00 | 0.08 | 0.04 |
| 152 | 16.31 | Al 63% | 0.14 | 0.08 | 0.07 | 0.09 |
| 153 | 16.70 | P 59% | −0.02 | 0.09 | 0.01 | 0.03 |
| 154 | 19.31 | B 88% | 0.03 | 0.19 | 0.18 | 0.13 |
| 155 | 19.39 | B 85% | 0.32 | 0.46 | 0.30 | 0.36 |
| 156 | 19.83 | B 73% | 0.17 | 0.07 | −0.09 | 0.05 |
| 157 | 20.00 | P 57% | 0.01 | 0.03 | −0.01 | 0.01 |
| 158 | 20.12 | P 63% | 0.04 | −0.05 | 0.00 | −0.01 |
| 159 | 20.27 | P 58% | 0.05 | 0.07 | −0.02 | 0.03 |
| 160 | 21.44 | B 87% | −0.03 | 0.04 | −0.02 | 0.00 |
| 161 | 22.16 | B 87% | −0.06 | −0.15 | −0.12 | −0.11 |
| 162 | 23.53 | B 86% | −0.08 | 0.04 | 0.02 | −0.01 |

Over the whole mesh, with the branches numbered by frequency at each wave vector:

| Branch | Range (THz) | Mean γ | Its standard deviation | Heat capacity at 300 K (k) | Mostly |
| --- | --- | --- | --- | --- | --- |
| 1 | 0.09 to 0.67 | 0.95 | 1.51 | 0.990 | Cl 57% |
| 2 | 0.15 to 0.74 | 1.91 | 0.94 | 0.999 | Cl 56% |
| 3 | 0.26 to 0.81 | 1.58 | 1.11 | 0.999 | Cl 55% |
| 4 | 0.68 to 0.88 | 1.54 | 0.90 | 0.999 | Cl 55% |
| 5 | 0.75 to 0.91 | 1.78 | 0.92 | 0.998 | Cl 57% |
| 6 | 0.83 to 0.96 | 1.50 | 0.90 | 0.998 | Cl 53% |
| 7 | 0.87 to 1.00 | 1.50 | 0.82 | 0.998 | Cl 53% |
| 8 | 0.93 to 1.05 | 1.35 | 0.83 | 0.998 | Cl 53% |
| 9 | 0.99 to 1.09 | 1.31 | 0.70 | 0.998 | Cl 53% |
| 10 | 1.03 to 1.12 | 1.22 | 0.60 | 0.998 | Cl 51% |
| 11 | 1.08 to 1.16 | 1.37 | 0.57 | 0.997 | Cl 51% |
| 12 | 1.11 to 1.18 | 1.42 | 0.47 | 0.997 | Cl 52% |
| 13 | 1.15 to 1.22 | 1.50 | 0.34 | 0.997 | Cl 50% |
| 14 | 1.19 to 1.26 | 1.60 | 0.37 | 0.997 | Cl 51% |
| 15 | 1.21 to 1.29 | 1.57 | 0.30 | 0.997 | Cl 50% |
| 16 | 1.26 to 1.32 | 1.42 | 0.32 | 0.996 | Cl 49% |
| 17 | 1.30 to 1.38 | 1.35 | 0.30 | 0.996 | Cl 47% |
| 18 | 1.32 to 1.40 | 1.42 | 0.34 | 0.996 | Cl 47% |
| 19 | 1.34 to 1.43 | 1.40 | 0.34 | 0.996 | Cl 47% |
| 20 | 1.37 to 1.46 | 1.52 | 0.31 | 0.996 | Cl 49% |
| 21 | 1.42 to 1.50 | 1.37 | 0.30 | 0.995 | Cl 48% |
| 22 | 1.46 to 1.53 | 1.41 | 0.31 | 0.995 | Cl 52% |
| 23 | 1.49 to 1.55 | 1.41 | 0.23 | 0.995 | Cl 51% |
| 24 | 1.52 to 1.57 | 1.35 | 0.27 | 0.995 | Cl 51% |
| 25 | 1.54 to 1.60 | 1.44 | 0.22 | 0.995 | Cl 51% |
| 26 | 1.58 to 1.63 | 1.56 | 0.23 | 0.995 | Cl 53% |
| 27 | 1.60 to 1.66 | 1.65 | 0.23 | 0.994 | Cl 58% |
| 28 | 1.63 to 1.69 | 1.64 | 0.24 | 0.994 | Cl 60% |
| 29 | 1.68 to 1.73 | 1.56 | 0.26 | 0.994 | Cl 60% |
| 30 | 1.70 to 1.77 | 1.71 | 0.26 | 0.994 | Cl 62% |
| 31 | 1.72 to 1.78 | 1.75 | 0.28 | 0.993 | Cl 64% |
| 32 | 1.76 to 1.82 | 1.69 | 0.25 | 0.993 | Cl 65% |
| 33 | 1.79 to 1.86 | 1.65 | 0.22 | 0.993 | Cl 64% |
| 34 | 1.82 to 1.88 | 1.62 | 0.29 | 0.993 | Cl 64% |
| 35 | 1.85 to 1.92 | 1.54 | 0.30 | 0.992 | Cl 64% |
| 36 | 1.88 to 1.94 | 1.51 | 0.31 | 0.992 | Cl 65% |
| 37 | 1.92 to 1.97 | 1.53 | 0.27 | 0.992 | Cl 64% |
| 38 | 1.95 to 1.99 | 1.61 | 0.18 | 0.992 | Cl 65% |
| 39 | 1.98 to 2.03 | 1.61 | 0.18 | 0.991 | Cl 66% |
| 40 | 2.01 to 2.08 | 1.55 | 0.18 | 0.991 | Cl 65% |
| 41 | 2.04 to 2.09 | 1.57 | 0.19 | 0.991 | Cl 69% |
| 42 | 2.07 to 2.12 | 1.52 | 0.22 | 0.991 | Cl 68% |
| 43 | 2.11 to 2.17 | 1.41 | 0.24 | 0.990 | Cl 66% |
| 44 | 2.14 to 2.20 | 1.35 | 0.20 | 0.990 | Cl 65% |
| 45 | 2.17 to 2.23 | 1.36 | 0.13 | 0.990 | Cl 66% |
| 46 | 2.22 to 2.27 | 1.34 | 0.15 | 0.989 | Cl 67% |
| 47 | 2.25 to 2.31 | 1.46 | 0.19 | 0.989 | Cl 70% |
| 48 | 2.28 to 2.35 | 1.37 | 0.18 | 0.989 | Cl 66% |
| 49 | 2.30 to 2.39 | 1.49 | 0.16 | 0.988 | Cl 71% |
| 50 | 2.39 to 2.44 | 1.49 | 0.15 | 0.988 | Cl 73% |
| 51 | 2.44 to 2.50 | 1.60 | 0.15 | 0.987 | Cl 77% |
| 52 | 2.50 to 2.55 | 1.58 | 0.19 | 0.987 | Cl 78% |
| 53 | 2.53 to 2.60 | 1.39 | 0.20 | 0.986 | Cl 77% |
| 54 | 2.59 to 2.65 | 1.35 | 0.24 | 0.986 | Cl 74% |
| 55 | 2.65 to 2.71 | 1.46 | 0.13 | 0.985 | Cl 75% |
| 56 | 2.71 to 2.77 | 1.48 | 0.13 | 0.984 | Cl 81% |
| 57 | 2.78 to 2.85 | 1.22 | 0.17 | 0.983 | Cl 77% |
| 58 | 2.82 to 2.88 | 1.07 | 0.19 | 0.983 | Cl 72% |
| 59 | 2.88 to 2.94 | 1.02 | 0.14 | 0.982 | Cl 72% |
| 60 | 2.92 to 2.98 | 0.91 | 0.22 | 0.982 | Cl 72% |
| 61 | 2.98 to 3.04 | 1.05 | 0.20 | 0.981 | Cl 77% |
| 62 | 3.03 to 3.08 | 1.27 | 0.08 | 0.980 | Cl 74% |
| 63 | 3.18 to 3.24 | 0.58 | 0.09 | 0.978 | Cl 69% |
| 64 | 3.25 to 3.35 | 0.88 | 0.10 | 0.977 | Cl 79% |
| 65 | 3.33 to 3.40 | 0.81 | 0.10 | 0.976 | Cl 71% |
| 66 | 3.41 to 3.45 | 1.18 | 0.07 | 0.975 | Cl 75% |
| 67 | 3.46 to 3.52 | 1.16 | 0.10 | 0.974 | Cl 72% |
| 68 | 3.52 to 3.56 | 1.04 | 0.12 | 0.974 | Cl 56% |
| 69 | 3.55 to 3.59 | 1.06 | 0.07 | 0.973 | Cl 63% |
| 70 | 3.62 to 3.65 | 0.85 | 0.10 | 0.972 | Cl 51% |
| 71 | 3.65 to 3.69 | 1.25 | 0.12 | 0.972 | Cl 67% |
| 72 | 3.68 to 3.73 | 1.22 | 0.07 | 0.971 | Cl 74% |
| 73 | 3.83 to 3.89 | 1.05 | 0.06 | 0.969 | Cl 72% |
| 74 | 3.97 to 4.02 | 0.77 | 0.04 | 0.967 | Cl 80% |
| 75 | 4.03 to 4.06 | 1.28 | 0.03 | 0.966 | Cl 79% |
| 76 | 4.18 to 4.21 | 0.69 | 0.04 | 0.963 | Cl 86% |
| 77 | 4.23 to 4.27 | 1.13 | 0.07 | 0.962 | Cl 82% |
| 78 | 4.29 to 4.34 | 0.92 | 0.13 | 0.961 | Cl 82% |
| 79 | 4.54 to 4.57 | 1.27 | 0.14 | 0.957 | Cl 74% |
| 80 | 4.57 to 4.62 | 1.31 | 0.19 | 0.956 | Cl 73% |
| 81 | 4.61 to 4.68 | 1.16 | 0.10 | 0.955 | Cl 75% |
| 82 | 4.70 to 4.73 | 0.75 | 0.03 | 0.954 | Cl 59% |
| 83 | 4.93 to 4.97 | 0.17 | 0.05 | 0.949 | Cl 79% |
| 84 | 4.98 to 5.00 | 0.60 | 0.04 | 0.949 | Cl 74% |
| 85 | 5.01 to 5.08 | 0.19 | 0.02 | 0.947 | Cl 80% |
| 86 | 5.12 to 5.16 | 0.65 | 0.04 | 0.946 | Cl 73% |
| 87 | 5.21 to 5.24 | 0.43 | 0.04 | 0.944 | Cl 65% |
| 88 | 5.36 to 5.38 | 0.43 | 0.03 | 0.941 | Cl 95% |
| 89 | 5.37 to 5.41 | 0.58 | 0.07 | 0.940 | Cl 86% |
| 90 | 5.41 to 5.43 | 0.48 | 0.08 | 0.940 | Cl 93% |
| 91 | 5.47 to 5.50 | 0.66 | 0.06 | 0.938 | Cl 83% |
| 92 | 5.51 to 5.58 | 0.77 | 0.04 | 0.937 | Cl 83% |
| 93 | 5.61 to 5.63 | 0.77 | 0.05 | 0.935 | Cl 85% |
| 94 | 5.70 to 5.74 | 1.06 | 0.02 | 0.933 | Cl 85% |
| 95 | 5.85 to 5.86 | 0.36 | 0.02 | 0.930 | Cl 86% |
| 96 | 6.03 to 6.07 | 0.38 | 0.03 | 0.925 | Cl 84% |
| 97 | 6.08 to 6.14 | 0.68 | 0.04 | 0.924 | Cl 88% |
| 98 | 6.13 to 6.16 | 0.51 | 0.03 | 0.923 | Cl 87% |
| 99 | 6.18 to 6.23 | 0.63 | 0.04 | 0.922 | Cl 88% |
| 100 | 6.24 to 6.27 | 0.62 | 0.05 | 0.921 | Cl 90% |
| 101 | 6.28 to 6.36 | 0.60 | 0.03 | 0.919 | Cl 87% |
| 102 | 6.36 to 6.40 | 0.72 | 0.03 | 0.918 | Cl 87% |
| 103 | 6.46 to 6.49 | 0.81 | 0.02 | 0.915 | Cl 85% |
| 104 | 6.58 to 6.63 | 0.75 | 0.01 | 0.912 | Cl 88% |
| 105 | 6.96 to 6.99 | 0.52 | 0.01 | 0.903 | Cl 87% |
| 106 | 7.02 to 7.05 | 0.50 | 0.03 | 0.901 | Cl 80% |
| 107 | 7.07 to 7.14 | 0.45 | 0.06 | 0.899 | Cl 84% |
| 108 | 7.12 to 7.16 | 0.38 | 0.06 | 0.898 | Cl 85% |
| 109 | 7.15 to 7.19 | 0.13 | 0.12 | 0.897 | Cl 90% |
| 110 | 7.19 to 7.24 | 0.54 | 0.05 | 0.896 | Cl 82% |
| 111 | 7.42 to 7.45 | 0.32 | 0.01 | 0.890 | Cl 91% |
| 112 | 7.54 to 7.57 | 0.07 | 0.03 | 0.887 | Cl 86% |
| 113 | 7.56 to 7.59 | 0.05 | 0.02 | 0.886 | Cl 84% |
| 114 | 7.60 to 7.62 | 0.08 | 0.00 | 0.885 | Cl 84% |
| 115 | 7.61 to 7.65 | 0.06 | 0.01 | 0.885 | Cl 83% |
| 116 | 7.71 to 7.73 | 0.51 | 0.04 | 0.882 | Cl 92% |
| 117 | 7.90 to 7.96 | 0.16 | 0.08 | 0.876 | Cl 83% |
| 118 | 7.95 to 7.98 | 0.04 | 0.11 | 0.875 | Cl 86% |
| 119 | 8.02 to 8.06 | 0.32 | 0.03 | 0.873 | Cl 81% |
| 120 | 8.07 to 8.08 | 0.12 | 0.01 | 0.872 | Cl 93% |
| 121 | 8.28 to 8.31 | 0.28 | 0.01 | 0.865 | Cl 87% |
| 122 | 8.33 to 8.35 | 0.10 | 0.02 | 0.864 | Cl 94% |
| 123 | 8.35 to 8.36 | 0.24 | 0.01 | 0.864 | Cl 88% |
| 124 | 8.64 to 8.66 | 0.24 | 0.00 | 0.855 | Cl 92% |
| 125 | 8.75 to 8.81 | 0.28 | 0.05 | 0.851 | Cl 76% |
| 126 | 8.81 to 8.85 | 0.02 | 0.04 | 0.849 | Cl 81% |
| 127 | 8.95 to 8.98 | 0.21 | 0.01 | 0.845 | Cl 73% |
| 128 | 9.20 to 9.22 | 0.21 | 0.01 | 0.837 | Cl 83% |
| 129 | 9.22 to 9.24 | 0.25 | 0.04 | 0.837 | Cl 81% |
| 130 | 9.23 to 9.25 | 0.33 | 0.03 | 0.836 | Cl 90% |
| 131 | 9.76 to 9.78 | 0.38 | 0.00 | 0.819 | Cl 63% |
| 132 | 10.01 to 10.04 | 0.17 | 0.01 | 0.811 | Cl 59% |
| 133 | 10.17 to 10.21 | 0.32 | 0.01 | 0.805 | Cl 61% |
| 134 | 10.36 to 10.38 | 0.10 | 0.00 | 0.799 | Cl 97% |
| 135 | 10.45 to 10.46 | 0.06 | 0.02 | 0.796 | Cl 93% |
| 136 | 10.47 to 10.50 | 0.16 | 0.01 | 0.795 | Cl 98% |
| 137 | 10.54 to 10.55 | −0.22 | 0.02 | 0.793 | Cl 64% |
| 138 | 11.60 to 11.62 | −0.53 | 0.00 | 0.756 | Cl 53% |
| 139 | 12.10 to 12.11 | 0.11 | 0.00 | 0.738 | Cl 99% |
| 140 | 12.21 to 12.22 | 0.13 | 0.00 | 0.734 | Cl 99% |
| 141 | 13.75 to 13.83 | 0.06 | 0.00 | 0.677 | Al 65% |
| 142 | 14.04 to 14.04 | 0.00 | 0.00 | 0.668 | Cl 100% |
| 143 | 14.23 to 14.28 | 0.04 | 0.01 | 0.660 | Al 66% |
| 144 | 14.44 to 14.50 | 0.08 | 0.02 | 0.652 | Al 64% |
| 145 | 14.57 to 14.68 | 0.13 | 0.03 | 0.646 | Al 65% |
| 146 | 14.66 to 14.76 | 0.01 | 0.02 | 0.643 | Al 65% |
| 147 | 14.98 to 15.12 | 0.25 | 0.01 | 0.631 | Al 65% |
| 148 | 15.24 to 15.30 | 0.14 | 0.00 | 0.622 | Al 65% |
| 149 | 15.30 to 15.41 | 0.17 | 0.00 | 0.619 | Al 64% |
| 150 | 15.66 to 15.74 | 0.00 | 0.00 | 0.606 | P 55% |
| 151 | 16.06 to 16.14 | 0.05 | 0.00 | 0.592 | P 57% |
| 152 | 16.30 to 16.38 | 0.09 | 0.00 | 0.583 | Al 60% |
| 153 | 16.69 to 16.74 | 0.03 | 0.00 | 0.569 | P 59% |
| 154 | 19.31 to 19.40 | 0.18 | 0.04 | 0.476 | B 88% |
| 155 | 19.39 to 19.49 | 0.31 | 0.04 | 0.473 | B 84% |
| 156 | 19.83 to 19.91 | 0.05 | 0.00 | 0.458 | B 73% |
| 157 | 19.99 to 20.06 | 0.01 | 0.01 | 0.453 | P 58% |
| 158 | 20.12 to 20.17 | −0.01 | 0.01 | 0.449 | P 62% |
| 159 | 20.27 to 20.33 | 0.03 | 0.01 | 0.444 | P 58% |
| 160 | 21.44 to 21.55 | 0.00 | 0.00 | 0.405 | B 87% |
| 161 | 22.16 to 22.23 | −0.10 | 0.00 | 0.384 | B 87% |
| 162 | 23.53 to 23.60 | −0.01 | 0.00 | 0.344 | B 86% |

#### Expansion to first order

Warming at a fixed cell builds up a thermal pressure, positive in compression, whose slope with temperature is Σ c·γᵢ/V over the modes, where c is a mode's heat capacity. Letting the cell yield turns that into α = S·Σ c·γ/V. At 300 K, Cv = 2.6662 k per atom and V = 23.981 Å³ per atom, so Cv/V = 1.5350 MPa/K.

| Direction | γ, weighted by heat capacity | Thermal pressure's slope (MPa/K) | α (10⁻⁶/K) |
| --- | --- | --- | --- |
| xx | 0.849 | 1.304 | 22.71 |
| yy | 0.966 | 1.484 | 42.35 |
| zz | 0.856 | 1.314 | 50.23 |
| yz | −0.021 | −0.033 | −4.14 |
| xz | 0.089 | 0.137 | 29.29 |
| xy | 0.010 | 0.015 | 0.31 |

The first three add up to a volume coefficient of 115.3×10⁻⁶/K, and the shears are engineering strains. The tensor's principal values are 16.3, 42.2, 56.8×10⁻⁶/K. Zero-point motion alone swells the static cell by 0.84% in volume. The heat capacity at constant pressure adds T·V·α·C·α, which is 0.0847 k per atom at 300 K.

| T (K) | γ = αBV/Cv | α along a (10⁻⁶/K) | along b | along c | α volume | Volume over the static one (%) | Cp (J/(K mol of atoms)) |
| --- | --- | --- | --- | --- | --- | --- | --- |
| 30 | 1.475 | 3.51 | 15.40 | 27.58 | 46.96 | 0.893 | 5.439 |
| 40 | 1.418 | 7.12 | 20.05 | 33.93 | 61.49 | 0.948 | 7.414 |
| 50 | 1.361 | 10.05 | 23.57 | 38.35 | 72.20 | 1.015 | 9.088 |
| 75 | 1.232 | 14.98 | 29.38 | 45.04 | 89.13 | 1.219 | 12.431 |
| 100 | 1.137 | 17.76 | 32.76 | 48.67 | 98.49 | 1.454 | 14.932 |
| 125 | 1.069 | 19.43 | 34.87 | 50.81 | 104.10 | 1.708 | 16.835 |
| 150 | 1.019 | 20.49 | 36.25 | 52.15 | 107.69 | 1.973 | 18.315 |
| 200 | 0.953 | 21.71 | 37.87 | 53.65 | 111.82 | 2.523 | 20.443 |
| 250 | 0.912 | 22.34 | 38.74 | 54.40 | 114.01 | 3.088 | 21.869 |
| 300 | 0.886 | 22.72 | 39.26 | 54.83 | 115.29 | 3.662 | 22.873 |
| 350 | 0.869 | 22.95 | 39.59 | 55.09 | 116.11 | 4.240 | 23.610 |
| 400 | 0.856 | 23.11 | 39.82 | 55.26 | 116.65 | 4.822 | 24.174 |
| 450 | 0.847 | 23.23 | 39.98 | 55.38 | 117.04 | 5.407 | 24.622 |

Under 30 K the mesh is too coarse for the few modes that count. By 500 K the strain from warming has passed 1.7% in the mean or 3% in one direction, and a theory of first order gives no value.

#### The quasi-harmonic approximation over volume

At each of these volumes the cell's shape and the atoms were relaxed in the static potential, and the phonons were calculated again. Energies are in meV per atom, the static one being measured from the static minimum.

| Change (%) | Volume (Å³/atom) | Static energy | Static pressure (GPa) | Lowest mode (THz) | Mean (THz) | Phonons' free energy at 0 K | 300 K | 600 K | 900 K | In the fit |
| --- | --- | --- | --- | --- | --- | --- | --- | --- | --- | --- |
| −3.5 | 23.142 | 1.22 | 0.495 | 0.10 | 6.358 | 39.44 | −20.68 | −156.90 | −332.00 | yes |
| −2.0 | 23.502 | 0.38 | 0.262 | 0.10 | 6.315 | 39.18 | −21.75 | −158.98 | −335.12 | yes |
| −1.0 | 23.742 | 0.09 | 0.124 | 0.10 | 6.288 | 39.01 | −22.48 | −160.41 | −337.25 | yes |
| 0.0 | 23.981 | 0.00 | 0.000 | 0.09 | 6.262 | 38.85 | −23.19 | −161.81 | −339.34 | yes |
| 1.0 | 24.221 | 0.09 | −0.113 | 0.09 | 6.241 | 38.72 | −23.74 | −162.89 | −340.95 | yes |
| 2.0 | 24.461 | 0.33 | −0.217 | 0.09 | 6.218 | 38.57 | −24.40 | −164.18 | −342.88 | yes |
| 3.5 | 24.821 | 0.97 | −0.346 | 0.08 | 6.185 | 38.37 | −25.55 | −166.44 | −346.27 | yes |
| 5.0 | 25.180 | 1.87 | −0.456 | 0.07 | 6.156 | 38.19 | −26.53 | −168.37 | −349.14 | yes |
| 7.0 | 25.660 | 3.41 | −0.567 | 0.04 | 6.124 | 37.99 | −27.81 | −170.90 | −352.93 | yes |
| 9.5 | 26.260 | 5.71 | −0.652 | 0.20i | 6.093 | 37.80 | −28.99 | −173.13 | −356.15 | no |

Modes that are imaginary or under 0.1 THz are left out of the sums, and take their entropy with them. So the fit uses the longest run of volumes round the static one in which a real lowest mode keeps a third of its frequency, the share that is left out changes by under 0.05%, the cell relaxed, and the results lie on smooth curves.

The static energy is fitted by a third-order Birch–Murnaghan curve, which gives the calculated pressures within 0.01 GPa, and the phonons' free energy by a parabola, which misses it at 300 K by at most 0.087 meV per atom. Their sum F is least at the equilibrium volume. There B = V·∂²F/∂V², α = (∂s/∂V)/B with s the entropy, and Cp = Cv + T·V·B·α².

| T (K) | Volume (Å³/atom) | B (GPa) | α volume (10⁻⁶/K) | The same to first order | Cp (J/(K mol of atoms)) |
| --- | --- | --- | --- | --- | --- |
| 0 | 24.1845 | 11.5 | 0.0 | 0.0 | 0.000 |
| 50 | 24.2373 | 11.1 | 86.3 | 72.2 | 9.180 |
| 75 | 24.2965 | 10.8 | 107.2 | 89.1 | 12.539 |
| 100 | 24.3664 | 10.4 | 121.0 | 98.5 | 15.057 |
| 125 | 24.4438 | 10.1 | 131.5 | 104.1 | 16.984 |
| 150 | 24.5269 | 9.7 | 140.4 | 107.7 | 18.495 |
| 200 | 24.7095 | 9.0 | 156.7 | 111.8 | 20.710 |
| 250 | 24.9147 | 8.2 | 174.0 | 114.0 | 22.270 |
| 300 | 25.1445 | 7.4 | 194.2 | 115.3 | 23.471 |
| 350 | 25.4057 | 6.5 | 220.3 | 116.1 | 24.500 |

By 400 K the least free energy has left the volumes in the fit, and no value is given.

#### Error bars

The first-order calculation was repeated with a supercell of 216 atoms, a mesh of 6×4×4 and strains of ±1.0%. Its lowest mode is 0.13 THz. At 300 K the two runs give the following.

| Run | α along a (10⁻⁶/K) | along b | along c | α volume | γ = αBV/Cv | Static B (GPa) | Cp (J/(K mol of atoms)) | Entropy (J/(K mol of atoms)) |
| --- | --- | --- | --- | --- | --- | --- | --- | --- |
| Main | 22.72 | 39.26 | 54.83 | 115.29 | 0.89 | 11.80 | 22.87 | 35.69 |
| Repeated | 19.20 | 40.18 | 58.93 | 106.80 | 0.83 | 11.88 | 22.81 | 35.72 |

The fit over volume was repeated without an outer volume.

| Fit | B (GPa) | α volume (10⁻⁶/K) |
| --- | --- | --- |
| All volumes | 7.37 | 194.25 |
| Without the smallest | 7.12 | 202.25 |
| Without the largest | 7.28 | 199.86 |

| Value | Source | Arithmetic | Change |
| --- | --- | --- | --- |
| Volume expansion, first order (10⁻⁶/K) | supercell, mesh and strain | 106.80 − 115.29 | −8.49 |
| Volume expansion, first order (10⁻⁶/K) | the two theories | 194.25 − 115.29 | 78.96 |
| Volume expansion, quasi-harmonic over volume (10⁻⁶/K) | the two theories | 115.29 − 194.25 | −78.96 |
| Volume expansion, quasi-harmonic over volume (10⁻⁶/K) | the fit's range | 202.25 − 194.25 | 8.00 |
| Grüneisen parameter, αBV/Cv | supercell, mesh and strain | 0.83 − 0.89 | −0.06 |
| Grüneisen parameter, αBV/Cv | the two theories | 78.96 × 0.0077, which is BV/Cv in 10⁶ K | 0.61 |
| Cp (J/(K mol of atoms)) | supercell, mesh and strain | 22.81 − 22.87 | −0.06 |
| Cp (J/(K mol of atoms)) | the expansion's bar | 2 × 79.42/115.29 × 0.70, which is Cp − Cv | 0.96 |
| Vibrational entropy (J/(K mol of atoms)) | supercell, mesh and strain | 35.72 − 35.69 | 0.03 |
| Static bulk modulus (GPa) | supercell, mesh and strain | 11.88 − 11.80 | 0.08 |
| Bulk modulus, quasi-harmonic over volume (GPa) | the fit's range | 7.12 − 7.37 | −0.25 |

A value's bar is the root of the sum of the squares of its changes, and at least one in the last place that is printed.

### The polymorph's values

| At 300 K | Value | Error bar | The bar covers | Spread among orderings |
| --- | --- | --- | --- | --- |
| Volume expansion, first order (10⁻⁶/K) | 114.7 | ±33.9 | supercell, mesh and strain; the two theories | 0.4 |
| Volume expansion, quasi-harmonic over volume (10⁻⁶/K) | 148.5 | ±33.9 | the two theories; the fit's range | 27.6 |
| Grüneisen parameter, αBV/Cv | 0.89 | ±0.27 | supercell, mesh and strain; the two theories | 0.00 |
| Cp (J/(K mol of atoms)) | 23.01 | ±0.43 | supercell, mesh and strain; the expansion's bar | 0.08 |
| Vibrational entropy (J/(K mol of atoms)) | 35.63 | ±0.02 | supercell, mesh and strain | 0.04 |
| Static bulk modulus (GPa) | 12.0 | ±0.1 | supercell, mesh and strain | 0.1 |
| Bulk modulus, quasi-harmonic over volume (GPa) | 8.8 | ±0.1 | the fit's range | 0.9 |
| Cp (J/(g K)) | 0.583 | ±0.011 | supercell, mesh and strain; the expansion's bar | 0.002 |
| Debye temperature of the hot limit, from the mean square frequency (K) | 510 | not calculated | nothing | 0 |

The linear expansion of ordering F3-2 at 300 K, to first order and in 10⁻⁶/K, is:

| Run | Along a | Along b | Along c | Least principal value | Middle | Greatest |
| --- | --- | --- | --- | --- | --- | --- |
| Main | 59.1 | 24.7 | 5.3 | −10.3 | 60.4 | 64.3 |
| Repeated with other settings | 59.9 | 24.4 | 7.3 | −4.0 | 51.3 | 66.9 |

As a test, six supercells were drawn from the harmonic phonons' own distribution of displacements, with zero-point motion. This is the rms force that the harmonic constants miss in them, as a share of the whole, at the first of 100, 300 and 600 K where it passes 40%. A large share need not shift an element's mean frequency much.

| T (K) | All atoms of ordering F3-2 | B | Al | P | Cl | Co | Cu |
| --- | --- | --- | --- | --- | --- | --- | --- |
| 300 | 37% | 22% | 24% | 28% | 38% | 30% | 57% |
| 600 | 55% | 33% | 34% | 38% | 57% | 41% | 75% |

| T (K) | All atoms of ordering F3-1 | B | Al | P | Cl | Co | Cu |
| --- | --- | --- | --- | --- | --- | --- | --- |
| 300 | 43% | 29% | 28% | 30% | 44% | 31% | 66% |

Each error bar is the weighted mean of the orderings' own. No bar covers anharmonicity beyond the quasi-harmonic level or the functional's error. The potential has no spins, so magnetic order, its heat capacity and its coupling to the lattice are left out. In ordering F3-2 55% of the rms force at 600 K isn't harmonic, so its values at that temperature and above are rough. For Cu in ordering F3-2 57% of the rms force isn't harmonic at 300 K, so that element's motion is rough from there. In ordering F3-1 43% of the rms force at 300 K isn't harmonic, so its values at that temperature and above are rough. No separate long-range electric term is added to the phonons, so the splitting of longitudinal from transverse optical modes is missing at Γ and rough near it. Values above room temperature assume that the phase survives.

The route over volume fits a parabola to the phonons' free energy and entropy. On the same volumes, other polynomials give:

| T (K) | Fit | Volume expansion (10⁻⁶/K) | Bulk modulus (GPa) |
| --- | --- | --- | --- |
| 300 | Parabola, as above | 148.5 | 8.8 |
| 300 | Cubic | 157.9 | 8.3 |
| 300 | Quartic | 175.9 | 7.6 |

So these quasi-harmonic values hang on the fit's order, which no bar covers. The higher orders also follow the noise more, so they don't replace the parabola's.

## Inelastic neutron scattering of polymorph F3

The phonons here are calculated in the learned interatomic potential that was used for the structure search.

A neutron that creates a phonon loses that phonon's energy, so the scattering at each momentum transfer Q maps the spectrum. For one mode of angular frequency ω and eigenvector e, the strength is |Σ b·exp(−Q·U·Q/2)·(Q·e)/√m|²·(n + 1)·ħ/(2ω). Σ runs over the primitive cell's N atoms, b is the natural element's coherent scattering length in pymatgen's table, U the atom's mean square displacement, m its mass and n the mode's occupation. The dynamical matrix is taken at Q with the atoms' positions in its phases, so e already holds the phase factor through which the atoms interfere. S(Q, E) is the sum of the strengths in an energy bin, averaged over the directions of Q, and divided by N and by the bin's width. Modes under 0.1 THz are left out.

Polymorph F3 is an ensemble of orderings. This covers ordering F3-2 (P1, 54 atoms) and ordering F3-1 (P1, 54 atoms), which stand for 71% and 26% of its weight at 300 K, each for itself and for any uncalculated orderings that are assigned to it.

### Ordering F3-2

The phonons are the learned potential's, from a supercell of 324 atoms. In each of 40 shells of Q, 0.25 1/Å thick, 100 vectors were drawn at random. The table gives S(Q, E) in thousandths of fm² per meV and atom, averaged over ranges of Q in 1/Å. Empty rows are skipped. Below the optical modes the scattering comes from few of the vectors, and is the least sure. Warming fills the low modes, but its thermal factor also weakens every one-phonon line, so the warm spectrum can lie under the cold one at high energies.

| Energy (meV) | 20 K, Q 0 to 2 | 20 K, Q 2 to 4 | 20 K, Q 4 to 6 | 20 K, Q 6 to 8 | 20 K, Q 8 to 10 | 300 K, Q 2 to 10 |
| --- | --- | --- | --- | --- | --- | --- |
| 0.0 to 2.4 | 8.7 | 115.8 | 279.7 | 594.4 | 723.0 | 887.5 |
| 2.4 to 4.9 | 24.4 | 267.7 | 594.7 | 1048.1 | 1473.3 | 1158.4 |
| 4.9 to 7.3 | 24.5 | 287.9 | 632.6 | 1068.8 | 1508.0 | 872.4 |
| 7.3 to 9.7 | 22.2 | 207.8 | 472.2 | 819.3 | 1157.7 | 524.1 |
| 9.7 to 12.2 | 13.8 | 105.4 | 249.1 | 438.6 | 603.2 | 233.2 |
| 12.2 to 14.6 | 6.5 | 48.7 | 119.0 | 202.6 | 282.2 | 88.0 |
| 14.6 to 17.1 | 7.0 | 48.0 | 118.5 | 213.2 | 287.1 | 85.6 |
| 17.1 to 19.5 | 5.1 | 31.5 | 83.5 | 150.7 | 200.5 | 60.3 |
| 19.5 to 21.9 | 5.6 | 37.5 | 91.2 | 165.6 | 224.9 | 57.0 |
| 21.9 to 24.4 | 5.7 | 33.2 | 86.5 | 148.2 | 206.2 | 46.2 |
| 24.4 to 26.8 | 5.0 | 29.3 | 74.7 | 134.1 | 179.9 | 40.1 |
| 26.8 to 29.2 | 4.3 | 22.9 | 64.0 | 106.7 | 151.1 | 33.6 |
| 29.2 to 31.7 | 5.0 | 28.4 | 73.7 | 130.9 | 174.4 | 36.7 |
| 31.7 to 34.1 | 1.8 | 11.7 | 29.9 | 52.2 | 73.0 | 14.5 |
| 34.1 to 36.6 | 2.3 | 14.8 | 38.3 | 67.9 | 87.9 | 19.5 |
| 36.6 to 39.0 | 2.4 | 14.2 | 36.5 | 65.0 | 86.1 | 17.6 |
| 39.0 to 41.4 | 0.9 | 4.1 | 11.3 | 20.1 | 25.8 | 4.3 |
| 41.4 to 43.9 | 2.3 | 11.1 | 29.0 | 51.2 | 72.4 | 14.2 |
| 46.3 to 48.7 | 0.4 | 1.3 | 5.0 | 7.1 | 10.3 | 1.2 |
| 48.7 to 51.2 | 1.3 | 4.9 | 12.5 | 20.9 | 30.6 | 5.9 |
| 56.1 to 58.5 | 0.9 | 3.8 | 11.2 | 17.7 | 24.0 | 4.0 |
| 58.5 to 60.9 | 0.6 | 2.4 | 7.8 | 11.7 | 17.2 | 3.3 |
| 60.9 to 63.4 | 0.3 | 1.1 | 3.7 | 5.5 | 7.6 | 1.4 |
| 63.4 to 65.8 | 0.3 | 1.4 | 4.7 | 6.2 | 10.3 | 1.5 |
| 65.8 to 68.2 | 0.5 | 2.3 | 7.7 | 11.0 | 16.3 | 2.6 |
| 68.2 to 70.7 | 0.2 | 0.9 | 2.9 | 4.2 | 6.1 | 0.9 |
| 78.0 to 80.4 | 0.3 | 1.6 | 4.0 | 5.8 | 10.0 | 2.0 |
| 80.4 to 82.9 | 0.2 | 0.8 | 2.3 | 3.3 | 6.1 | 0.7 |
| 82.9 to 85.3 | 0.6 | 3.0 | 8.4 | 12.5 | 21.1 | 3.3 |
| 85.3 to 87.7 | 0.2 | 1.5 | 3.6 | 5.5 | 9.6 | 1.9 |
| 87.7 to 90.2 | 0.5 | 2.7 | 7.0 | 11.7 | 18.3 | 3.5 |
| 92.6 to 95.1 | 0.2 | 1.3 | 3.2 | 5.5 | 9.0 | 1.5 |

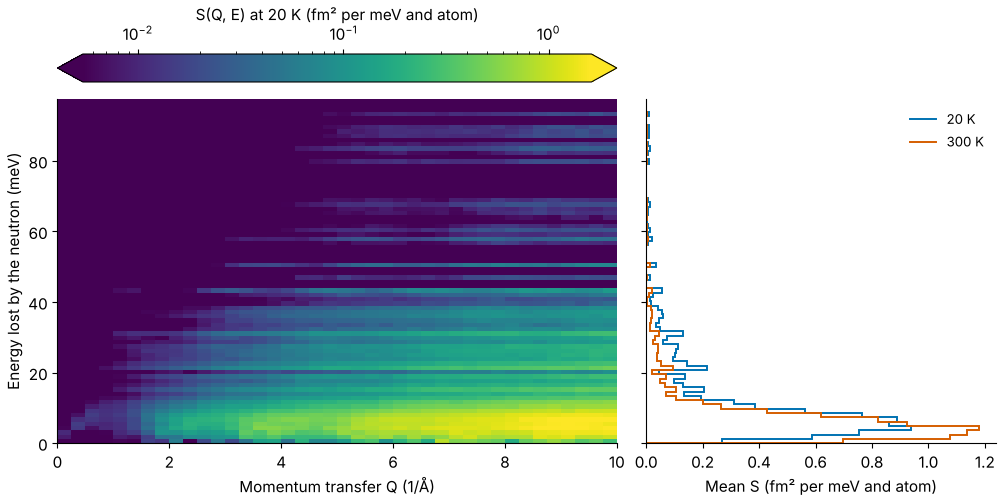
The coherent one-phonon scattering by a powder of ordering F3-2 at 20 K (left, on a logarithmic scale), and its mean over Q from 2 to 10 1/Å at two temperatures (right). The speckle comes from sampling 100 vectors in each shell of Q.

These are the peaks of the mean spectrum at 20 K. A peak is a bin, 1.22 meV wide, that stands over three combined standard errors above the dip between it and any higher one. The search starts after the first bin that lies wholly above 0.1 THz, and at most the ten highest are listed.

| Energy (meV) | THz | S (fm² per meV and atom) | Standard error of S over ten batches of directions |
| --- | --- | --- | --- |
| 4.3 | 1.03 | 0.9392 | ±0.0073 |
| 6.7 | 1.62 | 0.8897 | ±0.0067 |
| 15.2 | 3.68 | 0.2044 | ±0.0020 |
| 18.9 | 4.57 | 0.1361 | ±0.0028 |
| 21.3 | 5.16 | 0.2153 | ±0.0019 |
| 27.4 | 6.63 | 0.1112 | ±0.0014 |
| 31.1 | 7.51 | 0.1316 | ±0.0013 |
| 36.0 | 8.69 | 0.0597 | ±0.0008 |
| 43.3 | 10.46 | 0.0566 | ±0.0006 |
| 50.6 | 12.23 | 0.0345 | ±0.0004 |

### Ordering F3-1

The phonons are the learned potential's, from a supercell of 324 atoms. In each of 40 shells of Q, 0.25 1/Å thick, 100 vectors were drawn at random. The table gives S(Q, E) in thousandths of fm² per meV and atom, averaged over ranges of Q in 1/Å. Empty rows are skipped. Below the optical modes the scattering comes from few of the vectors, and is the least sure. Warming fills the low modes, but its thermal factor also weakens every one-phonon line, so the warm spectrum can lie under the cold one at high energies.

| Energy (meV) | 20 K, Q 0 to 2 | 20 K, Q 2 to 4 | 20 K, Q 4 to 6 | 20 K, Q 6 to 8 | 20 K, Q 8 to 10 | 300 K, Q 2 to 10 |
| --- | --- | --- | --- | --- | --- | --- |
| 0.0 to 2.5 | 6.7 | 71.7 | 208.9 | 395.0 | 539.3 | 673.3 |
| 2.5 to 5.1 | 27.1 | 302.8 | 656.4 | 1176.5 | 1666.9 | 1290.3 |
| 5.1 to 7.6 | 25.2 | 285.1 | 623.0 | 1055.6 | 1507.2 | 839.6 |
| 7.6 to 10.2 | 20.5 | 185.5 | 429.0 | 749.8 | 1036.3 | 469.7 |
| 10.2 to 12.7 | 13.3 | 100.6 | 244.3 | 422.3 | 582.4 | 220.5 |
| 12.7 to 15.2 | 7.8 | 56.1 | 137.3 | 241.8 | 332.6 | 104.8 |
| 15.2 to 17.8 | 5.2 | 36.1 | 90.9 | 168.7 | 224.8 | 69.3 |
| 17.8 to 20.3 | 4.1 | 23.8 | 61.4 | 112.2 | 149.6 | 43.9 |
| 20.3 to 22.8 | 6.4 | 41.6 | 101.9 | 181.5 | 248.8 | 58.4 |
| 22.8 to 25.4 | 4.3 | 25.5 | 65.9 | 117.7 | 153.4 | 37.6 |
| 25.4 to 27.9 | 4.7 | 26.4 | 70.2 | 122.5 | 172.1 | 39.1 |
| 27.9 to 30.5 | 3.9 | 20.1 | 56.3 | 91.9 | 133.0 | 29.5 |
| 30.5 to 33.0 | 4.2 | 25.4 | 65.6 | 117.1 | 158.0 | 30.9 |
| 33.0 to 35.5 | 2.5 | 16.4 | 40.5 | 72.5 | 97.1 | 22.1 |
| 35.5 to 38.1 | 1.8 | 11.1 | 29.5 | 51.6 | 67.4 | 14.5 |
| 38.1 to 40.6 | 1.6 | 9.6 | 24.2 | 44.0 | 56.2 | 11.7 |
| 40.6 to 43.1 | 1.1 | 5.6 | 15.2 | 26.1 | 36.9 | 6.9 |
| 43.1 to 45.7 | 1.5 | 6.6 | 17.5 | 30.0 | 43.1 | 7.9 |
| 45.7 to 48.2 | 0.5 | 1.2 | 4.7 | 6.5 | 9.3 | 1.2 |
| 48.2 to 50.8 | 1.2 | 4.7 | 12.2 | 20.3 | 29.8 | 6.0 |
| 55.8 to 58.4 | 0.7 | 2.8 | 7.8 | 12.9 | 17.5 | 2.5 |
| 58.4 to 60.9 | 0.7 | 2.8 | 9.7 | 14.7 | 20.3 | 3.8 |
| 60.9 to 63.4 | 0.5 | 1.9 | 6.9 | 9.1 | 13.3 | 2.7 |
| 63.4 to 66.0 | 0.3 | 1.4 | 4.4 | 6.3 | 10.0 | 1.6 |
| 66.0 to 68.5 | 0.4 | 1.5 | 5.1 | 7.3 | 11.0 | 1.8 |
| 68.5 to 71.1 | 0.2 | 0.9 | 2.8 | 4.1 | 6.0 | 0.9 |
| 78.7 to 81.2 | 0.5 | 3.0 | 7.6 | 11.6 | 19.2 | 3.9 |
| 81.2 to 83.7 | 0.5 | 3.0 | 8.0 | 11.4 | 21.2 | 3.1 |
| 83.7 to 86.3 | 0.2 | 0.8 | 2.5 | 3.4 | 5.8 | 0.8 |
| 86.3 to 88.8 | 0.1 | 0.4 | 1.3 | 2.1 | 2.7 | 0.6 |
| 88.8 to 91.4 | 0.1 | 0.8 | 2.0 | 3.7 | 5.9 | 1.1 |
| 91.4 to 93.9 | 0.2 | 1.3 | 3.2 | 5.4 | 8.9 | 1.6 |
| 96.4 to 99.0 | 0.2 | 1.2 | 3.0 | 5.3 | 7.8 | 1.5 |

These are the peaks of the mean spectrum at 20 K. A peak is a bin, 1.27 meV wide, that stands over three combined standard errors above the dip between it and any higher one. The search starts after the first bin that lies wholly above 0.1 THz, and at most the ten highest are listed.

| Energy (meV) | THz | S (fm² per meV and atom) | Standard error of S over ten batches of directions |
| --- | --- | --- | --- |
| 4.4 | 1.07 | 1.0101 | ±0.0093 |
| 14.6 | 3.53 | 0.2504 | ±0.0025 |
| 17.1 | 4.14 | 0.1650 | ±0.0023 |
| 22.2 | 5.37 | 0.1551 | ±0.0011 |
| 26.0 | 6.29 | 0.1410 | ±0.0012 |
| 31.1 | 7.52 | 0.1138 | ±0.0010 |
| 34.9 | 8.44 | 0.0679 | ±0.0007 |
| 38.7 | 9.36 | 0.0536 | ±0.0006 |
| 43.8 | 10.58 | 0.0486 | ±0.0004 |
| 50.1 | 12.12 | 0.0335 | ±0.0004 |

### Limits

As a test, six supercells were drawn from the harmonic phonons' own distribution of displacements, with zero-point motion. This is the rms force that the harmonic constants miss in them, as a share of the whole, at the first of 100, 300 and 600 K where it passes 40%. A large share need not shift an element's mean frequency much.

| T (K) | All atoms of ordering F3-2 | B | Al | P | Cl | Co | Cu |
| --- | --- | --- | --- | --- | --- | --- | --- |
| 300 | 37% | 22% | 24% | 28% | 38% | 30% | 57% |
| 600 | 55% | 33% | 34% | 38% | 57% | 41% | 75% |

| T (K) | All atoms of ordering F3-1 | B | Al | P | Cl | Co | Cu |
| --- | --- | --- | --- | --- | --- | --- | --- |
| 300 | 43% | 29% | 28% | 30% | 44% | 31% | 66% |

The bars cover the sampling alone. Incoherent scattering, absorption, scattering by several phonons and the modes' widths are left out, as is which Q and E an instrument can reach. In ordering F3-2 55% of the rms force at 600 K isn't harmonic, so its values at that temperature and above are rough. For Cu in ordering F3-2 57% of the rms force isn't harmonic at 300 K, so that element's motion is rough from there. In ordering F3-1 43% of the rms force at 300 K isn't harmonic, so its values at that temperature and above are rough. No separate long-range electric term is added to the phonons, so the splitting of longitudinal from transverse optical modes is missing at Γ and rough near it. Neutrons are strongly absorbed by natural B, and that absorption is left out. The potential has no spins, and magnetic scattering is left out.

## Powder patterns and thermal motion of polymorph F3

DFT here is VASP in r²SCAN+rVV10.

The phonons here are calculated in the learned interatomic potential that was used for the structure search.

A powder pattern is how a laboratory would recognise the phase. The lines' places follow from the cell by Bragg's law, λ = 2d sin θ, and their strengths from the structure factor F = Σ f·exp(−2π² g·U·g)·exp(2πi g·r), summed over the atoms. Here g is the reciprocal vector of length 1/d, r an atom's place, U its tensor of mean square displacements, and f its scattering strength. For X-rays f starts at the atomic number and falls with sin θ/λ, and for neutrons it's a fixed length, which doesn't grow with the atomic number. Both come from standard tables for neutral, natural atoms. The wavelength is set to λ = 1.5406 Å (copper Kα₁) throughout.

Polymorph F3 is an ensemble of orderings. Patterns were simulated for ordering F3-2 (P1, 54 atoms) and ordering F3-1 (P1, 54 atoms), which stand for 71% and 26% of its weight at 300 K, each for itself and for any uncalculated orderings that are assigned to it. The drawn pattern is their sum with those weights. Each is a periodic ordering, so disorder within a crystal isn't included.

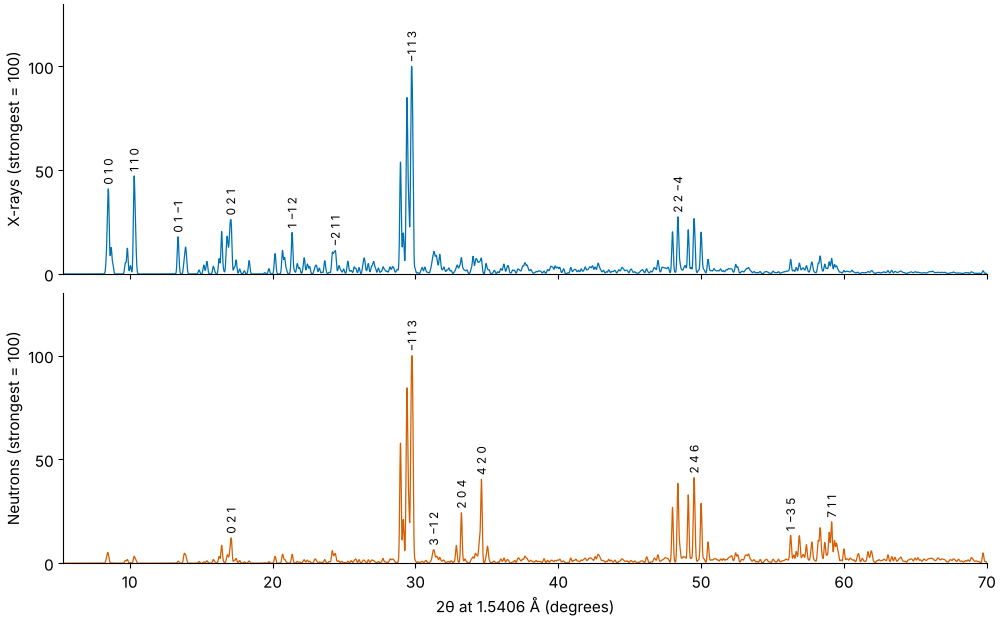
The calculated powder pattern of ordering F3-2 and ordering F3-1, added by their weights as separate crystallites, for X-rays (top) and neutrons (bottom). Lines are given a full width of 0.12°, and some strong peaks are labelled, in the conventional cell of ordering F3-2, by the reflection that adds the most at their top.

### Ordering F3-2

DFT's static cell, in P1, has a = 11.398, b = 11.525 and c = 11.800 Å, with α = 67.7°, β = 65.7° and γ = 66.9°. The thermal strain comes from the learned potential's phonons in twelve strained cells. To first order it is the elastic compliance times Σ E·γ/V, where E is a mode's energy with its zero-point part, γ its Grüneisen tensor and V the volume. At 300 K that gives 1.85%, 0.82% and 0.22% along a, b and c. The cell then has a = 11.609, b = 11.622 and c = 11.828 Å, with α = 68.7°, β = 65.8° and γ = 67.1°, which is 3.7% larger in volume. The fractional coordinates are left as DFT's.

#### Thermal motion

An atom of mass m has U = Σ E·e·e*/(m·ω²), averaged over the mesh's wave vectors and summed over the branches, where E is a mode's energy with its zero-point part and e the atom's part of its eigenvector. These come from the learned potential's harmonic phonons, on a mesh of 6×6×6. A finite mesh misses a little of the longest waves' motion. At 300 K the distinct sites have the following, in Å², with B = 8π²U for the mean.

| Element and Wyckoff letter | x | y | z | Least U | Middle | Greatest | Mean U | B |
| --- | --- | --- | --- | --- | --- | --- | --- | --- |
| B a | 0.6563 | 0.6868 | 0.6373 | 0.0237 | 0.0245 | 0.0313 | 0.0265 | 2.09 |
| B a | 0.3486 | 0.3406 | 0.3019 | 0.0209 | 0.0249 | 0.0288 | 0.0249 | 1.96 |
| Al a | 0.1128 | 0.7891 | 0.4278 | 0.0219 | 0.0234 | 0.0286 | 0.0246 | 1.95 |
| Al a | 0.4358 | 0.1208 | 0.7559 | 0.0201 | 0.0276 | 0.0317 | 0.0265 | 2.09 |
| Al a | 0.5599 | 0.8896 | 0.1943 | 0.0229 | 0.0257 | 0.0324 | 0.0270 | 2.13 |
| P a | 0.0182 | 0.0229 | 0.0234 | 0.0240 | 0.0282 | 0.0493 | 0.0338 | 2.67 |
| P a | 0.2148 | 0.5747 | 0.8813 | 0.0257 | 0.0350 | 0.0382 | 0.0329 | 2.60 |
| Cl a | 0.8711 | 0.9951 | 0.1922 | 0.0331 | 0.0420 | 0.0647 | 0.0466 | 3.68 |
| Cl a | 0.8031 | 0.1391 | 0.4417 | 0.0223 | 0.0255 | 0.0348 | 0.0276 | 2.18 |
| Cl a | 0.6807 | 0.8442 | 0.5216 | 0.0233 | 0.0284 | 0.0459 | 0.0326 | 2.57 |
| Cl a | 0.5096 | 0.2197 | 0.3213 | 0.0232 | 0.0282 | 0.0601 | 0.0372 | 2.93 |
| Cl a | 0.9777 | 0.8180 | 0.6155 | 0.0235 | 0.0296 | 0.0433 | 0.0321 | 2.54 |
| Cl a | 0.9496 | 0.9938 | 0.9040 | 0.0265 | 0.0649 | 0.0872 | 0.0595 | 4.70 |
| Cl a | 0.8020 | 0.6720 | 0.9469 | 0.0404 | 0.0478 | 0.0594 | 0.0492 | 3.89 |
| Cl a | 0.6225 | 0.9883 | 0.7815 | 0.0206 | 0.0315 | 0.0431 | 0.0317 | 2.50 |
| Cl a | 0.0948 | 0.5917 | 0.0518 | 0.0344 | 0.0417 | 0.0839 | 0.0533 | 4.21 |
| Cl a | 0.0399 | 0.7002 | 0.3547 | 0.0251 | 0.0361 | 0.0488 | 0.0367 | 2.90 |
| Cl a | 0.9329 | 0.4252 | 0.3904 | 0.0286 | 0.0314 | 0.0494 | 0.0365 | 2.88 |
| Cl a | 0.7476 | 0.7562 | 0.2248 | 0.0262 | 0.0315 | 0.0435 | 0.0337 | 2.66 |
| Cl a | 0.2325 | 0.3755 | 0.4571 | 0.0270 | 0.0282 | 0.0389 | 0.0314 | 2.48 |
| Cl a | 0.1416 | 0.5055 | 0.8066 | 0.0274 | 0.0443 | 0.0502 | 0.0407 | 3.21 |
| Cl a | 0.0374 | 0.3094 | 0.7705 | 0.0237 | 0.0303 | 0.0318 | 0.0286 | 2.26 |
| Cl a | 0.8294 | 0.5755 | 0.6444 | 0.0231 | 0.0258 | 0.0425 | 0.0305 | 2.41 |
| Cl a | 0.3029 | 0.1558 | 0.9394 | 0.0227 | 0.0382 | 0.0576 | 0.0395 | 3.12 |
| Cl a | 0.2741 | 0.2764 | 0.2313 | 0.0198 | 0.0301 | 0.0429 | 0.0309 | 2.44 |
| Cl a | 0.1409 | 0.9745 | 0.2959 | 0.0225 | 0.0269 | 0.0354 | 0.0282 | 2.23 |
| Cl a | 0.9926 | 0.3041 | 0.1279 | 0.0287 | 0.0429 | 0.0688 | 0.0468 | 3.69 |
| Cl a | 0.4326 | 0.9194 | 0.3834 | 0.0276 | 0.0320 | 0.0428 | 0.0341 | 2.69 |
| Cl a | 0.3493 | 0.0374 | 0.6837 | 0.0250 | 0.0301 | 0.0713 | 0.0421 | 3.33 |
| Cl a | 0.2351 | 0.7456 | 0.7700 | 0.0301 | 0.0576 | 0.0620 | 0.0499 | 3.94 |
| Cl a | 0.0842 | 0.0914 | 0.5582 | 0.0244 | 0.0284 | 0.0380 | 0.0303 | 2.39 |
| Cl a | 0.5503 | 0.7049 | 0.7994 | 0.0299 | 0.0356 | 0.0386 | 0.0347 | 2.74 |
| Cl a | 0.4673 | 0.8060 | 0.1275 | 0.0246 | 0.0329 | 0.0416 | 0.0330 | 2.61 |
| Cl a | 0.3749 | 0.5009 | 0.1871 | 0.0240 | 0.0284 | 0.0443 | 0.0322 | 2.54 |
| Cl a | 0.1740 | 0.8571 | 0.0410 | 0.0358 | 0.0445 | 0.0622 | 0.0475 | 3.75 |
| Cl a | 0.6422 | 0.4771 | 0.2960 | 0.0245 | 0.0270 | 0.0594 | 0.0370 | 2.92 |
| Cl a | 0.5829 | 0.6121 | 0.5767 | 0.0228 | 0.0362 | 0.0401 | 0.0330 | 2.61 |
| Cl a | 0.4567 | 0.3082 | 0.6266 | 0.0293 | 0.0393 | 0.0406 | 0.0364 | 2.87 |
| Cl a | 0.2971 | 0.6569 | 0.4680 | 0.0216 | 0.0342 | 0.0430 | 0.0330 | 2.60 |
| Cl a | 0.7472 | 0.2594 | 0.7086 | 0.0244 | 0.0344 | 0.0556 | 0.0381 | 3.01 |
| Cl a | 0.6769 | 0.3600 | 0.9760 | 0.0285 | 0.0484 | 0.0610 | 0.0460 | 3.63 |
| Cl a | 0.5890 | 0.0667 | 0.0613 | 0.0243 | 0.0447 | 0.0591 | 0.0427 | 3.37 |
| Cl a | 0.3887 | 0.4565 | 0.8952 | 0.0350 | 0.0513 | 0.0631 | 0.0498 | 3.93 |
| Co a | 0.8929 | 0.2349 | 0.5114 | 0.0226 | 0.0278 | 0.0406 | 0.0303 | 2.39 |
| Co a | 0.8193 | 0.3693 | 0.7750 | 0.0233 | 0.0285 | 0.0331 | 0.0283 | 2.23 |
| Cu a | 0.7712 | 0.9464 | 0.5863 | 0.0359 | 0.0410 | 0.0500 | 0.0423 | 3.34 |
| Cu a | 0.7134 | 0.5409 | 0.9428 | 0.0323 | 0.0505 | 0.1000 | 0.0610 | 4.81 |
| Cu a | 0.7311 | 0.5604 | 0.3832 | 0.0373 | 0.0533 | 0.0604 | 0.0503 | 3.97 |
| Cu a | 0.1731 | 0.1972 | 0.6137 | 0.0343 | 0.0403 | 0.0534 | 0.0427 | 3.37 |
| Cu a | 0.2383 | 0.0782 | 0.3574 | 0.0359 | 0.0389 | 0.0508 | 0.0418 | 3.30 |
| Cu a | 0.0660 | 0.2003 | 0.9755 | 0.0268 | 0.0405 | 0.0538 | 0.0404 | 3.19 |
| Cu a | 0.4370 | 0.6102 | 0.2724 | 0.0376 | 0.0425 | 0.0531 | 0.0444 | 3.50 |
| Cu a | 0.8378 | 0.4854 | 0.0933 | 0.0402 | 0.0425 | 0.2317 | 0.1048 | 8.27 |
| Cu a | 0.6012 | 0.2801 | 0.4232 | 0.0311 | 0.0445 | 0.0648 | 0.0468 | 3.70 |

| T (K) | Mean U of B | Mean U of Al | Mean U of P | Mean U of Cl | Mean U of Co | Mean U of Cu |
| --- | --- | --- | --- | --- | --- | --- |
| 0 | 0.0042 | 0.0035 | 0.0034 | 0.0046 | 0.0031 | 0.0045 |
| 100 | 0.0102 | 0.0096 | 0.0119 | 0.0136 | 0.0103 | 0.0181 |
| 200 | 0.0178 | 0.0177 | 0.0225 | 0.0257 | 0.0197 | 0.0353 |
| 300 | 0.0257 | 0.0260 | 0.0334 | 0.0381 | 0.0293 | 0.0527 |
| 400 | 0.0336 | 0.0344 | 0.0443 | 0.0506 | 0.0390 | 0.0702 |
| 600 | 0.0498 | 0.0514 | 0.0662 | 0.0757 | 0.0583 | 0.1051 |
| 900 | 0.0742 | 0.0768 | 0.0991 | 0.1134 | 0.0873 | 0.1576 |

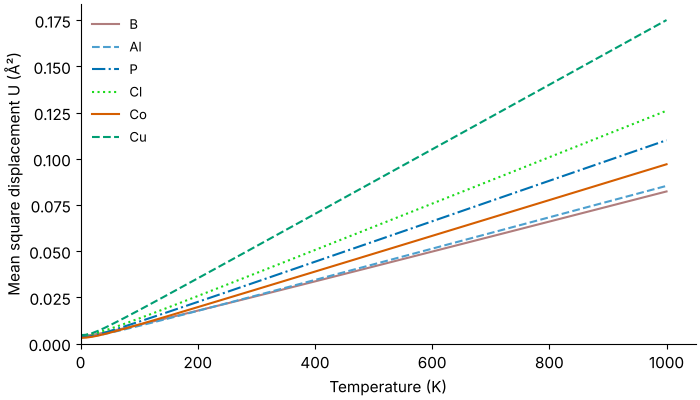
The harmonic mean square displacement along one direction in ordering F3-2, averaged over directions and over each element's atoms. What remains at 0 K is zero-point motion.

#### The strongest X-ray line, worked through

For −1 1 3, d = 3.0051 Å, so 2θ = 29.71° and sin θ/λ = 0.1664 per Å. Each element's sum is over its atoms in the calculated cell of 54, and holds their phases and thermal factors.

| Element | f (electrons) | Sum, real part | Imaginary part |
| --- | --- | --- | --- |
| B | 3.09 | 1.626 | −0.894 |
| Al | 9.73 | 2.609 | −1.000 |
| P | 11.17 | 1.747 | 0.439 |
| Cl | 13.05 | −10.455 | −28.583 |
| Co | 22.29 | 1.320 | −1.311 |
| Cu | 24.76 | 5.689 | −2.649 |

Adding f times each sum gives |F| = 482.8 electrons. The line's strength is |F|² times the number of equivalent reflections, 2, times the Lorentz and polarisation factor (1 + cos²2θ)/(sin²θ·cos θ) = 27.6. Neutrons have the same form without the factor 1 + cos²2θ.

#### Lines

From 2θ = 3.1° to 70°, 314 distinct reflections reach 1% of the strongest for X-rays or for neutrons. These are the 150 strongest. Reflections that overlap are listed apart.

| h k l | d (Å) | 2θ (°) | Equivalents | X-ray F (electrons) | X-ray strength (strongest = 100) | Neutron F (fm) | Neutron strength (strongest = 100) |
| --- | --- | --- | --- | --- | --- | --- | --- |
| 0 0 1 | 10.4708 | 8.44 | 2 | 59.8 | 20.4 | 20.2 | 5.1 |
| 0 1 0 | 10.3848 | 8.51 | 2 | 84.4 | 39.9 | 18.0 | 4.0 |
| 1 0 0 | 10.1552 | 8.70 | 2 | 56.7 | 17.2 | 4.1 | 0.2 |
| 1 1 1 | 8.9854 | 9.84 | 2 | 63.8 | 17.0 | 16.6 | 2.6 |
| 1 0 1 | 8.7902 | 10.05 | 2 | 32.4 | 4.2 | 7.0 | 0.4 |
| 1 1 0 | 8.5797 | 10.30 | 2 | 123.3 | 57.9 | 21.7 | 4.0 |
| 0 1 1 | 8.4669 | 10.44 | 2 | 42.1 | 6.6 | 13.2 | 1.4 |
| 0 1 −1 | 6.6171 | 13.37 | 2 | 92.7 | 19.3 | 11.0 | 0.6 |
| 1 −1 0 | 6.4079 | 13.81 | 2 | 61.0 | 7.8 | 35.7 | 6.0 |
| 1 0 −1 | 6.3637 | 13.90 | 2 | 80.3 | 13.4 | 29.9 | 4.2 |
| 1 1 2 | 5.8293 | 15.19 | 2 | 58.3 | 5.9 | 14.8 | 0.9 |
| 2 1 1 | 5.7528 | 15.39 | 2 | 55.3 | 5.2 | 13.9 | 0.7 |
| 1 2 1 | 5.7377 | 15.43 | 2 | 35.8 | 2.1 | 15.2 | 0.9 |
| 1 −1 1 | 5.5864 | 15.85 | 2 | 56.1 | 5.0 | 26.4 | 2.5 |
| 1 0 2 | 5.3893 | 16.43 | 2 | 138.3 | 28.2 | 61.4 | 12.6 |
| −1 1 1 | 5.3524 | 16.55 | 2 | 38.6 | 2.2 | 16.8 | 0.9 |
| 1 2 0 | 5.2691 | 16.81 | 2 | 94.7 | 12.6 | 13.7 | 0.6 |
| 2 0 1 | 5.2591 | 16.84 | 2 | 73.8 | 7.6 | 37.8 | 4.6 |
| 0 0 2 | 5.2354 | 16.92 | 2 | 62.3 | 5.4 | 15.7 | 0.8 |
| 0 1 2 | 5.2081 | 17.01 | 2 | 112.0 | 17.2 | 35.1 | 3.9 |
| 0 2 0 | 5.1924 | 17.06 | 2 | 58.9 | 4.7 | 16.9 | 0.9 |
| 2 1 0 | 5.1785 | 17.11 | 2 | 92.5 | 11.6 | 41.8 | 5.4 |
| 0 2 1 | 5.1762 | 17.12 | 2 | 98.1 | 13.1 | 55.2 | 9.4 |
| 2 0 0 | 5.0776 | 17.45 | 2 | 84.3 | 9.3 | 33.0 | 3.3 |
| 2 2 1 | 4.8325 | 18.34 | 2 | 55.4 | 3.6 | 10.8 | 0.3 |
| 1 2 2 | 4.8239 | 18.38 | 2 | 64.3 | 4.9 | 18.5 | 0.9 |
| 2 2 2 | 4.4927 | 19.75 | 2 | 59.1 | 3.5 | 21.1 | 1.0 |
| 2 0 2 | 4.3951 | 20.19 | 2 | 103.5 | 10.3 | 41.3 | 3.8 |
| 2 2 0 | 4.2898 | 20.69 | 2 | 120.9 | 13.4 | 47.0 | 4.7 |
| 0 2 −1 | 4.2601 | 20.83 | 2 | 84.5 | 6.5 | 13.7 | 0.4 |
| 1 −2 0 | 4.1683 | 21.30 | 2 | 64.3 | 3.6 | 16.4 | 0.5 |
| 1 0 −2 | 4.1547 | 21.37 | 2 | 92.4 | 7.3 | 24.1 | 1.2 |
| 1 −1 2 | 4.1532 | 21.38 | 2 | 109.0 | 10.2 | 35.9 | 2.6 |
| 1 2 −1 | 4.0857 | 21.73 | 2 | 83.0 | 5.7 | 22.0 | 0.9 |
| 2 1 −1 | 3.9966 | 22.23 | 2 | 111.2 | 9.8 | 32.6 | 2.0 |
| −1 1 2 | 3.9621 | 22.42 | 2 | 55.4 | 2.4 | 20.5 | 0.8 |
| 1 1 3 | 3.9310 | 22.60 | 2 | 79.1 | 4.8 | 27.2 | 1.3 |
| 1 3 1 | 3.8659 | 22.99 | 2 | 70.5 | 3.7 | 37.6 | 2.5 |
| 3 1 1 | 3.8507 | 23.08 | 2 | 81.9 | 4.9 | 26.3 | 1.2 |
| 1 1 −2 | 3.7606 | 23.64 | 2 | 60.3 | 2.5 | 31.9 | 1.7 |
| 2 1 3 | 3.7584 | 23.65 | 2 | 86.7 | 5.2 | 13.4 | 0.3 |
| 2 3 1 | 3.6768 | 24.19 | 2 | 118.0 | 9.2 | 62.4 | 6.2 |
| 3 2 1 | 3.6598 | 24.30 | 2 | 121.3 | 9.7 | 44.6 | 3.1 |
| −2 1 1 | 3.6453 | 24.40 | 2 | 127.0 | 10.5 | 52.7 | 4.3 |
| 1 3 0 | 3.6038 | 24.68 | 2 | 71.4 | 3.2 | 11.0 | 0.2 |
| 3 0 1 | 3.5632 | 24.97 | 2 | 70.2 | 3.1 | 5.9 | 0.1 |
| 3 1 0 | 3.5270 | 25.23 | 2 | 59.0 | 2.1 | 5.3 | 0.0 |
| 2 −1 2 | 3.5202 | 25.28 | 2 | 82.7 | 4.1 | 20.2 | 0.6 |
| 0 3 0 | 3.4616 | 25.72 | 2 | 88.0 | 4.5 | 33.3 | 1.6 |
| 2 0 3 | 3.4175 | 26.05 | 2 | 85.7 | 4.2 | 40.3 | 2.2 |
| 3 0 0 | 3.3851 | 26.31 | 2 | 67.5 | 2.5 | 26.2 | 0.9 |
| −1 2 2 | 3.3707 | 26.42 | 2 | 121.9 | 8.2 | 32.4 | 1.4 |
| 3 0 2 | 3.3615 | 26.49 | 2 | 74.3 | 3.0 | 20.1 | 0.5 |
| 2 3 0 | 3.3345 | 26.71 | 2 | 75.7 | 3.1 | 33.0 | 1.4 |
| 0 2 −2 | 3.3086 | 26.93 | 2 | 87.3 | 4.0 | 38.1 | 1.9 |
| 0 2 3 | 3.2878 | 27.10 | 2 | 104.3 | 5.7 | 25.2 | 0.8 |
| 0 3 2 | 3.2744 | 27.21 | 2 | 76.6 | 3.0 | 10.5 | 0.1 |
| 3 2 3 | 3.2513 | 27.41 | 2 | 85.5 | 3.7 | 28.4 | 1.0 |
| 3 3 2 | 3.2136 | 27.74 | 2 | 84.3 | 3.5 | 37.8 | 1.7 |
| 1 −2 2 | 3.1612 | 28.21 | 2 | 85.5 | 3.5 | 35.7 | 1.5 |
| 1 3 3 | 3.1394 | 28.41 | 2 | 81.5 | 3.1 | 38.2 | 1.7 |
| 2 −2 1 | 3.1058 | 28.72 | 2 | 72.0 | 2.4 | 16.6 | 0.3 |
| 0 1 −3 | 3.0906 | 28.87 | 2 | 68.6 | 2.1 | 25.5 | 0.7 |
| 1 3 −1 | 3.0813 | 28.95 | 2 | 401.0 | 72.9 | 274.6 | 84.5 |
| 0 3 −1 | 3.0728 | 29.04 | 2 | 83.6 | 3.2 | 30.8 | 1.1 |
| 2 1 −2 | 3.0691 | 29.07 | 2 | 85.9 | 3.3 | 35.0 | 1.4 |
| 3 −1 1 | 3.0340 | 29.42 | 2 | 470.4 | 96.9 | 303.2 | 100.0 |
| −2 1 2 | 3.0161 | 29.59 | 2 | 89.6 | 3.5 | 39.6 | 1.7 |
| −1 1 3 | 3.0051 | 29.71 | 2 | 482.8 | 100.0 | 304.5 | 99.0 |
| 3 3 3 | 2.9951 | 29.81 | 2 | 403.3 | 69.3 | 283.9 | 85.5 |
| 3 −1 0 | 2.9788 | 29.97 | 2 | 78.5 | 2.6 | 42.6 | 1.9 |
| 3 0 3 | 2.9301 | 30.48 | 2 | 94.4 | 3.6 | 32.7 | 1.1 |
| 2 2 4 | 2.9146 | 30.65 | 2 | 97.6 | 3.8 | 22.5 | 0.5 |
| 4 2 2 | 2.8764 | 31.07 | 2 | 77.1 | 2.3 | 32.1 | 1.0 |
| 2 4 2 | 2.8689 | 31.15 | 2 | 76.6 | 2.3 | 25.4 | 0.6 |
| 1 4 1 | 2.8631 | 31.21 | 2 | 103.1 | 4.1 | 54.4 | 2.9 |
| 3 3 0 | 2.8599 | 31.25 | 2 | 98.1 | 3.7 | 62.4 | 3.8 |
| 3 −1 2 | 2.8535 | 31.32 | 2 | 163.6 | 10.3 | 79.0 | 6.0 |
| 2 4 1 | 2.8436 | 31.43 | 2 | 101.2 | 3.9 | 32.8 | 1.0 |
| 4 1 1 | 2.8392 | 31.48 | 2 | 82.0 | 2.5 | 15.9 | 0.2 |
| 0 3 3 | 2.8223 | 31.68 | 2 | 99.6 | 3.7 | 24.7 | 0.6 |
| 1 4 2 | 2.8205 | 31.70 | 2 | 111.7 | 4.7 | 51.0 | 2.5 |
| 4 2 1 | 2.8184 | 31.72 | 2 | 94.0 | 3.3 | 21.9 | 0.5 |
| −1 3 2 | 2.7642 | 32.36 | 2 | 80.5 | 2.3 | 13.0 | 0.2 |
| 2 3 4 | 2.7163 | 32.95 | 2 | 114.9 | 4.5 | 33.7 | 1.0 |
| 1 4 0 | 2.7064 | 33.07 | 2 | 86.1 | 2.5 | 15.1 | 0.2 |
| 0 1 4 | 2.6975 | 33.18 | 2 | 77.4 | 2.0 | 49.9 | 2.2 |
| 2 0 4 | 2.6947 | 33.22 | 2 | 140.6 | 6.7 | 195.4 | 33.1 |
| 3 3 4 | 2.6319 | 34.04 | 2 | 175.0 | 9.8 | 65.2 | 3.5 |
| 4 3 3 | 2.6210 | 34.18 | 2 | 103.1 | 3.4 | 74.2 | 4.5 |
| 0 2 −3 | 2.6185 | 34.22 | 2 | 99.1 | 3.1 | 44.1 | 1.6 |
| 4 3 1 | 2.6147 | 34.27 | 2 | 83.4 | 2.2 | 30.5 | 0.8 |
| 0 3 −2 | 2.6117 | 34.31 | 2 | 99.8 | 3.1 | 54.3 | 2.4 |
| 3 4 3 | 2.6091 | 34.34 | 2 | 98.6 | 3.0 | 41.2 | 1.4 |
| 1 4 3 | 2.6024 | 34.43 | 2 | 95.6 | 2.9 | 52.9 | 2.3 |
| 4 2 0 | 2.5892 | 34.62 | 2 | 140.2 | 6.1 | 199.7 | 32.0 |
| 0 4 2 | 2.5881 | 34.63 | 2 | 94.6 | 2.8 | 181.3 | 26.4 |
| 1 3 −2 | 2.5658 | 34.94 | 2 | 149.5 | 6.8 | 66.1 | 3.4 |
| 1 −1 4 | 2.4651 | 36.42 | 2 | 108.4 | 3.2 | 52.0 | 2.0 |
| 2 −3 1 | 2.4600 | 36.50 | 2 | 102.5 | 2.9 | 24.1 | 0.4 |
| −3 2 1 | 2.3937 | 37.54 | 2 | 96.3 | 2.4 | 36.6 | 0.9 |
| 2 −1 4 | 2.3868 | 37.66 | 2 | 109.8 | 3.1 | 51.6 | 1.8 |
| 2 5 1 | 2.2827 | 39.44 | 2 | 99.9 | 2.3 | 31.6 | 0.6 |
| 5 1 2 | 2.2727 | 39.62 | 2 | 100.2 | 2.3 | 33.5 | 0.7 |
| 3 5 2 | 2.2639 | 39.78 | 2 | 113.4 | 2.9 | 41.8 | 1.1 |
| 5 3 2 | 2.2578 | 39.90 | 2 | 100.1 | 2.3 | 37.9 | 0.9 |
| 1 3 5 | 2.1875 | 41.24 | 2 | 95.2 | 1.9 | 60.5 | 2.1 |
| 3 −2 3 | 2.1691 | 41.60 | 2 | 101.1 | 2.1 | 47.7 | 1.3 |
| 1 −2 4 | 2.1539 | 41.91 | 2 | 112.6 | 2.6 | 36.7 | 0.8 |
| 3 −3 0 | 2.1360 | 42.28 | 2 | 71.5 | 1.0 | 61.9 | 2.1 |
| 4 5 3 | 2.1120 | 42.78 | 2 | 108.3 | 2.3 | 48.0 | 1.3 |
| −1 3 4 | 2.1063 | 42.90 | 2 | 86.0 | 1.4 | 63.2 | 2.2 |
| 0 0 5 | 2.0942 | 43.16 | 2 | 105.2 | 2.1 | 49.4 | 1.3 |
| −4 2 1 | 1.9648 | 46.16 | 2 | 123.0 | 2.5 | 74.9 | 2.7 |
| 4 4 −1 | 1.9325 | 46.98 | 2 | 153.0 | 3.7 | 68.4 | 2.2 |
| 5 0 4 | 1.9215 | 47.27 | 2 | 125.2 | 2.4 | 52.9 | 1.3 |
| 1 2 6 | 1.9042 | 47.72 | 2 | 145.8 | 3.2 | 63.5 | 1.8 |
| 2 −4 2 | 1.8940 | 48.00 | 2 | 390.9 | 22.7 | 280.5 | 35.3 |
| 2 2 −4 | 1.8803 | 48.37 | 2 | 335.0 | 16.4 | 255.9 | 29.0 |
| 6 1 2 | 1.8793 | 48.39 | 2 | 137.0 | 2.7 | 60.1 | 1.6 |
| 3 −3 3 | 1.8621 | 48.87 | 2 | 127.2 | 2.3 | 61.0 | 1.6 |
| 6 2 4 | 1.8540 | 49.10 | 2 | 371.3 | 19.5 | 277.7 | 33.3 |
| 1 1 −5 | 1.8468 | 49.30 | 2 | 144.6 | 2.9 | 81.2 | 2.8 |
| 2 4 6 | 1.8404 | 49.49 | 2 | 356.8 | 17.7 | 263.6 | 29.6 |
| 4 6 2 | 1.8384 | 49.54 | 2 | 353.2 | 17.3 | 258.6 | 28.4 |
| −4 2 2 | 1.8226 | 50.00 | 2 | 433.2 | 25.4 | 307.7 | 39.7 |
| 6 4 4 | 1.8196 | 50.09 | 2 | 126.3 | 2.2 | 55.0 | 1.3 |
| 6 2 5 | 1.7438 | 52.43 | 2 | 170.7 | 3.5 | 98.5 | 3.8 |
| 2 −4 3 | 1.7397 | 52.56 | 2 | 174.3 | 3.7 | 104.9 | 4.2 |
| 5 6 2 | 1.7173 | 53.30 | 2 | 117.8 | 1.6 | 94.1 | 3.3 |
| 1 −3 5 | 1.6338 | 56.26 | 2 | 231.3 | 5.5 | 193.4 | 12.9 |
| 3 7 4 | 1.6232 | 56.66 | 2 | 121.8 | 1.5 | 79.5 | 2.2 |
| 5 −1 5 | 1.6180 | 56.86 | 2 | 211.0 | 4.5 | 195.1 | 12.9 |
| 7 2 4 | 1.6165 | 56.92 | 2 | 81.4 | 0.7 | 86.1 | 2.5 |
| 1 1 7 | 1.6048 | 57.37 | 2 | 195.2 | 3.8 | 181.6 | 11.1 |
| 5 3 7 | 1.5950 | 57.75 | 2 | 237.7 | 5.5 | 194.0 | 12.5 |
| 1 7 1 | 1.5841 | 58.19 | 2 | 255.3 | 6.3 | 210.9 | 14.6 |
| 5 5 −1 | 1.5805 | 58.34 | 2 | 254.9 | 6.2 | 208.4 | 14.2 |
| −3 5 1 | 1.5726 | 58.66 | 2 | 230.6 | 5.0 | 198.9 | 12.8 |
| 5 1 −3 | 1.5649 | 58.97 | 2 | 192.5 | 3.5 | 188.0 | 11.4 |
| 7 1 1 | 1.5612 | 59.13 | 2 | 208.0 | 4.0 | 204.1 | 13.3 |
| 7 5 3 | 1.5607 | 59.15 | 2 | 194.7 | 3.5 | 181.9 | 10.6 |
| 3 7 5 | 1.5563 | 59.34 | 2 | 195.0 | 3.5 | 176.5 | 9.9 |
| −1 5 5 | 1.5528 | 59.48 | 2 | 201.0 | 3.7 | 184.6 | 10.8 |
| 2 6 −2 | 1.5406 | 60.00 | 2 | 80.8 | 0.6 | 128.0 | 5.1 |
| 6 −2 2 | 1.5170 | 61.03 | 2 | 46.0 | 0.2 | 130.6 | 5.2 |
| −2 2 6 | 1.5025 | 61.68 | 2 | 73.7 | 0.5 | 135.6 | 5.5 |
| 6 6 6 | 1.4976 | 61.91 | 2 | 84.8 | 0.6 | 138.1 | 5.7 |
| 2 −6 1 | 1.4724 | 63.09 | 2 | 97.1 | 0.8 | 85.0 | 2.1 |
| 4 0 8 | 1.3473 | 69.74 | 2 | 168.8 | 1.8 | 161.5 | 6.6 |

### Ordering F3-1

DFT's static cell, in P1, has a = 11.455, b = 11.529 and c = 11.871 Å, with α = 67.4°, β = 65.1° and γ = 66.2°. The thermal strain comes from the learned potential's phonons in twelve strained cells. To first order it is the elastic compliance times Σ E·γ/V, where E is a mode's energy with its zero-point part, γ its Grüneisen tensor and V the volume. At 300 K that gives 0.74%, 1.26% and 1.70% along a, b and c. The cell then has a = 11.540, b = 11.675 and c = 12.073 Å, with α = 67.5°, β = 64.9° and γ = 66.3°, which is 3.7% larger in volume. The fractional coordinates are left as DFT's.

#### Thermal motion

An atom of mass m has U = Σ E·e·e*/(m·ω²), averaged over the mesh's wave vectors and summed over the branches, where E is a mode's energy with its zero-point part and e the atom's part of its eigenvector. These come from the learned potential's harmonic phonons, on a mesh of 6×6×6. A finite mesh misses a little of the longest waves' motion. At 300 K the distinct sites have the following, in Å², with B = 8π²U for the mean.

| Element and Wyckoff letter | x | y | z | Least U | Middle | Greatest | Mean U | B |
| --- | --- | --- | --- | --- | --- | --- | --- | --- |
| B a | 0.1101 | 0.7905 | 0.4337 | 0.0219 | 0.0238 | 0.0276 | 0.0244 | 1.93 |
| B a | 0.6580 | 0.6875 | 0.6344 | 0.0231 | 0.0244 | 0.0278 | 0.0251 | 1.98 |
| Al a | 0.3486 | 0.3405 | 0.2984 | 0.0222 | 0.0241 | 0.0285 | 0.0249 | 1.97 |
| Al a | 0.4369 | 0.1204 | 0.7555 | 0.0213 | 0.0265 | 0.0306 | 0.0261 | 2.06 |
| Al a | 0.5634 | 0.8942 | 0.1887 | 0.0220 | 0.0272 | 0.0327 | 0.0273 | 2.16 |
| P a | 0.0221 | 0.0142 | 0.0303 | 0.0240 | 0.0267 | 0.0390 | 0.0299 | 2.36 |
| P a | 0.2183 | 0.5728 | 0.8755 | 0.0262 | 0.0367 | 0.0410 | 0.0346 | 2.73 |
| Cl a | 0.8711 | 0.9893 | 0.1963 | 0.0312 | 0.0415 | 0.0650 | 0.0459 | 3.62 |
| Cl a | 0.8084 | 0.1400 | 0.4459 | 0.0238 | 0.0267 | 0.0322 | 0.0276 | 2.18 |
| Cl a | 0.6832 | 0.8456 | 0.5200 | 0.0224 | 0.0283 | 0.0432 | 0.0313 | 2.47 |
| Cl a | 0.5345 | 0.2022 | 0.3247 | 0.0253 | 0.0294 | 0.0617 | 0.0388 | 3.06 |
| Cl a | 0.9929 | 0.8184 | 0.5970 | 0.0217 | 0.0290 | 0.0434 | 0.0314 | 2.48 |
| Cl a | 0.9563 | 0.9901 | 0.9072 | 0.0262 | 0.0604 | 0.0717 | 0.0528 | 4.17 |
| Cl a | 0.8011 | 0.6775 | 0.9368 | 0.0373 | 0.0439 | 0.0621 | 0.0478 | 3.77 |
| Cl a | 0.6256 | 0.9866 | 0.7770 | 0.0216 | 0.0295 | 0.0409 | 0.0307 | 2.42 |
| Cl a | 0.0950 | 0.5875 | 0.0460 | 0.0343 | 0.0422 | 0.0930 | 0.0565 | 4.46 |
| Cl a | 0.0468 | 0.7141 | 0.3743 | 0.0239 | 0.0335 | 0.0411 | 0.0328 | 2.59 |
| Cl a | 0.9309 | 0.4292 | 0.3877 | 0.0297 | 0.0337 | 0.0464 | 0.0366 | 2.89 |
| Cl a | 0.7505 | 0.7550 | 0.2178 | 0.0270 | 0.0330 | 0.0445 | 0.0348 | 2.75 |
| Cl a | 0.2152 | 0.3841 | 0.4779 | 0.0261 | 0.0316 | 0.0479 | 0.0352 | 2.78 |
| Cl a | 0.1473 | 0.5056 | 0.7984 | 0.0274 | 0.0494 | 0.0514 | 0.0427 | 3.37 |
| Cl a | 0.0291 | 0.3067 | 0.7856 | 0.0245 | 0.0269 | 0.0324 | 0.0279 | 2.21 |
| Cl a | 0.8302 | 0.5739 | 0.6431 | 0.0239 | 0.0251 | 0.0394 | 0.0295 | 2.33 |
| Cl a | 0.3035 | 0.1561 | 0.9397 | 0.0227 | 0.0362 | 0.0542 | 0.0377 | 2.98 |
| Cl a | 0.2636 | 0.2604 | 0.2240 | 0.0221 | 0.0310 | 0.0425 | 0.0319 | 2.52 |
| Cl a | 0.1324 | 0.9517 | 0.3154 | 0.0221 | 0.0283 | 0.0330 | 0.0278 | 2.19 |
| Cl a | 0.9797 | 0.2991 | 0.1354 | 0.0283 | 0.0393 | 0.0575 | 0.0417 | 3.29 |
| Cl a | 0.4367 | 0.9209 | 0.3791 | 0.0295 | 0.0316 | 0.0421 | 0.0344 | 2.72 |
| Cl a | 0.3469 | 0.0385 | 0.6872 | 0.0256 | 0.0306 | 0.0748 | 0.0437 | 3.45 |
| Cl a | 0.2373 | 0.7451 | 0.7670 | 0.0321 | 0.0594 | 0.0668 | 0.0528 | 4.17 |
| Cl a | 0.0859 | 0.0928 | 0.5611 | 0.0247 | 0.0286 | 0.0377 | 0.0303 | 2.39 |
| Cl a | 0.5493 | 0.7063 | 0.7967 | 0.0263 | 0.0331 | 0.0365 | 0.0320 | 2.53 |
| Cl a | 0.4665 | 0.8178 | 0.1219 | 0.0250 | 0.0307 | 0.0445 | 0.0334 | 2.64 |
| Cl a | 0.3694 | 0.5296 | 0.1708 | 0.0244 | 0.0281 | 0.0401 | 0.0309 | 2.44 |
| Cl a | 0.1745 | 0.8441 | 0.0506 | 0.0328 | 0.0401 | 0.0673 | 0.0467 | 3.69 |
| Cl a | 0.6292 | 0.4855 | 0.2976 | 0.0275 | 0.0295 | 0.0469 | 0.0346 | 2.73 |
| Cl a | 0.5847 | 0.6152 | 0.5733 | 0.0226 | 0.0326 | 0.0408 | 0.0320 | 2.52 |
| Cl a | 0.4581 | 0.3080 | 0.6267 | 0.0296 | 0.0366 | 0.0441 | 0.0368 | 2.90 |
| Cl a | 0.2754 | 0.6806 | 0.4621 | 0.0227 | 0.0307 | 0.0442 | 0.0325 | 2.57 |
| Cl a | 0.7476 | 0.2609 | 0.7116 | 0.0254 | 0.0315 | 0.0568 | 0.0379 | 2.99 |
| Cl a | 0.6692 | 0.3661 | 0.9796 | 0.0250 | 0.0480 | 0.0589 | 0.0440 | 3.47 |
| Cl a | 0.5961 | 0.0707 | 0.0560 | 0.0231 | 0.0474 | 0.0564 | 0.0423 | 3.34 |
| Cl a | 0.3921 | 0.4534 | 0.8903 | 0.0363 | 0.0507 | 0.0646 | 0.0506 | 3.99 |
| Co a | 0.8950 | 0.2379 | 0.5139 | 0.0241 | 0.0284 | 0.0371 | 0.0299 | 2.36 |
| Co a | 0.8149 | 0.3706 | 0.7809 | 0.0234 | 0.0278 | 0.0308 | 0.0274 | 2.16 |
| Cu a | 0.7810 | 0.9414 | 0.5825 | 0.0345 | 0.0389 | 0.0493 | 0.0409 | 3.23 |
| Cu a | 0.7028 | 0.5506 | 0.9404 | 0.0343 | 0.0460 | 0.0702 | 0.0502 | 3.96 |
| Cu a | 0.7277 | 0.5603 | 0.3783 | 0.0364 | 0.0529 | 0.0648 | 0.0513 | 4.05 |
| Cu a | 0.1640 | 0.1974 | 0.6264 | 0.0334 | 0.0432 | 0.0553 | 0.0440 | 3.47 |
| Cu a | 0.2303 | 0.0589 | 0.3632 | 0.0382 | 0.0392 | 0.0520 | 0.0431 | 3.41 |
| Cu a | 0.0685 | 0.1914 | 0.9834 | 0.0266 | 0.0354 | 0.0504 | 0.0375 | 2.96 |
| Cu a | 0.4284 | 0.6285 | 0.2769 | 0.0345 | 0.0440 | 0.0572 | 0.0452 | 3.57 |
| Cu a | 0.8573 | 0.4871 | 0.0638 | 0.0398 | 0.0420 | 0.0922 | 0.0580 | 4.58 |
| Cu a | 0.6099 | 0.2840 | 0.4237 | 0.0343 | 0.0444 | 0.0702 | 0.0496 | 3.92 |

| T (K) | Mean U of B | Mean U of Al | Mean U of P | Mean U of Cl | Mean U of Co | Mean U of Cu |
| --- | --- | --- | --- | --- | --- | --- |
| 0 | 0.0042 | 0.0035 | 0.0034 | 0.0046 | 0.0031 | 0.0045 |
| 100 | 0.0099 | 0.0096 | 0.0115 | 0.0134 | 0.0101 | 0.0161 |
| 200 | 0.0172 | 0.0178 | 0.0218 | 0.0254 | 0.0193 | 0.0313 |
| 300 | 0.0247 | 0.0261 | 0.0323 | 0.0377 | 0.0286 | 0.0466 |
| 400 | 0.0324 | 0.0346 | 0.0428 | 0.0500 | 0.0380 | 0.0621 |
| 600 | 0.0479 | 0.0515 | 0.0639 | 0.0748 | 0.0569 | 0.0930 |
| 900 | 0.0714 | 0.0771 | 0.0957 | 0.1120 | 0.0853 | 0.1394 |

#### The strongest X-ray line, worked through

For −1 1 3, d = 3.0225 Å, so 2θ = 29.53° and sin θ/λ = 0.1654 per Å. Each element's sum is over its atoms in the calculated cell of 54, and holds their phases and thermal factors.

| Element | f (electrons) | Sum, real part | Imaginary part |
| --- | --- | --- | --- |
| B | 3.11 | 1.805 | −0.496 |
| Al | 9.75 | 2.361 | −1.468 |
| P | 11.20 | 1.724 | 0.353 |
| Cl | 13.08 | −10.433 | −28.813 |
| Co | 22.32 | 1.456 | −1.182 |
| Cu | 24.80 | 5.615 | −2.842 |

Adding f times each sum gives |F| = 492.8 electrons. The line's strength is |F|² times the number of equivalent reflections, 2, times the Lorentz and polarisation factor (1 + cos²2θ)/(sin²θ·cos θ) = 28.0. Neutrons have the same form without the factor 1 + cos²2θ.

#### Lines

From 2θ = 3.1° to 70°, 312 distinct reflections reach 1% of the strongest for X-rays or for neutrons. These are the 150 strongest. Reflections that overlap are listed apart.

| h k l | d (Å) | 2θ (°) | Equivalents | X-ray F (electrons) | X-ray strength (strongest = 100) | Neutron F (fm) | Neutron strength (strongest = 100) |
| --- | --- | --- | --- | --- | --- | --- | --- |
| 0 0 1 | 10.5678 | 8.36 | 2 | 52.9 | 15.4 | 19.9 | 5.0 |
| 0 1 0 | 10.3351 | 8.55 | 2 | 78.0 | 32.0 | 11.2 | 1.5 |
| 1 0 0 | 10.0152 | 8.82 | 2 | 55.5 | 15.2 | 4.0 | 0.2 |
| 1 1 1 | 9.1170 | 9.69 | 2 | 67.5 | 18.6 | 23.0 | 4.9 |
| 1 0 1 | 8.8097 | 10.03 | 2 | 31.6 | 3.8 | 2.2 | 0.0 |
| 0 1 1 | 8.5688 | 10.32 | 2 | 32.7 | 3.9 | 11.1 | 1.0 |
| 1 1 0 | 8.5087 | 10.39 | 2 | 125.9 | 56.2 | 21.8 | 3.9 |
| 0 1 −1 | 6.5919 | 13.42 | 2 | 100.8 | 21.5 | 22.7 | 2.5 |
| 1 −1 0 | 6.3435 | 13.95 | 2 | 56.2 | 6.2 | 26.3 | 3.1 |
| 1 0 −1 | 6.3292 | 13.98 | 2 | 80.5 | 12.6 | 18.3 | 1.5 |
| 1 1 2 | 5.9594 | 14.85 | 2 | 63.5 | 6.9 | 28.0 | 3.1 |
| 1 2 1 | 5.7831 | 15.31 | 2 | 37.8 | 2.3 | 13.0 | 0.6 |
| 2 1 1 | 5.7371 | 15.43 | 2 | 51.3 | 4.2 | 9.4 | 0.3 |
| 1 −1 1 | 5.5502 | 15.96 | 2 | 43.6 | 2.8 | 23.1 | 1.9 |
| 1 0 2 | 5.4467 | 16.26 | 2 | 135.8 | 26.4 | 60.9 | 12.4 |
| 0 1 2 | 5.2862 | 16.76 | 2 | 107.1 | 15.4 | 24.6 | 1.9 |
| 0 0 2 | 5.2839 | 16.77 | 2 | 66.5 | 5.9 | 18.4 | 1.1 |
| 1 2 0 | 5.2429 | 16.90 | 2 | 85.6 | 9.7 | 22.7 | 1.6 |
| 2 0 1 | 5.2161 | 16.98 | 2 | 74.6 | 7.3 | 29.1 | 2.6 |
| 0 2 1 | 5.1981 | 17.04 | 2 | 100.0 | 13.0 | 54.4 | 9.0 |
| 0 2 0 | 5.1675 | 17.15 | 2 | 53.7 | 3.7 | 17.5 | 0.9 |
| 2 1 0 | 5.1163 | 17.32 | 2 | 92.8 | 10.8 | 42.5 | 5.4 |
| 2 0 0 | 5.0076 | 17.70 | 2 | 84.1 | 8.5 | 42.3 | 5.1 |
| 1 2 2 | 4.9188 | 18.02 | 2 | 59.4 | 4.1 | 17.6 | 0.8 |
| 2 2 1 | 4.8375 | 18.32 | 2 | 52.0 | 3.0 | 22.4 | 1.3 |
| 2 2 2 | 4.5585 | 19.46 | 2 | 47.5 | 2.2 | 19.6 | 0.9 |
| 2 0 2 | 4.4048 | 20.14 | 2 | 111.7 | 11.5 | 40.3 | 3.6 |
| 0 1 −2 | 4.2807 | 20.73 | 2 | 49.7 | 2.1 | 26.0 | 1.4 |
| 2 2 0 | 4.2544 | 20.86 | 2 | 114.7 | 11.2 | 52.1 | 5.6 |
| 0 2 −1 | 4.2335 | 20.97 | 2 | 70.2 | 4.2 | 10.7 | 0.2 |
| 1 0 −2 | 4.1571 | 21.36 | 2 | 120.5 | 11.8 | 25.9 | 1.3 |
| 1 −1 2 | 4.1529 | 21.38 | 2 | 118.7 | 11.5 | 51.6 | 5.2 |
| 1 −2 0 | 4.1360 | 21.47 | 2 | 62.8 | 3.2 | 10.1 | 0.2 |
| 1 2 −1 | 4.0567 | 21.89 | 2 | 89.5 | 6.2 | 18.4 | 0.6 |
| 1 1 3 | 4.0099 | 22.15 | 2 | 97.1 | 7.1 | 40.3 | 3.0 |
| −1 1 2 | 3.9730 | 22.36 | 2 | 59.5 | 2.6 | 21.9 | 0.9 |
| 2 1 −1 | 3.9550 | 22.46 | 2 | 119.1 | 10.4 | 33.6 | 2.0 |
| 1 3 1 | 3.8780 | 22.91 | 2 | 75.2 | 4.0 | 37.7 | 2.4 |
| 2 1 3 | 3.8218 | 23.26 | 2 | 93.5 | 6.0 | 17.8 | 0.5 |
| 3 1 1 | 3.8160 | 23.29 | 2 | 85.0 | 4.9 | 33.1 | 1.8 |
| 1 1 −2 | 3.7503 | 23.71 | 2 | 63.8 | 2.7 | 28.4 | 1.3 |
| 2 3 1 | 3.6809 | 24.16 | 2 | 114.8 | 8.3 | 61.4 | 5.8 |
| 3 2 1 | 3.6393 | 24.44 | 2 | 112.3 | 7.7 | 31.9 | 1.5 |
| −2 1 1 | 3.6128 | 24.62 | 2 | 120.0 | 8.7 | 51.6 | 4.0 |
| 1 3 0 | 3.5882 | 24.79 | 2 | 88.6 | 4.7 | 20.5 | 0.6 |
| 3 0 1 | 3.5231 | 25.26 | 2 | 90.6 | 4.7 | 25.3 | 0.9 |
| 0 0 3 | 3.5226 | 25.26 | 2 | 66.3 | 2.5 | 27.6 | 1.1 |
| 2 −1 2 | 3.5064 | 25.38 | 2 | 84.2 | 4.0 | 11.1 | 0.2 |
| 2 0 3 | 3.4456 | 25.84 | 2 | 87.1 | 4.2 | 43.2 | 2.5 |
| 0 3 0 | 3.4450 | 25.84 | 2 | 95.3 | 5.0 | 25.2 | 0.9 |
| −1 2 2 | 3.3794 | 26.35 | 2 | 123.1 | 7.9 | 44.2 | 2.6 |
| 3 0 2 | 3.3462 | 26.62 | 2 | 82.1 | 3.5 | 12.0 | 0.2 |
| 0 2 3 | 3.3360 | 26.70 | 2 | 128.5 | 8.4 | 43.7 | 2.4 |
| 2 3 0 | 3.3146 | 26.88 | 2 | 64.4 | 2.1 | 24.8 | 0.8 |
| 0 3 2 | 3.2988 | 27.01 | 2 | 80.1 | 3.2 | 8.6 | 0.1 |
| 0 2 −2 | 3.2960 | 27.03 | 2 | 78.4 | 3.1 | 31.1 | 1.2 |
| 3 2 3 | 3.2948 | 27.04 | 2 | 105.1 | 5.5 | 25.6 | 0.8 |
| 3 3 2 | 3.2323 | 27.57 | 2 | 80.1 | 3.1 | 35.3 | 1.5 |
| 1 3 3 | 3.1965 | 27.89 | 2 | 101.9 | 4.8 | 44.1 | 2.3 |
| 1 −2 2 | 3.1469 | 28.34 | 2 | 83.3 | 3.1 | 36.5 | 1.5 |
| 1 2 −2 | 3.1150 | 28.63 | 2 | 70.5 | 2.2 | 22.0 | 0.5 |
| 1 3 −1 | 3.0606 | 29.15 | 2 | 398.3 | 67.1 | 274.5 | 81.5 |
| 0 3 −1 | 3.0528 | 29.23 | 2 | 88.5 | 3.3 | 34.6 | 1.3 |
| 2 1 −2 | 3.0490 | 29.27 | 2 | 79.3 | 2.6 | 34.8 | 1.3 |
| 3 3 3 | 3.0390 | 29.37 | 2 | 413.3 | 71.2 | 285.2 | 86.8 |
| −1 1 3 | 3.0225 | 29.53 | 2 | 492.8 | 100.0 | 307.8 | 100.0 |
| −2 1 2 | 3.0034 | 29.72 | 2 | 80.3 | 2.6 | 34.6 | 1.2 |
| 3 −1 1 | 2.9991 | 29.77 | 2 | 449.7 | 81.9 | 297.5 | 92.0 |
| 2 2 4 | 2.9797 | 29.96 | 2 | 77.9 | 2.4 | 19.5 | 0.4 |
| 3 −1 0 | 2.9406 | 30.37 | 2 | 74.9 | 2.2 | 37.9 | 1.4 |
| 3 0 3 | 2.9366 | 30.41 | 2 | 91.1 | 3.2 | 23.2 | 0.5 |
| 2 4 2 | 2.8915 | 30.90 | 2 | 74.4 | 2.1 | 19.6 | 0.4 |
| 4 2 2 | 2.8686 | 31.15 | 2 | 102.4 | 3.8 | 40.4 | 1.6 |
| 1 4 1 | 2.8652 | 31.19 | 2 | 92.4 | 3.1 | 45.5 | 2.0 |
| 0 3 3 | 2.8563 | 31.29 | 2 | 111.6 | 4.5 | 38.2 | 1.4 |
| 2 4 1 | 2.8443 | 31.43 | 2 | 107.2 | 4.1 | 38.5 | 1.4 |
| 1 4 2 | 2.8415 | 31.46 | 2 | 122.9 | 5.4 | 57.1 | 3.1 |
| 3 3 0 | 2.8362 | 31.52 | 2 | 99.0 | 3.5 | 60.6 | 3.4 |
| 3 −1 2 | 2.8327 | 31.56 | 2 | 161.5 | 9.3 | 76.2 | 5.4 |
| 1 −3 1 | 2.7974 | 31.97 | 2 | 83.3 | 2.4 | 22.9 | 0.5 |
| 4 2 1 | 2.7928 | 32.02 | 2 | 107.2 | 4.0 | 29.4 | 0.8 |
| 2 3 4 | 2.7776 | 32.20 | 2 | 111.3 | 4.2 | 29.7 | 0.8 |
| −1 3 2 | 2.7682 | 32.31 | 2 | 77.8 | 2.1 | 18.7 | 0.3 |
| 2 0 4 | 2.7233 | 32.86 | 2 | 131.9 | 5.7 | 193.2 | 32.2 |
| 1 4 0 | 2.6950 | 33.22 | 2 | 96.3 | 3.0 | 20.5 | 0.4 |
| 3 3 4 | 2.6846 | 33.35 | 2 | 149.9 | 7.1 | 52.0 | 2.3 |
| −2 2 2 | 2.6670 | 33.58 | 2 | 81.8 | 2.1 | 32.2 | 0.9 |
| 3 4 3 | 2.6429 | 33.89 | 2 | 85.0 | 2.2 | 35.4 | 1.0 |
| 4 3 3 | 2.6408 | 33.92 | 2 | 98.1 | 2.9 | 67.6 | 3.7 |
| 1 4 3 | 2.6371 | 33.97 | 2 | 94.9 | 2.7 | 47.4 | 1.8 |
| 0 2 −3 | 2.6152 | 34.26 | 2 | 81.4 | 2.0 | 41.8 | 1.4 |
| 0 4 2 | 2.5991 | 34.48 | 2 | 96.1 | 2.7 | 181.2 | 25.9 |
| 4 3 1 | 2.5972 | 34.51 | 2 | 94.1 | 2.6 | 29.3 | 0.7 |
| 0 3 −2 | 2.5971 | 34.51 | 2 | 116.8 | 4.0 | 67.9 | 3.6 |
| 4 2 0 | 2.5581 | 35.05 | 2 | 146.3 | 6.1 | 201.4 | 31.1 |
| 1 3 −2 | 2.5503 | 35.16 | 2 | 157.4 | 7.0 | 76.3 | 4.4 |
| 3 −2 1 | 2.4959 | 35.95 | 2 | 90.4 | 2.2 | 47.6 | 1.7 |
| 3 0 4 | 2.4959 | 35.95 | 2 | 87.7 | 2.1 | 53.5 | 2.1 |
| 1 −1 4 | 2.4788 | 36.21 | 2 | 117.8 | 3.7 | 58.3 | 2.5 |
| 2 −1 4 | 2.3972 | 37.49 | 2 | 113.4 | 3.2 | 47.9 | 1.6 |
| −3 2 1 | 2.3704 | 37.93 | 2 | 102.0 | 2.5 | 32.8 | 0.7 |
| 2 3 −2 | 2.3624 | 38.06 | 2 | 100.5 | 2.4 | 43.5 | 1.2 |
| 4 −1 0 | 2.2884 | 39.34 | 2 | 101.4 | 2.3 | 30.8 | 0.6 |
| 2 5 1 | 2.2814 | 39.47 | 2 | 103.6 | 2.3 | 36.4 | 0.8 |
| 2 5 3 | 2.2784 | 39.52 | 2 | 105.7 | 2.4 | 49.7 | 1.5 |
| 5 1 2 | 2.2528 | 39.99 | 2 | 109.0 | 2.5 | 44.0 | 1.2 |
| 5 3 2 | 2.2476 | 40.09 | 2 | 109.5 | 2.5 | 45.2 | 1.2 |
| 4 3 5 | 2.1813 | 41.36 | 2 | 89.0 | 1.6 | 60.1 | 2.1 |
| −1 3 4 | 2.1231 | 42.55 | 2 | 94.9 | 1.7 | 65.0 | 2.3 |
| 3 0 −3 | 2.1097 | 42.83 | 2 | 106.3 | 2.1 | 58.6 | 1.8 |
| 4 4 5 | 2.0845 | 43.37 | 2 | 107.5 | 2.0 | 47.6 | 1.2 |
| 2 −3 3 | 2.0249 | 44.72 | 2 | 138.6 | 3.2 | 60.0 | 1.8 |
| 2 3 6 | 1.9750 | 45.91 | 2 | 146.2 | 3.3 | 58.4 | 1.6 |
| −4 2 1 | 1.9432 | 46.71 | 2 | 117.3 | 2.1 | 65.7 | 2.0 |
| 1 2 6 | 1.9384 | 46.83 | 2 | 134.7 | 2.7 | 58.3 | 1.6 |
| 4 4 −1 | 1.9143 | 47.46 | 2 | 116.9 | 2.0 | 59.2 | 1.6 |
| 3 4 6 | 1.9097 | 47.58 | 2 | 51.5 | 0.4 | 69.9 | 2.2 |
| 2 4 6 | 1.8809 | 48.35 | 2 | 379.8 | 20.0 | 270.2 | 31.6 |
| 2 −4 2 | 1.8796 | 48.39 | 2 | 385.4 | 20.6 | 276.1 | 33.0 |
| 2 2 −4 | 1.8751 | 48.51 | 2 | 333.2 | 15.3 | 252.3 | 27.4 |
| 1 6 1 | 1.8614 | 48.89 | 2 | 144.3 | 2.8 | 80.2 | 2.7 |
| 6 2 4 | 1.8541 | 49.10 | 2 | 385.6 | 19.9 | 282.9 | 33.8 |
| 1 1 −5 | 1.8527 | 49.14 | 2 | 116.5 | 1.8 | 72.8 | 2.2 |
| 4 6 2 | 1.8404 | 49.49 | 2 | 360.3 | 17.1 | 259.3 | 28.0 |
| −4 2 2 | 1.8064 | 50.48 | 2 | 414.1 | 21.6 | 302.5 | 36.9 |
| 4 6 1 | 1.7658 | 51.73 | 2 | 120.2 | 1.7 | 76.7 | 2.3 |
| 2 5 −2 | 1.7523 | 52.16 | 2 | 116.0 | 1.6 | 82.6 | 2.6 |
| 6 2 5 | 1.7519 | 52.17 | 2 | 153.0 | 2.7 | 87.3 | 2.9 |
| 2 −4 3 | 1.7289 | 52.92 | 2 | 159.9 | 2.9 | 101.1 | 3.8 |
| 1 2 −5 | 1.7216 | 53.16 | 2 | 97.5 | 1.1 | 74.1 | 2.0 |
| 5 6 2 | 1.7156 | 53.36 | 2 | 114.5 | 1.5 | 89.4 | 2.9 |
| 3 7 4 | 1.6399 | 56.03 | 2 | 125.0 | 1.5 | 82.4 | 2.3 |
| 1 −3 5 | 1.6332 | 56.28 | 2 | 235.4 | 5.4 | 187.1 | 11.8 |
| 1 1 7 | 1.6278 | 56.49 | 2 | 204.4 | 4.1 | 185.2 | 11.5 |
| 5 3 7 | 1.6234 | 56.66 | 2 | 242.2 | 5.7 | 196.0 | 12.8 |
| 5 −1 5 | 1.6168 | 56.91 | 2 | 215.8 | 4.5 | 195.1 | 12.6 |
| 2 2 −5 | 1.6086 | 57.22 | 2 | 142.4 | 1.9 | 83.9 | 2.3 |
| 1 7 1 | 1.5809 | 58.32 | 2 | 247.5 | 5.5 | 203.4 | 13.2 |
| 3 7 5 | 1.5783 | 58.43 | 2 | 191.0 | 3.3 | 173.6 | 9.6 |
| 5 5 −1 | 1.5657 | 58.94 | 2 | 239.7 | 5.1 | 194.1 | 11.9 |
| −1 5 5 | 1.5651 | 58.97 | 2 | 202.1 | 3.6 | 184.6 | 10.7 |
| −3 5 1 | 1.5614 | 59.12 | 2 | 232.4 | 4.7 | 202.4 | 12.8 |
| 7 5 3 | 1.5566 | 59.32 | 2 | 200.2 | 3.5 | 185.4 | 10.7 |
| 5 1 −3 | 1.5499 | 59.60 | 2 | 200.6 | 3.5 | 193.8 | 11.6 |
| 7 1 1 | 1.5408 | 59.99 | 2 | 203.8 | 3.5 | 201.6 | 12.4 |
| 2 6 −2 | 1.5303 | 60.45 | 2 | 52.1 | 0.2 | 111.7 | 3.8 |
| 6 6 6 | 1.5195 | 60.92 | 2 | 81.1 | 0.5 | 141.9 | 6.0 |
| −2 2 6 | 1.5112 | 61.29 | 2 | 79.1 | 0.5 | 140.1 | 5.8 |
| 6 −2 2 | 1.4995 | 61.82 | 2 | 49.9 | 0.2 | 130.2 | 5.0 |
| 4 0 8 | 1.3617 | 68.90 | 2 | 178.7 | 2.0 | 161.1 | 6.5 |

### Limits

As a test, six supercells were drawn from the harmonic phonons' own distribution of displacements, with zero-point motion. This is the rms force that the harmonic constants miss in them, as a share of the whole, at the first of 100, 300 and 600 K where it passes 40%. A large share need not shift an element's mean frequency much.

| T (K) | All atoms of ordering F3-2 | B | Al | P | Cl | Co | Cu |
| --- | --- | --- | --- | --- | --- | --- | --- |
| 300 | 37% | 22% | 24% | 28% | 38% | 30% | 57% |
| 600 | 55% | 33% | 34% | 38% | 57% | 41% | 75% |

| T (K) | All atoms of ordering F3-1 | B | Al | P | Cl | Co | Cu |
| --- | --- | --- | --- | --- | --- | --- | --- |
| 300 | 43% | 29% | 28% | 30% | 44% | 31% | 66% |

Texture, absorption, anomalous scattering and diffuse scattering are left out. Each ordering is periodic, so lines that come only from its order would be weaker, broader or absent in a disordered sample. The neutron pattern is the nuclei's alone, with no magnetic lines. Neutrons are strongly absorbed by natural B, and that absorption is left out. In ordering F3-2 55% of the rms force at 600 K isn't harmonic, so its values at that temperature and above are rough. For Cu in ordering F3-2 57% of the rms force isn't harmonic at 300 K, so that element's motion is rough from there. In ordering F3-1 43% of the rms force at 300 K isn't harmonic, so its values at that temperature and above are rough. No separate long-range electric term is added to the phonons, so the splitting of longitudinal from transverse optical modes is missing at Γ and rough near it. Fluorescence from Co would raise the background at this wavelength (copper Kα₁).

## Local structure and the atoms' vibrations of polymorph F3

The phonons here are calculated in the learned interatomic potential that was used for the structure search.

Total scattering and X-ray absorption fine structure see distances between atoms, blurred by vibration. Neighbours tend to move together, so the blur is less than their separate motions would give. For two atoms joined by the unit vector d, the mean square relative displacement is σ² = d·U₁·d + d·U₂·d − 2⟨(d·u₁)(d·u₂)⟩, where U is an atom's own mean square displacement and the last term is summed over all the phonons with their phases.

Polymorph F3 is an ensemble of orderings. This covers ordering F3-2 (P1, 54 atoms) and ordering F3-1 (P1, 54 atoms), which stand for 71% and 26% of its weight at 300 K, each for itself and for any uncalculated orderings that are assigned to it.

### Ordering F3-2

The phonons are the learned potential's, from a supercell of 324 atoms and a mesh of 6×6×6 wave vectors. Distances are those of its static structure, with no thermal expansion.

#### Near contacts

Each row is a set of contacts that symmetry makes equal, in the first shell of its two elements. Two elements are listed if their shortest distance is within 1.25 times the larger of their nearest-neighbour distances. A shell ends at the widest gap in their distances that begins within 1.35 times the shortest. σ² is in Å². The last column is the share of the two atoms' separate motion at 300 K that their moving together removes.

| Pair | Length (Å) | In the primitive cell | σ² at 20 K | σ² at 100 K | σ² at 200 K | σ² at 300 K | σ² at 450 K | σ² at 600 K | Correlation |
| --- | --- | --- | --- | --- | --- | --- | --- | --- | --- |
| B–Cl | 1.824 | 1 | 0.0029 | 0.0029 | 0.0031 | 0.0033 | 0.0040 | 0.0047 | 95% |
| B–Cl | 1.842 | 1 | 0.0030 | 0.0030 | 0.0031 | 0.0034 | 0.0040 | 0.0047 | 94% |
| B–Cl | 1.847 | 1 | 0.0030 | 0.0031 | 0.0032 | 0.0034 | 0.0041 | 0.0049 | 93% |
| B–Cl | 1.851 | 1 | 0.0031 | 0.0031 | 0.0032 | 0.0035 | 0.0041 | 0.0050 | 93% |
| B–Cl | 1.855 | 1 | 0.0031 | 0.0031 | 0.0032 | 0.0035 | 0.0042 | 0.0051 | 93% |
| B–Cl | 1.860 | 1 | 0.0031 | 0.0031 | 0.0033 | 0.0036 | 0.0043 | 0.0051 | 91% |
| B–Cl | 1.871 | 1 | 0.0032 | 0.0033 | 0.0034 | 0.0038 | 0.0045 | 0.0055 | 93% |
| B–Cl | 1.894 | 1 | 0.0035 | 0.0035 | 0.0037 | 0.0041 | 0.0051 | 0.0062 | 91% |
| Al–Cl | 2.095 | 1 | 0.0021 | 0.0021 | 0.0022 | 0.0025 | 0.0031 | 0.0039 | 95% |
| Al–Cl | 2.095 | 1 | 0.0021 | 0.0021 | 0.0022 | 0.0025 | 0.0031 | 0.0038 | 95% |
| Al–Cl | 2.133 | 1 | 0.0023 | 0.0023 | 0.0025 | 0.0028 | 0.0036 | 0.0045 | 93% |
| Al–Cl | 2.137 | 1 | 0.0023 | 0.0023 | 0.0025 | 0.0030 | 0.0038 | 0.0047 | 95% |
| Al–Cl | 2.149 | 1 | 0.0024 | 0.0024 | 0.0026 | 0.0030 | 0.0039 | 0.0049 | 95% |
| Al–Cl | 2.156 | 1 | 0.0024 | 0.0024 | 0.0027 | 0.0031 | 0.0040 | 0.0051 | 93% |
| Al–Cl | 2.156 | 1 | 0.0024 | 0.0024 | 0.0027 | 0.0031 | 0.0040 | 0.0050 | 94% |
| Al–Cl | 2.158 | 1 | 0.0024 | 0.0025 | 0.0027 | 0.0032 | 0.0041 | 0.0051 | 94% |
| Al–Cl | 2.163 | 1 | 0.0024 | 0.0025 | 0.0027 | 0.0032 | 0.0041 | 0.0052 | 94% |
| Al–Cl | 2.164 | 1 | 0.0024 | 0.0025 | 0.0027 | 0.0032 | 0.0041 | 0.0051 | 93% |
| Al–Cl | 2.165 | 1 | 0.0025 | 0.0025 | 0.0027 | 0.0032 | 0.0041 | 0.0052 | 95% |
| Al–Cl | 2.166 | 1 | 0.0024 | 0.0025 | 0.0027 | 0.0032 | 0.0041 | 0.0052 | 94% |
| P–Cl | 1.929 | 1 | 0.0016 | 0.0016 | 0.0016 | 0.0018 | 0.0021 | 0.0025 | 97% |
| P–Cl | 1.932 | 1 | 0.0016 | 0.0016 | 0.0016 | 0.0018 | 0.0021 | 0.0026 | 97% |
| P–Cl | 1.935 | 1 | 0.0016 | 0.0016 | 0.0017 | 0.0018 | 0.0021 | 0.0026 | 98% |
| P–Cl | 1.940 | 1 | 0.0016 | 0.0016 | 0.0017 | 0.0018 | 0.0022 | 0.0026 | 97% |
| P–Cl | 2.001 | 1 | 0.0019 | 0.0019 | 0.0020 | 0.0022 | 0.0027 | 0.0034 | 97% |
| P–Cl | 2.026 | 1 | 0.0020 | 0.0020 | 0.0021 | 0.0024 | 0.0030 | 0.0037 | 97% |
| P–Cl | 2.026 | 1 | 0.0020 | 0.0020 | 0.0021 | 0.0024 | 0.0030 | 0.0037 | 96% |
| Cu–P | 2.165 | 1 | 0.0024 | 0.0026 | 0.0033 | 0.0044 | 0.0060 | 0.0078 | 92% |
| Co–Cl | 2.236 | 1 | 0.0023 | 0.0024 | 0.0028 | 0.0036 | 0.0049 | 0.0063 | 95% |
| Co–Cl | 2.249 | 1 | 0.0024 | 0.0024 | 0.0030 | 0.0038 | 0.0052 | 0.0066 | 93% |
| Co–Cl | 2.254 | 1 | 0.0024 | 0.0025 | 0.0030 | 0.0038 | 0.0053 | 0.0068 | 94% |
| Co–Cl | 2.295 | 1 | 0.0026 | 0.0027 | 0.0035 | 0.0045 | 0.0063 | 0.0081 | 90% |
| Co–Cl | 2.296 | 1 | 0.0026 | 0.0028 | 0.0035 | 0.0046 | 0.0064 | 0.0083 | 91% |
| Co–Cl | 2.300 | 1 | 0.0027 | 0.0028 | 0.0036 | 0.0047 | 0.0065 | 0.0084 | 93% |
| Co–Cl | 2.311 | 1 | 0.0027 | 0.0029 | 0.0037 | 0.0049 | 0.0069 | 0.0089 | 91% |
| Co–Cl | 2.338 | 1 | 0.0029 | 0.0032 | 0.0043 | 0.0057 | 0.0081 | 0.0106 | 89% |
| Cu–Cl | 2.141 | 1 | 0.0022 | 0.0025 | 0.0031 | 0.0041 | 0.0056 | 0.0073 | 95% |
| Cu–Cl | 2.164 | 1 | 0.0024 | 0.0027 | 0.0035 | 0.0046 | 0.0065 | 0.0084 | 95% |
| Cu–Cl | 2.205 | 1 | 0.0030 | 0.0043 | 0.0067 | 0.0093 | 0.0135 | 0.0178 | 90% |
| Cu–Cl | 2.234 | 1 | 0.0027 | 0.0030 | 0.0040 | 0.0054 | 0.0076 | 0.0098 | 92% |
| Cu–Cl | 2.243 | 1 | 0.0036 | 0.0061 | 0.0102 | 0.0146 | 0.0215 | 0.0284 | 90% |
| Cu–Cl | 2.279 | 1 | 0.0033 | 0.0039 | 0.0057 | 0.0079 | 0.0113 | 0.0148 | 88% |
| Cu–Cl | 2.289 | 1 | 0.0034 | 0.0041 | 0.0060 | 0.0083 | 0.0120 | 0.0158 | 86% |
| Cu–Cl | 2.322 | 1 | 0.0038 | 0.0048 | 0.0073 | 0.0103 | 0.0149 | 0.0197 | 83% |
| Cu–Cl | 2.322 | 1 | 0.0038 | 0.0051 | 0.0080 | 0.0113 | 0.0165 | 0.0218 | 83% |
| Cu–Cl | 2.324 | 1 | 0.0039 | 0.0053 | 0.0084 | 0.0119 | 0.0174 | 0.0229 | 82% |
| Cu–Cl | 2.324 | 1 | 0.0037 | 0.0047 | 0.0071 | 0.0099 | 0.0144 | 0.0190 | 85% |
| Cu–Cl | 2.325 | 1 | 0.0038 | 0.0050 | 0.0078 | 0.0109 | 0.0159 | 0.0210 | 84% |
| Cu–Cl | 2.329 | 1 | 0.0038 | 0.0052 | 0.0081 | 0.0115 | 0.0167 | 0.0220 | 85% |
| Cu–Cl | 2.336 | 1 | 0.0040 | 0.0053 | 0.0084 | 0.0119 | 0.0173 | 0.0228 | 83% |
| Cu–Cl | 2.337 | 1 | 0.0039 | 0.0051 | 0.0079 | 0.0112 | 0.0162 | 0.0214 | 85% |
| Cu–Cl | 2.341 | 1 | 0.0040 | 0.0052 | 0.0081 | 0.0114 | 0.0166 | 0.0219 | 84% |
| Cu–Cl | 2.346 | 1 | 0.0040 | 0.0053 | 0.0083 | 0.0118 | 0.0172 | 0.0227 | 84% |
| Cu–Cl | 2.348 | 1 | 0.0044 | 0.0063 | 0.0104 | 0.0150 | 0.0220 | 0.0290 | 84% |
| Cu–Cl | 2.351 | 1 | 0.0042 | 0.0058 | 0.0093 | 0.0133 | 0.0195 | 0.0257 | 81% |
| Cu–Cl | 2.353 | 1 | 0.0042 | 0.0059 | 0.0096 | 0.0138 | 0.0202 | 0.0267 | 81% |
| Cu–Cl | 2.353 | 1 | 0.0041 | 0.0055 | 0.0087 | 0.0123 | 0.0180 | 0.0238 | 81% |
| Cu–Cl | 2.354 | 1 | 0.0043 | 0.0059 | 0.0095 | 0.0135 | 0.0198 | 0.0262 | 83% |
| Cu–Cl | 2.367 | 1 | 0.0043 | 0.0058 | 0.0092 | 0.0131 | 0.0192 | 0.0254 | 84% |
| Cu–Cl | 2.367 | 1 | 0.0043 | 0.0060 | 0.0098 | 0.0139 | 0.0204 | 0.0270 | 83% |
| Cu–Cl | 2.372 | 1 | 0.0045 | 0.0065 | 0.0106 | 0.0153 | 0.0224 | 0.0297 | 83% |
| Cu–Cl | 2.378 | 1 | 0.0047 | 0.0072 | 0.0121 | 0.0174 | 0.0256 | 0.0339 | 76% |
| Cu–Cl | 2.380 | 1 | 0.0048 | 0.0073 | 0.0124 | 0.0178 | 0.0263 | 0.0348 | 83% |
| Cu–Cl | 2.389 | 1 | 0.0049 | 0.0073 | 0.0123 | 0.0178 | 0.0262 | 0.0347 | 77% |
| Cu–Cl | 2.399 | 1 | 0.0047 | 0.0068 | 0.0114 | 0.0163 | 0.0240 | 0.0318 | 74% |
| Cu–Cl | 2.429 | 1 | 0.0048 | 0.0071 | 0.0119 | 0.0172 | 0.0253 | 0.0335 | 76% |
| Cu–Cl | 2.437 | 1 | 0.0106 | 0.0328 | 0.0631 | 0.0940 | 0.1404 | 0.1870 | 66% |
| Cu–Cl | 2.478 | 1 | 0.0055 | 0.0090 | 0.0157 | 0.0228 | 0.0337 | 0.0447 | 71% |
| Cu–Cl | 2.777 | 1 | 0.0107 | 0.0292 | 0.0560 | 0.0833 | 0.1245 | 0.1657 | 33% |
| Cu–Cu | 2.552 | 1 | 0.0040 | 0.0057 | 0.0097 | 0.0140 | 0.0207 | 0.0274 | 88% |

Where a shell is narrow, a measurement sees its thermal σ² and the static variance of its lengths added together. By kind, and split at any gap of over 0.2 Å, these are:

| Pair | Contacts in the primitive cell | Mean length (Å) | Static variance (Å²) | Thermal σ² at 20 K (Å²) | At 300 K | Range of lengths (Å) | Range of σ² at 300 K |
| --- | --- | --- | --- | --- | --- | --- | --- |
| B–Cl | 8 | 1.855 | 0.0004 | 0.0031 | 0.0036 | 1.824 to 1.894 | 0.0033 to 0.0041 |
| Al–Cl | 12 | 2.145 | 0.0006 | 0.0023 | 0.0030 | 2.095 to 2.166 | 0.0025 to 0.0032 |
| P–Cl | 7 | 1.970 | 0.0018 | 0.0018 | 0.0020 | 1.929 to 2.026 | 0.0018 to 0.0024 |
| Cu–P | 1 | 2.165 | 0.0000 | 0.0024 | 0.0044 | 2.165 to 2.165 | 0.0044 to 0.0044 |
| Co–Cl | 8 | 2.285 | 0.0011 | 0.0026 | 0.0044 | 2.236 to 2.338 | 0.0036 to 0.0057 |
| Cu–Cl from 2.14 Å | 32 | 2.332 | 0.0051 | 0.0042 | 0.0150 | 2.141 to 2.478 | 0.0041 to 0.0940 |
| Cu–Cl from 2.78 Å | 1 | 2.777 | 0.0000 | 0.0107 | 0.0833 | 2.777 to 2.777 | 0.0833 to 0.0833 |
| Cu–Cu | 1 | 2.552 | 0.0000 | 0.0040 | 0.0140 | 2.552 to 2.552 | 0.0140 to 0.0140 |

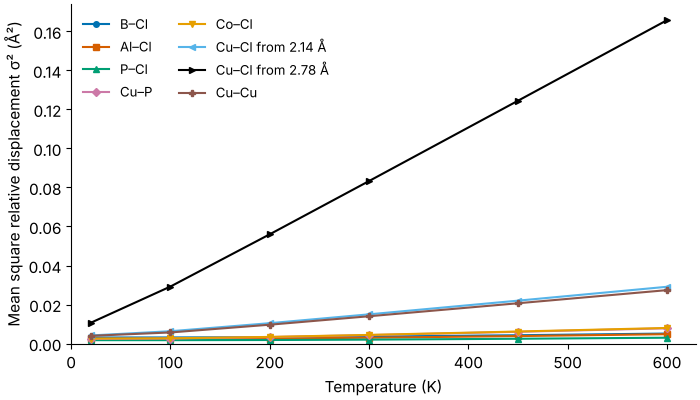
The mean σ² of each kind of near contact in ordering F3-2. A stiff bond has a small value that rises slowly.

#### Pair distribution

Every pair within 13.5 Å adds a Gaussian of variance σ² at its distance. With ρᵢⱼ(r) the pairs of two elements per Å and per atom, each counted from both of its atoms, ρ the atoms per Å³ and w an element's weight, G(r) = Σ wᵢ·wⱼ·ρᵢⱼ(r)/(⟨w⟩²·r) − 4πr·ρ. Here ρ = 1/23.880. For X-rays w is taken as the atomic number, and for neutrons it is the natural element's scattering length in pymatgen's table. At 300 K, in 1/Å²:

| r (Å) | X-rays | neutrons |
| --- | --- | --- |
| 1.20 | −0.63 | −0.63 |
| 1.30 | −0.68 | −0.68 |
| 1.40 | −0.74 | −0.74 |
| 1.50 | −0.79 | −0.79 |
| 1.60 | −0.84 | −0.84 |
| 1.70 | −0.88 | −0.86 |
| 1.80 | −0.76 | −0.41 |
| 1.90 | −0.39 | −0.05 |
| 2.00 | −0.43 | −0.46 |
| 2.10 | 0.34 | −0.05 |
| 2.20 | 1.54 | 0.57 |
| 2.30 | 1.86 | 0.65 |
| 2.40 | 0.83 | 0.16 |
| 2.50 | −0.34 | −0.64 |
| 2.60 | −0.98 | −1.12 |
| 2.70 | −1.26 | −1.33 |
| 2.80 | −1.36 | −1.39 |
| 2.90 | −1.21 | −1.16 |
| 3.00 | −0.74 | −0.43 |
| 3.10 | −0.57 | −0.16 |
| 3.20 | −0.70 | −0.38 |
| 3.30 | −0.56 | −0.26 |
| 3.40 | 0.20 | 0.69 |
| 3.50 | 1.08 | 1.68 |
| 3.60 | 1.55 | 2.06 |
| 3.70 | 1.66 | 2.00 |
| 3.80 | 1.54 | 1.79 |
| 3.90 | 1.25 | 1.41 |
| 4.00 | 0.89 | 0.92 |
| 4.10 | 0.59 | 0.51 |
| 4.20 | 0.41 | 0.24 |
| 4.30 | 0.26 | 0.02 |
| 4.40 | 0.07 | −0.22 |
| 4.50 | −0.16 | −0.48 |
| 4.60 | −0.43 | −0.74 |
| 4.70 | −0.69 | −0.95 |
| 4.80 | −0.87 | −1.05 |
| 4.90 | −0.93 | −1.03 |
| 5.00 | −0.88 | −0.91 |
| 5.10 | −0.80 | −0.79 |
| 5.20 | −0.77 | −0.75 |
| 5.30 | −0.77 | −0.77 |
| 5.40 | −0.69 | −0.75 |
| 5.50 | −0.52 | −0.68 |
| 5.60 | −0.33 | −0.58 |
| 5.70 | −0.18 | −0.44 |
| 5.80 | −0.08 | −0.25 |
| 5.90 | 0.01 | 0.00 |
| 6.00 | 0.16 | 0.32 |
| 6.10 | 0.37 | 0.67 |
| 6.20 | 0.65 | 1.03 |
| 6.30 | 0.92 | 1.30 |
| 6.40 | 1.09 | 1.42 |
| 6.50 | 1.09 | 1.33 |
| 6.60 | 0.89 | 1.06 |
| 6.70 | 0.54 | 0.67 |
| 6.80 | 0.13 | 0.26 |
| 6.90 | −0.21 | −0.10 |
| 7.00 | −0.42 | −0.34 |
| 7.10 | −0.46 | −0.41 |
| 7.20 | −0.35 | −0.35 |
| 7.30 | −0.16 | −0.20 |
| 7.40 | 0.03 | −0.04 |
| 7.50 | 0.17 | 0.08 |
| 7.60 | 0.25 | 0.15 |
| 7.70 | 0.26 | 0.16 |
| 7.80 | 0.24 | 0.13 |
| 7.90 | 0.19 | 0.08 |
| 8.00 | 0.10 | 0.00 |

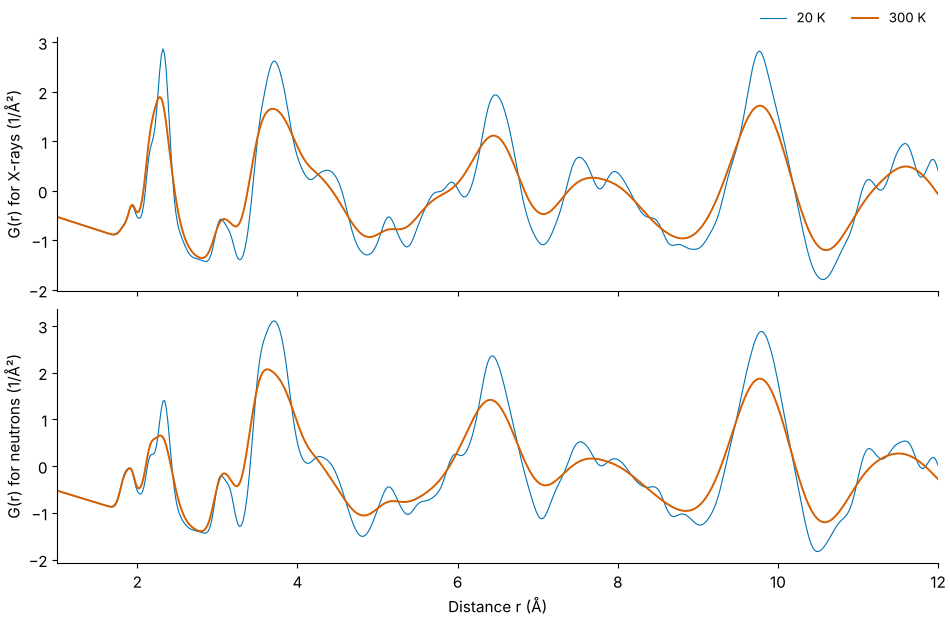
The reduced pair distribution function of ordering F3-2 at 20 and 300 K, weighted for X-rays and for neutrons. The peaks' widths come from harmonic vibration alone, with no instrument's blur.

#### Kinetic energies and isotopes

An atom's kinetic energy K is half of its share of every mode's energy, and its mean force constant is its mass times its mean square angular frequency. K exceeds the classical 3kT/2 by an amount that, when hot, goes as the force constant over the mass, so among one element's sites the stiffest draws the heavy isotopes most. Modes too soft to count elsewhere are given their classical energy here. For a nominal isotope one unit heavier than the element's mean mass m, whether or not it has one, ln β = (K/kT − 3/2)/(m + 1), to first order in the mass. For the first site below at 300 K that is (66.415/25.852 − 1.5)/(10.81 + 1) = 90.52×10⁻³. Between two phases at equilibrium the difference of their 1000 ln β is the vibrational part of the fractionation, per thousand. In the heaviest elements the nucleus's size matters more.

| Element | Atoms | Nearest neighbour (Å) | K at 20 K (meV) | K at 300 K | K at 600 K | Force constant (N/m) | 1000 ln β at 300 K | At 600 K |
| --- | --- | --- | --- | --- | --- | --- | --- | --- |
| B | 1 | 1.824 | 58.964 | 66.415 | 93.089 | 279 | 90.52 | 25.44 |
| B | 1 | 1.842 | 59.063 | 66.415 | 93.066 | 278 | 90.52 | 25.40 |
| Al | 1 | 2.095 | 34.346 | 50.397 | 83.746 | 271 | 16.06 | 4.28 |
| Al | 1 | 2.133 | 34.357 | 50.374 | 83.728 | 270 | 16.03 | 4.27 |
| Al | 1 | 2.095 | 34.229 | 50.333 | 83.710 | 269 | 15.97 | 4.25 |
| P | 1 | 2.001 | 35.959 | 51.584 | 84.426 | 346 | 15.49 | 4.16 |
| P | 1 | 1.929 | 44.954 | 58.090 | 88.273 | 548 | 23.36 | 6.48 |
| Cl | 1 | 2.001 | 17.277 | 42.913 | 79.742 | 125 | 4.39 | 1.16 |
| Cl | 1 | 2.295 | 17.844 | 41.933 | 79.162 | 91 | 3.35 | 0.85 |
| Cl | 1 | 1.847 | 19.653 | 43.257 | 79.906 | 135 | 4.75 | 1.25 |
| Cl | 1 | 1.851 | 19.248 | 43.214 | 79.882 | 133 | 4.71 | 1.23 |
| Cl | 1 | 2.166 | 16.964 | 42.151 | 79.300 | 99 | 3.58 | 0.93 |
| Cl | 1 | 2.026 | 16.299 | 42.555 | 79.543 | 114 | 4.01 | 1.05 |
| Cl | 1 | 2.141 | 16.647 | 41.988 | 79.202 | 93 | 3.41 | 0.87 |
| Cl | 1 | 2.133 | 17.374 | 42.404 | 79.442 | 107 | 3.85 | 1.00 |
| Cl | 1 | 1.932 | 19.436 | 44.122 | 80.425 | 166 | 5.67 | 1.52 |
| Cl | 1 | 2.095 | 15.968 | 42.263 | 79.389 | 105 | 3.70 | 0.97 |
| Cl | 1 | 2.236 | 16.440 | 41.826 | 79.115 | 88 | 3.23 | 0.83 |
| Cl | 1 | 2.158 | 17.092 | 42.166 | 79.308 | 100 | 3.60 | 0.93 |
| Cl | 1 | 1.842 | 20.052 | 43.502 | 80.039 | 142 | 5.01 | 1.32 |
| Cl | 1 | 1.929 | 19.826 | 44.232 | 80.486 | 169 | 5.79 | 1.55 |
| Cl | 1 | 2.296 | 16.862 | 41.607 | 78.995 | 81 | 3.00 | 0.76 |
| Cl | 1 | 1.894 | 20.268 | 43.353 | 79.930 | 135 | 4.86 | 1.26 |
| Cl | 1 | 2.137 | 16.232 | 42.101 | 79.286 | 99 | 3.53 | 0.92 |
| Cl | 1 | 1.860 | 19.586 | 43.163 | 79.850 | 131 | 4.65 | 1.22 |
| Cl | 1 | 2.156 | 17.026 | 42.139 | 79.295 | 99 | 3.57 | 0.92 |
| Cl | 1 | 2.205 | 16.065 | 41.778 | 79.090 | 87 | 3.18 | 0.81 |
| Cl | 1 | 2.165 | 17.361 | 42.293 | 79.372 | 103 | 3.73 | 0.96 |
| Cl | 1 | 2.156 | 16.435 | 42.131 | 79.293 | 99 | 3.56 | 0.92 |
| Cl | 1 | 1.940 | 19.065 | 43.966 | 80.336 | 160 | 5.51 | 1.48 |
| Cl | 1 | 2.289 | 17.739 | 41.897 | 79.143 | 90 | 3.31 | 0.84 |
| Cl | 1 | 1.824 | 18.253 | 42.989 | 79.787 | 128 | 4.47 | 1.18 |
| Cl | 1 | 2.163 | 17.042 | 42.164 | 79.306 | 100 | 3.59 | 0.93 |
| Cl | 1 | 1.871 | 19.027 | 42.912 | 79.712 | 123 | 4.39 | 1.14 |
| Cl | 1 | 2.026 | 16.839 | 42.592 | 79.559 | 115 | 4.05 | 1.06 |
| Cl | 1 | 2.325 | 17.562 | 41.715 | 79.047 | 84 | 3.12 | 0.79 |
| Cl | 1 | 1.855 | 19.372 | 43.143 | 79.843 | 131 | 4.63 | 1.21 |
| Cl | 1 | 2.149 | 16.691 | 42.165 | 79.313 | 100 | 3.59 | 0.93 |
| Cl | 1 | 2.164 | 16.916 | 42.139 | 79.294 | 99 | 3.57 | 0.92 |
| Cl | 1 | 2.249 | 16.926 | 42.065 | 79.240 | 95 | 3.49 | 0.89 |
| Cl | 1 | 2.164 | 17.437 | 42.323 | 79.376 | 103 | 3.76 | 0.97 |
| Cl | 1 | 2.095 | 15.163 | 42.112 | 79.314 | 101 | 3.54 | 0.93 |
| Cl | 1 | 1.935 | 19.294 | 44.087 | 80.405 | 165 | 5.63 | 1.51 |
| Co | 1 | 2.236 | 16.119 | 41.874 | 79.142 | 149 | 2.00 | 0.51 |
| Co | 1 | 2.249 | 16.163 | 41.894 | 79.155 | 151 | 2.01 | 0.52 |
| Cu | 1 | 2.341 | 8.548 | 39.641 | 77.992 | 44 | 0.52 | 0.13 |
| Cu | 1 | 2.141 | 11.236 | 40.759 | 78.578 | 104 | 1.19 | 0.31 |
| Cu | 1 | 2.279 | 8.710 | 39.704 | 78.024 | 47 | 0.56 | 0.14 |
| Cu | 1 | 2.289 | 8.721 | 39.712 | 78.029 | 48 | 0.56 | 0.14 |
| Cu | 1 | 2.324 | 8.573 | 39.642 | 77.993 | 44 | 0.52 | 0.13 |
| Cu | 1 | 2.165 | 11.171 | 40.358 | 78.362 | 82 | 0.95 | 0.24 |
| Cu | 1 | 2.325 | 8.587 | 39.653 | 77.998 | 45 | 0.52 | 0.13 |
| Cu | 1 | 2.205 | 9.566 | 40.085 | 78.222 | 68 | 0.78 | 0.20 |
| Cu | 1 | 2.322 | 8.740 | 39.690 | 78.017 | 47 | 0.55 | 0.14 |

### Ordering F3-1

The phonons are the learned potential's, from a supercell of 324 atoms and a mesh of 6×6×6 wave vectors. Distances are those of its static structure, with no thermal expansion.

#### Near contacts

Each row is a set of contacts that symmetry makes equal, in the first shell of its two elements. Two elements are listed if their shortest distance is within 1.25 times the larger of their nearest-neighbour distances. A shell ends at the widest gap in their distances that begins within 1.35 times the shortest. σ² is in Å². The last column is the share of the two atoms' separate motion at 300 K that their moving together removes.

| Pair | Length (Å) | In the primitive cell | σ² at 20 K | σ² at 100 K | σ² at 200 K | σ² at 300 K | σ² at 450 K | σ² at 600 K | Correlation |
| --- | --- | --- | --- | --- | --- | --- | --- | --- | --- |
| B–Cl | 1.798 | 1 | 0.0027 | 0.0027 | 0.0028 | 0.0029 | 0.0033 | 0.0039 | 95% |
| B–Cl | 1.834 | 1 | 0.0030 | 0.0030 | 0.0031 | 0.0034 | 0.0041 | 0.0049 | 94% |
| B–Cl | 1.846 | 1 | 0.0030 | 0.0030 | 0.0032 | 0.0034 | 0.0041 | 0.0049 | 93% |
| B–Cl | 1.850 | 1 | 0.0031 | 0.0031 | 0.0032 | 0.0035 | 0.0042 | 0.0050 | 93% |
| B–Cl | 1.874 | 1 | 0.0033 | 0.0033 | 0.0035 | 0.0038 | 0.0046 | 0.0056 | 92% |
| B–Cl | 1.876 | 1 | 0.0033 | 0.0033 | 0.0035 | 0.0038 | 0.0046 | 0.0056 | 92% |
| B–Cl | 1.883 | 1 | 0.0033 | 0.0034 | 0.0035 | 0.0039 | 0.0048 | 0.0058 | 91% |
| B–Cl | 1.892 | 1 | 0.0035 | 0.0035 | 0.0037 | 0.0041 | 0.0051 | 0.0062 | 92% |
| Al–Cl | 2.096 | 1 | 0.0021 | 0.0021 | 0.0022 | 0.0025 | 0.0031 | 0.0039 | 95% |
| Al–Cl | 2.133 | 1 | 0.0023 | 0.0023 | 0.0025 | 0.0029 | 0.0037 | 0.0046 | 94% |
| Al–Cl | 2.135 | 1 | 0.0023 | 0.0023 | 0.0025 | 0.0029 | 0.0037 | 0.0046 | 95% |
| Al–Cl | 2.137 | 1 | 0.0023 | 0.0023 | 0.0025 | 0.0029 | 0.0037 | 0.0046 | 94% |
| Al–Cl | 2.144 | 1 | 0.0023 | 0.0024 | 0.0026 | 0.0030 | 0.0039 | 0.0049 | 95% |
| Al–Cl | 2.147 | 1 | 0.0024 | 0.0024 | 0.0026 | 0.0030 | 0.0039 | 0.0049 | 94% |
| Al–Cl | 2.148 | 1 | 0.0024 | 0.0024 | 0.0026 | 0.0030 | 0.0039 | 0.0049 | 93% |
| Al–Cl | 2.156 | 1 | 0.0024 | 0.0024 | 0.0027 | 0.0031 | 0.0040 | 0.0050 | 94% |
| Al–Cl | 2.157 | 1 | 0.0024 | 0.0025 | 0.0027 | 0.0032 | 0.0041 | 0.0051 | 94% |
| Al–Cl | 2.158 | 1 | 0.0024 | 0.0024 | 0.0027 | 0.0031 | 0.0041 | 0.0051 | 94% |
| Al–Cl | 2.159 | 1 | 0.0024 | 0.0024 | 0.0027 | 0.0031 | 0.0041 | 0.0051 | 94% |
| Al–Cl | 2.166 | 1 | 0.0025 | 0.0025 | 0.0027 | 0.0032 | 0.0041 | 0.0052 | 95% |
| P–Cl | 1.931 | 1 | 0.0016 | 0.0016 | 0.0016 | 0.0018 | 0.0021 | 0.0025 | 97% |
| P–Cl | 1.933 | 1 | 0.0016 | 0.0016 | 0.0016 | 0.0018 | 0.0021 | 0.0025 | 98% |
| P–Cl | 1.935 | 1 | 0.0016 | 0.0016 | 0.0017 | 0.0018 | 0.0021 | 0.0026 | 98% |
| P–Cl | 1.938 | 1 | 0.0016 | 0.0016 | 0.0017 | 0.0018 | 0.0022 | 0.0026 | 97% |
| P–Cl | 2.000 | 1 | 0.0019 | 0.0019 | 0.0020 | 0.0022 | 0.0027 | 0.0033 | 97% |
| P–Cl | 2.024 | 1 | 0.0020 | 0.0020 | 0.0021 | 0.0024 | 0.0030 | 0.0037 | 97% |
| P–Cl | 2.027 | 1 | 0.0020 | 0.0020 | 0.0021 | 0.0024 | 0.0030 | 0.0037 | 95% |
| Cu–P | 2.165 | 1 | 0.0024 | 0.0026 | 0.0033 | 0.0043 | 0.0060 | 0.0077 | 92% |
| Co–Cl | 2.238 | 1 | 0.0023 | 0.0024 | 0.0029 | 0.0036 | 0.0050 | 0.0064 | 95% |
| Co–Cl | 2.249 | 1 | 0.0024 | 0.0024 | 0.0030 | 0.0038 | 0.0052 | 0.0066 | 93% |
| Co–Cl | 2.250 | 1 | 0.0024 | 0.0024 | 0.0030 | 0.0038 | 0.0052 | 0.0067 | 93% |
| Co–Cl | 2.289 | 1 | 0.0026 | 0.0027 | 0.0034 | 0.0044 | 0.0061 | 0.0079 | 91% |
| Co–Cl | 2.292 | 1 | 0.0026 | 0.0027 | 0.0034 | 0.0045 | 0.0063 | 0.0081 | 91% |
| Co–Cl | 2.301 | 1 | 0.0027 | 0.0028 | 0.0036 | 0.0047 | 0.0065 | 0.0085 | 93% |
| Co–Cl | 2.312 | 1 | 0.0028 | 0.0029 | 0.0037 | 0.0049 | 0.0069 | 0.0090 | 91% |
| Co–Cl | 2.342 | 1 | 0.0029 | 0.0032 | 0.0043 | 0.0058 | 0.0082 | 0.0108 | 89% |
| Cu–Cl | 2.137 | 1 | 0.0022 | 0.0023 | 0.0029 | 0.0036 | 0.0050 | 0.0065 | 95% |
| Cu–Cl | 2.158 | 1 | 0.0023 | 0.0026 | 0.0033 | 0.0043 | 0.0060 | 0.0078 | 95% |
| Cu–Cl | 2.164 | 1 | 0.0024 | 0.0025 | 0.0032 | 0.0041 | 0.0057 | 0.0074 | 95% |
| Cu–Cl | 2.179 | 1 | 0.0025 | 0.0028 | 0.0037 | 0.0049 | 0.0068 | 0.0089 | 95% |
| Cu–Cl | 2.249 | 1 | 0.0028 | 0.0031 | 0.0041 | 0.0055 | 0.0077 | 0.0101 | 92% |
| Cu–Cl | 2.276 | 1 | 0.0033 | 0.0040 | 0.0059 | 0.0081 | 0.0117 | 0.0153 | 89% |
| Cu–Cl | 2.282 | 1 | 0.0033 | 0.0041 | 0.0060 | 0.0084 | 0.0121 | 0.0159 | 88% |
| Cu–Cl | 2.286 | 1 | 0.0034 | 0.0041 | 0.0060 | 0.0084 | 0.0121 | 0.0159 | 86% |
| Cu–Cl | 2.301 | 1 | 0.0035 | 0.0043 | 0.0063 | 0.0088 | 0.0127 | 0.0167 | 87% |
| Cu–Cl | 2.306 | 1 | 0.0037 | 0.0047 | 0.0073 | 0.0102 | 0.0148 | 0.0195 | 85% |
| Cu–Cl | 2.315 | 1 | 0.0036 | 0.0045 | 0.0068 | 0.0095 | 0.0138 | 0.0182 | 87% |
| Cu–Cl | 2.315 | 1 | 0.0037 | 0.0048 | 0.0073 | 0.0103 | 0.0150 | 0.0198 | 86% |
| Cu–Cl | 2.323 | 1 | 0.0039 | 0.0053 | 0.0084 | 0.0118 | 0.0173 | 0.0228 | 84% |
| Cu–Cl | 2.331 | 1 | 0.0038 | 0.0051 | 0.0080 | 0.0112 | 0.0164 | 0.0216 | 85% |
| Cu–Cl | 2.345 | 1 | 0.0040 | 0.0053 | 0.0084 | 0.0119 | 0.0174 | 0.0229 | 82% |
| Cu–Cl | 2.349 | 1 | 0.0041 | 0.0057 | 0.0091 | 0.0130 | 0.0190 | 0.0252 | 80% |
| Cu–Cl | 2.350 | 1 | 0.0040 | 0.0053 | 0.0083 | 0.0117 | 0.0170 | 0.0225 | 83% |
| Cu–Cl | 2.350 | 1 | 0.0041 | 0.0055 | 0.0086 | 0.0123 | 0.0179 | 0.0237 | 83% |
| Cu–Cl | 2.353 | 1 | 0.0043 | 0.0060 | 0.0098 | 0.0140 | 0.0204 | 0.0270 | 81% |
| Cu–Cl | 2.355 | 1 | 0.0043 | 0.0062 | 0.0101 | 0.0145 | 0.0213 | 0.0282 | 81% |
| Cu–Cl | 2.356 | 1 | 0.0043 | 0.0060 | 0.0097 | 0.0139 | 0.0203 | 0.0268 | 81% |
| Cu–Cl | 2.361 | 1 | 0.0043 | 0.0057 | 0.0091 | 0.0129 | 0.0189 | 0.0249 | 83% |
| Cu–Cl | 2.376 | 1 | 0.0046 | 0.0068 | 0.0114 | 0.0163 | 0.0240 | 0.0318 | 78% |
| Cu–Cl | 2.379 | 1 | 0.0044 | 0.0061 | 0.0099 | 0.0142 | 0.0208 | 0.0275 | 79% |
| Cu–Cl | 2.388 | 1 | 0.0047 | 0.0070 | 0.0116 | 0.0167 | 0.0246 | 0.0326 | 81% |
| Cu–Cl | 2.396 | 1 | 0.0049 | 0.0072 | 0.0121 | 0.0174 | 0.0257 | 0.0340 | 77% |
| Cu–Cl | 2.401 | 1 | 0.0056 | 0.0098 | 0.0174 | 0.0254 | 0.0376 | 0.0499 | 74% |
| Cu–Cl | 2.405 | 1 | 0.0044 | 0.0061 | 0.0099 | 0.0141 | 0.0207 | 0.0273 | 78% |
| Cu–Cl | 2.405 | 1 | 0.0054 | 0.0093 | 0.0163 | 0.0237 | 0.0350 | 0.0465 | 78% |
| Cu–Cl | 2.443 | 1 | 0.0050 | 0.0076 | 0.0129 | 0.0187 | 0.0276 | 0.0365 | 75% |
| Cu–Cl | 2.450 | 1 | 0.0061 | 0.0106 | 0.0187 | 0.0274 | 0.0406 | 0.0539 | 67% |
| Cu–Cl | 2.657 | 1 | 0.0080 | 0.0175 | 0.0326 | 0.0481 | 0.0717 | 0.0953 | 47% |
| Cu–Cu | 2.565 | 1 | 0.0041 | 0.0060 | 0.0103 | 0.0150 | 0.0221 | 0.0293 | 83% |

Where a shell is narrow, a measurement sees its thermal σ² and the static variance of its lengths added together. By kind, and split at any gap of over 0.2 Å, these are:

| Pair | Contacts in the primitive cell | Mean length (Å) | Static variance (Å²) | Thermal σ² at 20 K (Å²) | At 300 K | Range of lengths (Å) | Range of σ² at 300 K |
| --- | --- | --- | --- | --- | --- | --- | --- |
| B–Cl | 8 | 1.857 | 0.0008 | 0.0031 | 0.0036 | 1.798 to 1.892 | 0.0029 to 0.0041 |
| Al–Cl | 12 | 2.145 | 0.0003 | 0.0023 | 0.0030 | 2.096 to 2.166 | 0.0025 to 0.0032 |
| P–Cl | 7 | 1.970 | 0.0017 | 0.0017 | 0.0020 | 1.931 to 2.027 | 0.0018 to 0.0024 |
| Cu–P | 1 | 2.165 | 0.0000 | 0.0024 | 0.0043 | 2.165 to 2.165 | 0.0043 to 0.0043 |
| Co–Cl | 8 | 2.284 | 0.0011 | 0.0026 | 0.0044 | 2.238 to 2.342 | 0.0036 to 0.0058 |
| Cu–Cl from 2.14 Å | 31 | 2.325 | 0.0062 | 0.0040 | 0.0125 | 2.137 to 2.450 | 0.0036 to 0.0274 |
| Cu–Cl from 2.66 Å | 1 | 2.657 | 0.0000 | 0.0080 | 0.0481 | 2.657 to 2.657 | 0.0481 to 0.0481 |
| Cu–Cu | 1 | 2.565 | 0.0000 | 0.0041 | 0.0150 | 2.565 to 2.565 | 0.0150 to 0.0150 |

#### Pair distribution

Every pair within 13.5 Å adds a Gaussian of variance σ² at its distance. With ρᵢⱼ(r) the pairs of two elements per Å and per atom, each counted from both of its atoms, ρ the atoms per Å³ and w an element's weight, G(r) = Σ wᵢ·wⱼ·ρᵢⱼ(r)/(⟨w⟩²·r) − 4πr·ρ. Here ρ = 1/23.981. For X-rays w is taken as the atomic number, and for neutrons it is the natural element's scattering length in pymatgen's table. At 300 K, in 1/Å²:

| r (Å) | X-rays | neutrons |
| --- | --- | --- |
| 1.20 | −0.63 | −0.63 |
| 1.30 | −0.68 | −0.68 |
| 1.40 | −0.73 | −0.73 |
| 1.50 | −0.79 | −0.79 |
| 1.60 | −0.84 | −0.84 |
| 1.70 | −0.88 | −0.85 |
| 1.80 | −0.77 | −0.43 |
| 1.90 | −0.40 | −0.05 |
| 2.00 | −0.46 | −0.46 |
| 2.10 | 0.45 | 0.03 |
| 2.20 | 1.63 | 0.63 |
| 2.30 | 1.74 | 0.57 |
| 2.40 | 0.70 | 0.06 |
| 2.50 | −0.37 | −0.65 |
| 2.60 | −0.95 | −1.10 |
| 2.70 | −1.23 | −1.31 |
| 2.80 | −1.34 | −1.38 |
| 2.90 | −1.21 | −1.16 |
| 3.00 | −0.75 | −0.44 |
| 3.10 | −0.57 | −0.15 |
| 3.20 | −0.70 | −0.37 |
| 3.30 | −0.58 | −0.27 |
| 3.40 | 0.14 | 0.64 |
| 3.50 | 0.98 | 1.59 |
| 3.60 | 1.46 | 1.97 |
| 3.70 | 1.60 | 1.95 |
| 3.80 | 1.52 | 1.78 |
| 3.90 | 1.25 | 1.41 |
| 4.00 | 0.88 | 0.92 |
| 4.10 | 0.57 | 0.51 |
| 4.20 | 0.41 | 0.27 |
| 4.30 | 0.29 | 0.05 |
| 4.40 | 0.11 | −0.21 |
| 4.50 | −0.10 | −0.46 |
| 4.60 | −0.36 | −0.70 |
| 4.70 | −0.61 | −0.89 |
| 4.80 | −0.78 | −0.98 |
| 4.90 | −0.84 | −0.97 |
| 5.00 | −0.81 | −0.88 |
| 5.10 | −0.75 | −0.79 |
| 5.20 | −0.75 | −0.76 |
| 5.30 | −0.76 | −0.77 |
| 5.40 | −0.69 | −0.74 |
| 5.50 | −0.54 | −0.66 |
| 5.60 | −0.36 | −0.55 |
| 5.70 | −0.23 | −0.42 |
| 5.80 | −0.15 | −0.26 |
| 5.90 | −0.08 | −0.05 |
| 6.00 | 0.05 | 0.22 |
| 6.10 | 0.26 | 0.56 |
| 6.20 | 0.56 | 0.94 |
| 6.30 | 0.88 | 1.26 |
| 6.40 | 1.10 | 1.43 |
| 6.50 | 1.16 | 1.39 |
| 6.60 | 1.01 | 1.16 |
| 6.70 | 0.70 | 0.79 |
| 6.80 | 0.29 | 0.37 |
| 6.90 | −0.11 | −0.03 |
| 7.00 | −0.41 | −0.33 |
| 7.10 | −0.55 | −0.49 |
| 7.20 | −0.51 | −0.48 |
| 7.30 | −0.34 | −0.35 |
| 7.40 | −0.11 | −0.16 |
| 7.50 | 0.11 | 0.02 |
| 7.60 | 0.25 | 0.14 |
| 7.70 | 0.30 | 0.18 |
| 7.80 | 0.29 | 0.16 |
| 7.90 | 0.23 | 0.12 |
| 8.00 | 0.14 | 0.06 |

#### Kinetic energies and isotopes

An atom's kinetic energy K is half of its share of every mode's energy, and its mean force constant is its mass times its mean square angular frequency. K exceeds the classical 3kT/2 by an amount that, when hot, goes as the force constant over the mass, so among one element's sites the stiffest draws the heavy isotopes most. Modes too soft to count elsewhere are given their classical energy here. For a nominal isotope one unit heavier than the element's mean mass m, whether or not it has one, ln β = (K/kT − 3/2)/(m + 1), to first order in the mass. For the first site below at 300 K that is (66.190/25.852 − 1.5)/(10.81 + 1) = 89.78×10⁻³. Between two phases at equilibrium the difference of their 1000 ln β is the vibrational part of the fractionation, per thousand. In the heaviest elements the nucleus's size matters more.

| Element | Atoms | Nearest neighbour (Å) | K at 20 K (meV) | K at 300 K | K at 600 K | Force constant (N/m) | 1000 ln β at 300 K | At 600 K |
| --- | --- | --- | --- | --- | --- | --- | --- | --- |
| B | 1 | 1.798 | 58.664 | 66.190 | 92.962 | 276 | 89.78 | 25.23 |
| B | 1 | 1.834 | 58.861 | 66.314 | 93.019 | 277 | 90.19 | 25.32 |
| Al | 1 | 2.135 | 34.297 | 50.331 | 83.704 | 269 | 15.97 | 4.25 |
| Al | 1 | 2.133 | 34.291 | 50.317 | 83.694 | 269 | 15.95 | 4.24 |
| Al | 1 | 2.096 | 34.262 | 50.355 | 83.722 | 270 | 16.00 | 4.26 |
| P | 1 | 2.000 | 36.053 | 51.633 | 84.454 | 348 | 15.55 | 4.17 |
| P | 1 | 1.931 | 44.944 | 58.087 | 88.271 | 548 | 23.36 | 6.48 |
| Cl | 1 | 2.000 | 17.302 | 42.946 | 79.761 | 127 | 4.42 | 1.17 |
| Cl | 1 | 2.289 | 18.016 | 42.019 | 79.207 | 93 | 3.44 | 0.88 |
| Cl | 1 | 1.846 | 19.575 | 43.232 | 79.894 | 134 | 4.73 | 1.24 |
| Cl | 1 | 2.137 | 16.755 | 42.291 | 79.383 | 104 | 3.73 | 0.97 |
| Cl | 1 | 1.883 | 19.054 | 42.911 | 79.705 | 123 | 4.39 | 1.14 |
| Cl | 1 | 2.027 | 16.369 | 42.551 | 79.540 | 114 | 4.00 | 1.05 |
| Cl | 1 | 2.158 | 17.326 | 42.287 | 79.359 | 102 | 3.72 | 0.96 |
| Cl | 1 | 2.133 | 17.086 | 42.295 | 79.385 | 104 | 3.73 | 0.97 |
| Cl | 1 | 1.935 | 19.392 | 44.096 | 80.409 | 165 | 5.64 | 1.51 |
| Cl | 1 | 1.798 | 18.719 | 43.331 | 79.993 | 141 | 4.83 | 1.29 |
| Cl | 1 | 2.238 | 16.265 | 41.769 | 79.085 | 87 | 3.17 | 0.81 |
| Cl | 1 | 2.158 | 16.872 | 42.108 | 79.279 | 98 | 3.53 | 0.91 |
| Cl | 1 | 2.135 | 17.613 | 42.560 | 79.523 | 112 | 4.01 | 1.04 |
| Cl | 1 | 1.931 | 19.738 | 44.198 | 80.467 | 168 | 5.75 | 1.54 |
| Cl | 1 | 2.292 | 17.181 | 41.728 | 79.057 | 85 | 3.13 | 0.80 |
| Cl | 1 | 1.892 | 20.214 | 43.332 | 79.920 | 135 | 4.83 | 1.25 |
| Cl | 1 | 2.147 | 16.302 | 42.066 | 79.263 | 97 | 3.49 | 0.91 |
| Cl | 1 | 2.148 | 16.726 | 42.119 | 79.289 | 99 | 3.55 | 0.92 |
| Cl | 1 | 1.874 | 19.438 | 43.035 | 79.771 | 126 | 4.52 | 1.18 |
| Cl | 1 | 2.137 | 16.963 | 42.150 | 79.286 | 98 | 3.58 | 0.92 |
| Cl | 1 | 2.166 | 17.406 | 42.309 | 79.380 | 104 | 3.75 | 0.97 |
| Cl | 1 | 2.156 | 16.349 | 42.113 | 79.284 | 98 | 3.54 | 0.92 |
| Cl | 1 | 1.938 | 19.112 | 44.008 | 80.361 | 162 | 5.55 | 1.49 |
| Cl | 1 | 2.286 | 17.714 | 41.907 | 79.148 | 90 | 3.32 | 0.84 |
| Cl | 1 | 1.834 | 18.443 | 42.958 | 79.762 | 127 | 4.44 | 1.17 |
| Cl | 1 | 2.159 | 17.005 | 42.179 | 79.315 | 100 | 3.61 | 0.93 |
| Cl | 1 | 2.157 | 16.347 | 41.943 | 79.195 | 93 | 3.36 | 0.87 |
| Cl | 1 | 2.024 | 16.802 | 42.622 | 79.576 | 116 | 4.08 | 1.07 |
| Cl | 1 | 2.282 | 16.912 | 41.748 | 79.067 | 85 | 3.15 | 0.80 |
| Cl | 1 | 1.850 | 19.025 | 43.048 | 79.796 | 128 | 4.53 | 1.19 |
| Cl | 1 | 2.144 | 16.535 | 42.140 | 79.302 | 99 | 3.57 | 0.93 |
| Cl | 1 | 1.876 | 19.239 | 43.014 | 79.762 | 126 | 4.50 | 1.17 |
| Cl | 1 | 2.249 | 16.786 | 42.032 | 79.223 | 94 | 3.45 | 0.88 |
| Cl | 1 | 2.179 | 17.397 | 42.277 | 79.351 | 102 | 3.71 | 0.95 |
| Cl | 1 | 2.096 | 15.128 | 42.096 | 79.304 | 100 | 3.52 | 0.93 |
| Cl | 1 | 1.933 | 19.332 | 44.118 | 80.424 | 166 | 5.67 | 1.52 |
| Co | 1 | 2.238 | 16.120 | 41.876 | 79.143 | 150 | 2.00 | 0.51 |
| Co | 1 | 2.249 | 16.210 | 41.911 | 79.164 | 152 | 2.02 | 0.52 |
| Cu | 1 | 2.345 | 8.485 | 39.606 | 77.975 | 42 | 0.50 | 0.13 |
| Cu | 1 | 2.164 | 10.770 | 40.561 | 78.473 | 93 | 1.07 | 0.27 |
| Cu | 1 | 2.276 | 8.434 | 39.681 | 78.013 | 46 | 0.54 | 0.14 |
| Cu | 1 | 2.286 | 8.740 | 39.732 | 78.038 | 49 | 0.57 | 0.14 |
| Cu | 1 | 2.315 | 8.485 | 39.633 | 77.988 | 44 | 0.51 | 0.13 |
| Cu | 1 | 2.165 | 11.347 | 40.369 | 78.367 | 82 | 0.95 | 0.24 |
| Cu | 1 | 2.301 | 8.491 | 39.656 | 78.000 | 45 | 0.53 | 0.13 |
| Cu | 1 | 2.137 | 11.081 | 40.775 | 78.588 | 105 | 1.20 | 0.31 |
| Cu | 1 | 2.282 | 8.558 | 39.706 | 78.025 | 47 | 0.56 | 0.14 |

### Limits

As a test, six supercells were drawn from the harmonic phonons' own distribution of displacements, with zero-point motion. This is the rms force that the harmonic constants miss in them, as a share of the whole, at the first of 100, 300 and 600 K where it passes 40%. A large share need not shift an element's mean frequency much.

| T (K) | All atoms of ordering F3-2 | B | Al | P | Cl | Co | Cu |
| --- | --- | --- | --- | --- | --- | --- | --- |
| 300 | 37% | 22% | 24% | 28% | 38% | 30% | 57% |
| 600 | 55% | 33% | 34% | 38% | 57% | 41% | 75% |

| T (K) | All atoms of ordering F3-1 | B | Al | P | Cl | Co | Cu |
| --- | --- | --- | --- | --- | --- | --- | --- |
| 300 | 43% | 29% | 28% | 30% | 44% | 31% | 66% |

The motion is harmonic, so the peaks are symmetric. These values have no error bar of their own. The potential has no spins, so magnetic order, its heat capacity and its coupling to the lattice are left out. In ordering F3-2 55% of the rms force at 600 K isn't harmonic, so its values at that temperature and above are rough. For Cu in ordering F3-2 57% of the rms force isn't harmonic at 300 K, so that element's motion is rough from there. In ordering F3-1 43% of the rms force at 300 K isn't harmonic, so its values at that temperature and above are rough. No separate long-range electric term is added to the phonons, so the splitting of longitudinal from transverse optical modes is missing at Γ and rough near it. Neutrons are strongly absorbed by natural B, and that absorption is left out.

## Optical properties of Al3Co2Cu9B2P2Cl36 in polymorph F3

Values are weighted means over 2 orderings of this polymorph, ordering F3-2 (P1) (71%) and ordering F3-1 (P1) (26%), which together stand for 97% of its weight at 300 K. Each one's share includes the orderings that it stands for, which have no DFT of their own. Their spin orders differ, so the means and the spread mix the effect of that with the effect of the atoms' order.

### Ordering F3-2 (P1)

#### Set-up

The cell has 54 atoms, and these vectors in Å, which fix the axes x, y and z and all fractional coordinates: a₁ = (11.3976, 0.0104, 0.0168); a₂ = (4.5128, 10.6041, -0.0317); a₃ = (4.8442, 2.8288, 10.3817). The ground state is that of r²SCAN+rVV10 in VASP, at 600 eV on a 2×2×2 mesh, with 410 valence electrons. A Hubbard U − J of 2.7 eV on the d shell of Co is added, as calculated in VASP for this composition, chosen within the range tried to match HSE06's moment, and the structure is kept as it was relaxed, without a U and with the relaxation's own spins. The spins are in the lowest collinear order that was found for a cell of 54 atoms, with opposed sublattices.

```
       N       E                     dE             d eps       ncg     rms          rms(c)
DAV:   1     0.404790050853E+04    0.40479E+04   -0.20020E+05 12240   0.186E+03
DAV:   2     0.192475210435E+03   -0.38554E+04   -0.36212E+04 13005   0.557E+02
DAV:   3    -0.495079304782E+03   -0.68755E+03   -0.67415E+03 15600   0.256E+02
DAV:   4    -0.550278011279E+03   -0.55199E+02   -0.54016E+02 14550   0.775E+01
DAV:   5    -0.555497238815E+03   -0.52192E+01   -0.51258E+01 14385   0.230E+01
DAV:   6    -0.556073273562E+03   -0.57603E+00   -0.55780E+00 12000   0.663E+00    0.481E+01
DAV:   7    -0.440547096395E+03    0.11553E+03   -0.22378E+02 15510   0.169E+02    0.604E+01
DAV:   8    -0.434255621233E+03    0.62915E+01   -0.10099E+02 15375   0.149E+02    0.300E+01
DAV:   9    -0.434782807187E+03   -0.52719E+00   -0.54364E+00 15600   0.201E+01    0.244E+01
DAV:  10    -0.435194096525E+03   -0.41129E+00   -0.17681E+01 15420   0.565E+01    0.106E+01
DAV:  11    -0.435533468384E+03   -0.33937E+00   -0.51683E+00 13545   0.136E+01    0.799E+00
DAV:  12    -0.435251367121E+03    0.28210E+00   -0.26251E+00 15540   0.108E+01    0.340E+00
DAV:  13    -0.435403976696E+03   -0.15261E+00   -0.69307E-01 14805   0.668E+00    0.197E+00
DAV:  14    -0.435405810387E+03   -0.18337E-02   -0.78823E-02 15795   0.413E+00    0.112E+00
DAV:  15    -0.435379479252E+03    0.26331E-01   -0.62882E-02 15450   0.326E+00    0.571E-01
DAV:  16    -0.435384490621E+03   -0.50114E-02   -0.21508E-02 15750   0.194E+00    0.433E-01
DAV:  17    -0.435383494653E+03    0.99597E-03   -0.33215E-03 15360   0.684E-01    0.320E-01
DAV:  18    -0.435381273509E+03    0.22211E-02   -0.74197E-03 15210   0.117E+00    0.162E-01
DAV:  19    -0.435381149529E+03    0.12398E-03   -0.49053E-03 14400   0.456E-01    0.106E-01
DAV:  20    -0.435381266115E+03   -0.11659E-03   -0.12668E-03 15330   0.249E-01    0.802E-02
DAV:  21    -0.435381309715E+03   -0.43599E-04   -0.17398E-04 12675   0.203E-01    0.643E-02
DAV:  22    -0.435381475508E+03   -0.16579E-03   -0.34905E-04 15135   0.259E-01    0.423E-02
DAV:  23    -0.435381536032E+03   -0.60524E-04   -0.10925E-04 10470   0.120E-01    0.359E-02
DAV:  24    -0.435381556305E+03   -0.20273E-04   -0.15578E-05  6630   0.585E-02    0.327E-02
DAV:  25    -0.435381666227E+03   -0.10992E-03   -0.80846E-05  8055   0.192E-01    0.280E-02
DAV:  26    -0.435381735198E+03   -0.68972E-04   -0.43087E-05  7740   0.136E-01    0.257E-02
DAV:  27    -0.435381800059E+03   -0.64861E-04   -0.53935E-05  7560   0.152E-01    0.223E-02
DAV:  28    -0.435381916446E+03   -0.11639E-03   -0.35434E-04 10635   0.298E-01    0.216E-02
DAV:  29    -0.435381975804E+03   -0.59358E-04   -0.57080E-05  7545   0.157E-01    0.178E-02
DAV:  30    -0.435382039001E+03   -0.63198E-04   -0.20288E-04 10005   0.263E-01    0.156E-02
DAV:  31    -0.435382092493E+03   -0.53492E-04   -0.23442E-04 10545   0.224E-01    0.130E-02
DAV:  32    -0.435382120132E+03   -0.27639E-04   -0.72967E-05  7950   0.797E-02    0.946E-03
DAV:  33    -0.435382132749E+03   -0.12617E-04   -0.47252E-05  6975   0.172E-01
   1 F= -.43538213E+03 E0= -.43538213E+03  d E =-.754278E-38  mag=    -0.0000
```

Its density was then held while many empty bands were found on other meshes. ε₂ is the sum of the squared dipoles of all the vertical transitions at each energy, broadened by Gaussians of 0.1 eV, since tetrahedra need too much memory in so large a cell. This treats electrons and holes as independent, so it has no excitons, no local fields and no transitions that need a phonon. These are the optical run's main settings.

```
ENCUT = 600
NBANDS = 551
ISMEAR = 0
SIGMA = 0.1
ISPIN = 2
LDAU = True
LDAUL = -1 -1 -1 -1 2 -1
LDAUU = 0.0 0.0 0.0 0.0 2.7 0.0
METAGGA = R2SCAN
LUSE_VDW = True
BPARAM = 11.95
CPARAM = 0.0093
ICHARG = 11
LOPTICS = True
OMEGAMAX = 120
NEDOS = 12001
CSHIFT = 1e-06
```

#### Convergence

On the 2×1×1 mesh VASP's real part begins with the static tensor:

```
  frequency dependent      REAL DIELECTRIC FUNCTION (independent particle, no local field effects) density-density
     E(ev)        X           Y           Z
    0.000000    3.602770    3.613553    3.518534
```

On the 3×2×2 mesh VASP's real part begins with the static tensor:

```
  frequency dependent      REAL DIELECTRIC FUNCTION (independent particle, no local field effects) density-density
     E(ev)        X           Y           Z
    0.000000    3.596222    3.602905    3.515184
```

| Mesh | Distinct points | Bands | Complete to (eV) | Least direct gap (eV) | ε₁(0) along x | Along y | Along z | Mean |
| --- | --- | --- | --- | --- | --- | --- | --- | --- |
| 2×1×1 | 2 | 570 | 22.09 | 0.905 | 3.602 | 3.613 | 3.518 | 3.578 |
| 3×2×2 | 8 | 600 | 23.33 | 0.905 | 3.596 | 3.603 | 3.515 | 3.571 |

A run is complete up to its top band's lowest level, measured from the valence top. VASP rounds the number of bands up to suit its processors, so two meshes can have unlike numbers. The finer mesh is the one used from here on. As a check, the static limit was also summed directly from the dipoles at the mesh's points, as ε = 1 + (8π e²/V) Σ w r²/ΔE, where r² is the squared dipole as a mean over x, y and z, with e² = 14.400 eV Å, V = 1254.64 Å³ and w each point's weight with its spins. That gives 3.571, against 3.571 from VASP. Up to 20 eV, where both runs are complete, this sum is 3.514 on the coarser mesh and 3.502 on the finer. The table shows how this sum and the oscillator strengths build up with the transitions' energy.

| Up to (eV) | ε₁(0) so far | Electrons' worth of strength |
| --- | --- | --- |
| 1 | 1.001 | 0.00 |
| 2 | 1.032 | 0.07 |
| 3 | 1.124 | 0.61 |
| 4 | 1.199 | 1.45 |
| 5 | 1.315 | 3.68 |
| 6 | 1.470 | 8.00 |
| 7 | 1.646 | 14.80 |
| 8 | 1.850 | 25.24 |
| 10 | 2.403 | 66.42 |
| 12 | 2.921 | 123.18 |
| 14 | 3.214 | 167.45 |
| 16 | 3.367 | 198.33 |
| 18 | 3.449 | 219.90 |
| 20 | 3.502 | 236.98 |
| 22 | 3.535 | 250.17 |
| 24 | 3.554 | 259.48 |
| 26 | 3.564 | 264.84 |
| 28 | 3.568 | 267.65 |
| 30 | 3.569 | 268.52 |
| all | 3.571 | 272.59 |

A complete set of bands would give about the cell's 410 electrons, so 137 are missing, all in transitions above 23.33 eV. One electron's strength at the energy ΔE adds (4π e² ħ²/mV)/ΔE² = 1.10 eV²/ΔE² to the static permittivity. So the permittivity here is too low, by at most 137 × 1.10/23.33² = 0.28, and by less as far as those transitions lie higher.

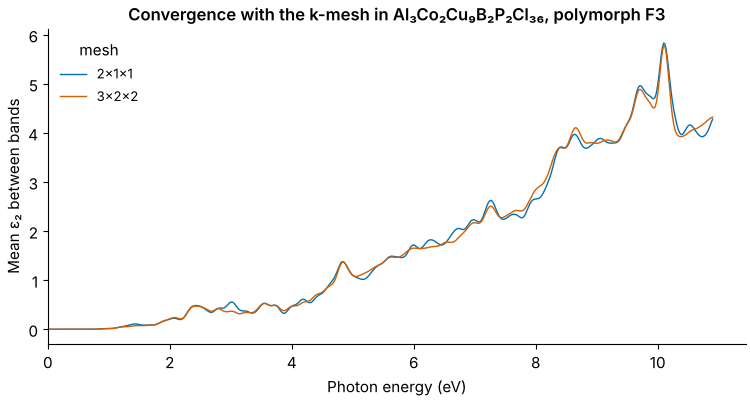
Ordering F3-2 (P1). The mean ε₂ of transitions between bands on each k-mesh, as calculated, with no shift and no further smoothing.

#### The gap

The band edges were sought on the finer mesh and in a further run at the held density, at Γ and at the points where the band edges lay without a U. These are VASP's levels in eV round the gap, where the edges and the least direct gap lie.

```
 spin component 2
 k-point     2 :       0.0000    0.3333    0.0000
  band No.  band energies     occupation
    204       2.6317      1.00000
    205       2.6835      1.00000
    206       3.5971      0.00000
    207       4.5067      0.00000
 spin component 1
 k-point     1 :       0.0000    0.0000    0.0000
  band No.  band energies     occupation
    204       2.6434      1.00000
    205       2.6824      1.00000
    206       3.5875      0.00000
    207       4.0474      0.00000
```

So r²SCAN+rVV10+U has the valence top at (0, 0.333, 0), spin 2 and the conduction bottom at Γ, spin 1, and its gap is 3.5875 − 2.6835 = 0.904 eV. The least direct gap is 0.905 eV, at Γ, spin 1.

A semilocal functional tends to make gaps too narrow, so the levels were calculated again in the hybrid HSE06, with no U. A gap needs fewer k-points than a spectrum does. It was run at 500 eV on a 2×2×1 mesh, with the points where the band edges lay without a U added at no weight where the mesh lacks them. r²SCAN+U was run first with the same settings and no rVV10, to give the starting orbitals and a gap to compare with.

```
 spin component 1
 k-point     1 :       0.0000    0.0000    0.0000
  band No.  band energies     occupation
    204       2.6699      1.00000
    205       2.7095      1.00000
    206       3.5969      0.00000
    207       4.0583      0.00000
 k-point     2 :       0.5000    0.0000    0.0000
  band No.  band energies     occupation
    204       2.6631      1.00000
    205       2.7009      1.00000
    206       3.6063      0.00000
    207       4.0622      0.00000
 k-point     3 :       0.0000    0.5000    0.0000
  band No.  band energies     occupation
    204       2.6568      1.00000
    205       2.7099      1.00000
    206       3.6110      0.00000
    207       4.0577      0.00000
 k-point     4 :       0.5000    0.5000    0.0000
  band No.  band energies     occupation
    204       2.6601      1.00000
    205       2.6955      1.00000
    206       3.6078      0.00000
    207       4.0594      0.00000
 k-point     5 :       0.0000    0.3333    0.0000
  band No.  band energies     occupation
    204       2.6595      1.00000
    205       2.7099      1.00000
    206       3.6077      0.00000
    207       4.0579      0.00000
 k-point     6 :      -0.3333    0.3333    0.0000
  band No.  band energies     occupation
    204       2.6600      1.00000
    205       2.7012      1.00000
    206       3.6090      0.00000
    207       4.0598      0.00000
 spin component 2
 k-point     1 :       0.0000    0.0000    0.0000
  band No.  band energies     occupation
    204       2.6687      1.00000
    205       2.7082      1.00000
    206       3.6010      0.00000
    207       4.5213      0.00000
 k-point     2 :       0.5000    0.0000    0.0000
  band No.  band energies     occupation
    204       2.6609      1.00000
    205       2.7010      1.00000
    206       3.6112      0.00000
    207       4.5251      0.00000
 k-point     3 :       0.0000    0.5000    0.0000
  band No.  band energies     occupation
    204       2.6559      1.00000
    205       2.7112      1.00000
    206       3.6073      0.00000
    207       4.5261      0.00000
 k-point     4 :       0.5000    0.5000    0.0000
  band No.  band energies     occupation
    204       2.6589      1.00000
    205       2.6936      1.00000
    206       3.6087      0.00000
    207       4.5258      0.00000
 k-point     5 :       0.0000    0.3333    0.0000
  band No.  band energies     occupation
    204       2.6586      1.00000
    205       2.7105      1.00000
    206       3.6057      0.00000
    207       4.5249      0.00000
 k-point     6 :      -0.3333    0.3333    0.0000
  band No.  band energies     occupation
    204       2.6582      1.00000
    205       2.7014      1.00000
    206       3.6097      0.00000
    207       4.5265      0.00000
```

Its gap is 3.5969 − 2.7112 = 0.886 eV, and its least direct gap among these few points 0.887 eV. The hybrid then took these settings and cycles.

```
ENCUT = 500
NBANDS = 224
ISPIN = 2
GGA = PE
LHFCALC = True
HFSCREEN = 0.20787
PRECFOCK = Fast
```

```
       N       E                     dE             d eps       ncg     rms          rms(c)
DAV:   1    -0.238372206801E+03   -0.23837E+03   -0.75177E+00  9184   0.221E+01    0.964E+00
DAV:   2    -0.238483382868E+03   -0.11118E+00   -0.20716E+00  9936   0.141E+01    0.978E+00
DAV:   3    -0.238468655682E+03    0.14727E-01   -0.27214E-01 10656   0.634E+00    0.840E+00
DAV:   4    -0.238467228202E+03    0.14275E-02   -0.42637E-02  9344   0.913E-01    0.648E+00
DAV:   5    -0.238462114334E+03    0.51139E-02   -0.48283E-03  5600   0.113E+00    0.485E+00
DAV:   6    -0.238459439664E+03    0.26747E-02   -0.27255E-03  4640   0.592E-01    0.361E+00
DAV:   7    -0.238458073496E+03    0.13662E-02   -0.20199E-03  3888   0.324E-01    0.270E+00
DAV:   8    -0.238457335536E+03    0.73796E-03   -0.12140E-03  3440   0.346E-01    0.202E+00
DAV:   9    -0.238456949988E+03    0.38555E-03   -0.10485E-03  3360   0.350E-01
   1 F= -.23845695E+03 E0= -.23845695E+03  d E =-.101696E-82  mag=     0.0000
```

These are its levels at every point that was run.

```
 spin component 1
 k-point     1 :       0.0000    0.0000    0.0000
  band No.  band energies     occupation
    204       1.5698      1.00000
    205       1.6376      1.00000
    206       3.9977      0.00000
    207       4.3130      0.00000
 k-point     2 :       0.5000    0.0000    0.0000
  band No.  band energies     occupation
    204       1.5533      1.00000
    205       1.6300      1.00000
    206       4.0090      0.00000
    207       4.3193      0.00000
 k-point     3 :       0.0000    0.5000    0.0000
  band No.  band energies     occupation
    204       1.5455      1.00000
    205       1.6380      1.00000
    206       4.0153      0.00000
    207       4.3119      0.00000
 k-point     4 :       0.5000    0.5000    0.0000
  band No.  band energies     occupation
    204       1.5569      1.00000
    205       1.6167      1.00000
    206       4.0112      0.00000
    207       4.3161      0.00000
 k-point     5 :       0.0000    0.3333    0.0000
  band No.  band energies     occupation
    204       1.5510      1.00000
    205       1.6377      1.00000
    206       4.0112      0.00000
    207       4.3122      0.00000
 k-point     6 :      -0.3333    0.3333    0.0000
  band No.  band energies     occupation
    204       1.5505      1.00000
    205       1.6277      1.00000
    206       4.0129      0.00000
    207       4.3158      0.00000
 spin component 2
 k-point     1 :       0.0000    0.0000    0.0000
  band No.  band energies     occupation
    204       1.5668      1.00000
    205       1.6337      1.00000
    206       4.0062      0.00000
    207       4.7587      0.00000
 k-point     2 :       0.5000    0.0000    0.0000
  band No.  band energies     occupation
    204       1.5497      1.00000
    205       1.6273      1.00000
    206       4.0186      0.00000
    207       4.7629      0.00000
 k-point     3 :       0.0000    0.5000    0.0000
  band No.  band energies     occupation
    204       1.5429      1.00000
    205       1.6365      1.00000
    206       4.0134      0.00000
    207       4.7633      0.00000
 k-point     4 :       0.5000    0.5000    0.0000
  band No.  band energies     occupation
    204       1.5520      1.00000
    205       1.6127      1.00000
    206       4.0155      0.00000
    207       4.7638      0.00000
 k-point     5 :       0.0000    0.3333    0.0000
  band No.  band energies     occupation
    204       1.5483      1.00000
    205       1.6356      1.00000
    206       4.0116      0.00000
    207       4.7622      0.00000
 k-point     6 :      -0.3333    0.3333    0.0000
  band No.  band energies     occupation
    204       1.5463      1.00000
    205       1.6253      1.00000
    206       4.0167      0.00000
    207       4.7641      0.00000
```

The valence top lies at (0, 0.5, 0) in spin 1 and the conduction bottom at Γ in spin 1, so the gap is 3.9977 − 1.6380 = 2.360 eV. Among these points the least direct gap is 2.360 eV, at Γ. At the same settings the hybrid thus changes the gap by +1.474 eV. Those settings, with no rVV10, a lower cutoff and fewer points, take the gap from r²SCAN+rVV10+U's 0.904 to 0.886 eV, which no error bar here covers. Against the gap of the spectrum's own bands, HSE06's lies 2.3597 − 0.9040 = 1.4557 eV higher. Moving all their empty levels up by that puts their least direct gap at 0.905 + 1.456 = 2.36 eV.

These are the gaps within each spin, from the levels of those two runs.

| Spin | r²SCAN+U (eV) | HSE06 (eV) | Change |
| --- | --- | --- | --- |
| 1 | 0.887 | 2.360 | +1.473 |
| 2 | 0.890 | 2.369 | +1.479 |

For an error bar both were run again on a 1×1×1 mesh. First r²SCAN+U, then HSE06:

```
 spin component 2
 k-point     2 :       0.0000    0.3333    0.0000
  band No.  band energies     occupation
    204       2.6580      1.00000
    205       2.7097      1.00000
    206       3.6073      0.00000
    207       4.5285      0.00000
 spin component 1
 k-point     1 :       0.0000    0.0000    0.0000
  band No.  band energies     occupation
    204       2.6692      1.00000
    205       2.7087      1.00000
    206       3.5984      0.00000
    207       4.0579      0.00000
```

```
 spin component 1
 k-point     2 :       0.0000    0.3333    0.0000
  band No.  band energies     occupation
    204       1.5500      1.00000
    205       1.6361      1.00000
    206       4.0131      0.00000
    207       4.3129      0.00000
 spin component 1
 k-point     1 :       0.0000    0.0000    0.0000
  band No.  band energies     occupation
    204       1.5679      1.00000
    205       1.6354      1.00000
    206       4.0010      0.00000
    207       4.3144      0.00000
```

Here the gaps are 3.5984 − 2.7097 = 0.889 eV and 4.0010 − 1.6361 = 2.365 eV, so the hybrid's change is +1.476 eV. HSE06's gaps on the two meshes differ by |2.3597 − 2.3649| = 0.0052 eV.

Spin–orbit coupling was left out, since without a U no p, d or f shell of arsenic or a heavier element makes up 5% of either band edge.

#### Which transitions are allowed

A transition's oscillator strength along an axis is f = ΔE |r|² / (ħ²/2m), with r the dipole between its two states, read from VASP's file WAVEDER. It is added up over degenerate levels, for one spin. ħ²/2m is 3.810 eV Å². Here and below, physical constants are CODATA's. V1 is the highest filled band and C1 the lowest empty one. Here a transition counts as allowed if f reaches 0.05 along some axis, as forbidden if it stays under 0.001, and as weak in between. These are the lowest at the points of the further run, among those from at most the 11 highest filled bands to at most the 7 lowest empty ones, with r²SCAN+rVV10+U's own energies.

At Γ:

| ΔE (eV) | Spin | From | To | r² along x, y, z (Å²) | f along x | f along y | f along z | Kind |
| --- | --- | --- | --- | --- | --- | --- | --- | --- |
| 0.905 | 1 | V1 (Cu d 87% and Cl p 11%) | C1 (Cl p 56% and P s 34%) | 0.0047, 0.0005, 0.0000 | 0.0011 | 0.0001 | 0.0000 | weak |
| 0.911 | 2 | V1 (Cu d 87% and Cl p 11%) | C1 (Cl p 57% and P s 35%) | 0.0015, 0.0000, 0.0000 | 0.0003 | 0.0000 | 0.0000 | forbidden |
| 0.944 | 1 | V2 (Cu d 87% and Cl p 11%) | C1 (Cl p 56% and P s 34%) | 0.0001, 0.0059, 0.0014 | 0.0000 | 0.0015 | 0.0004 | weak |
| 0.950 | 2 | V2 (Cu d 87% and Cl p 10%) | C1 (Cl p 57% and P s 35%) | 0.0010, 0.0009, 0.0003 | 0.0003 | 0.0002 | 0.0001 | forbidden |
| 1.012 | 1 | V3 (Cu d 88% and Cl p 10%) | C1 (Cl p 56% and P s 34%) | 0.0006, 0.0009, 0.0000 | 0.0002 | 0.0002 | 0.0000 | forbidden |
| 1.015 | 2 | V3 (Cu d 88%) | C1 (Cl p 57% and P s 35%) | 0.0000, 0.0001, 0.0000 | 0.0000 | 0.0000 | 0.0000 | forbidden |
| 1.136 | 1 | V4 (Cu d 90%) | C1 (Cl p 56% and P s 34%) | 0.0001, 0.0003, 0.0036 | 0.0000 | 0.0001 | 0.0011 | weak |
| 1.142 | 2 | V4 (Cu d 90%) | C1 (Cl p 57% and P s 35%) | 0.0003, 0.0000, 0.0009 | 0.0001 | 0.0000 | 0.0003 | forbidden |
| 1.202 | 2 | V5 (Cu d 89%) | C1 (Cl p 57% and P s 35%) | 0.0006, 0.0055, 0.0019 | 0.0002 | 0.0018 | 0.0006 | weak |
| 1.212 | 1 | V5 (Cu d 90%) | C1 (Cl p 56% and P s 34%) | 0.0015, 0.0038, 0.0089 | 0.0005 | 0.0012 | 0.0028 | weak |
| 1.222 | 1 | V6 (Cu d 90%) | C1 (Cl p 56% and P s 34%) | 0.0026, 0.0013, 0.0000 | 0.0008 | 0.0004 | 0.0000 | forbidden |
| 1.226 | 2 | V6 (Cu d 90%) | C1 (Cl p 57% and P s 35%) | 0.0004, 0.0007, 0.0006 | 0.0001 | 0.0002 | 0.0002 | forbidden |

At (0, 0.333, 0):

| ΔE (eV) | Spin | From | To | r² along x, y, z (Å²) | f along x | f along y | f along z | Kind |
| --- | --- | --- | --- | --- | --- | --- | --- | --- |
| 0.914 | 2 | V1 (Cu d 87% and Cl p 11%) | C1 (Cl p 57% and P s 35%) | 0.0003, 0.0006, 0.0001 | 0.0001 | 0.0001 | 0.0000 | forbidden |
| 0.916 | 1 | V1 (Cu d 87% and Cl p 11%) | C1 (Cl p 56% and P s 35%) | 0.0010, 0.0008, 0.0004 | 0.0002 | 0.0002 | 0.0001 | forbidden |
| 0.965 | 2 | V2 (Cu d 88%) | C1 (Cl p 57% and P s 35%) | 0.0005, 0.0003, 0.0001 | 0.0001 | 0.0001 | 0.0000 | forbidden |
| 0.967 | 1 | V2 (Cu d 88% and Cl p 10%) | C1 (Cl p 56% and P s 35%) | 0.0013, 0.0008, 0.0004 | 0.0003 | 0.0002 | 0.0001 | forbidden |
| 1.024 | 2 | V3 (Cu d 88%) | C1 (Cl p 57% and P s 35%) | 0.0008, 0.0003, 0.0001 | 0.0002 | 0.0001 | 0.0000 | forbidden |
| 1.027 | 1 | V3 (Cu d 88%) | C1 (Cl p 56% and P s 35%) | 0.0003, 0.0000, 0.0001 | 0.0001 | 0.0000 | 0.0000 | forbidden |
| 1.141 | 1 | V4 (Cu d 89%) | C1 (Cl p 56% and P s 35%) | 0.0000, 0.0002, 0.0020 | 0.0000 | 0.0001 | 0.0006 | forbidden |
| 1.141 | 2 | V4 (Cu d 89%) | C1 (Cl p 57% and P s 35%) | 0.0003, 0.0006, 0.0004 | 0.0001 | 0.0002 | 0.0001 | forbidden |
| 1.210 | 2 | V5 (Cu d 89%) | C1 (Cl p 57% and P s 35%) | 0.0005, 0.0146, 0.0010 | 0.0002 | 0.0046 | 0.0003 | weak |
| 1.224 | 1 | V5 (Cu d 90%) | C1 (Cl p 56% and P s 35%) | 0.0013, 0.0126, 0.0024 | 0.0004 | 0.0041 | 0.0008 | weak |
| 1.224 | 2 | V6 (Cu d 90%) | C1 (Cl p 57% and P s 35%) | 0.0003, 0.0011, 0.0000 | 0.0001 | 0.0004 | 0.0000 | forbidden |
| 1.227 | 1 | V6 (Cu d 90%) | C1 (Cl p 56% and P s 35%) | 0.0003, 0.0008, 0.0021 | 0.0001 | 0.0002 | 0.0007 | forbidden |

At (-0.333, 0.333, 0):

| ΔE (eV) | Spin | From | To | r² along x, y, z (Å²) | f along x | f along y | f along z | Kind |
| --- | --- | --- | --- | --- | --- | --- | --- | --- |
| 0.927 | 1 | V1 (Cu d 87% and Cl p 11%) | C1 (Cl p 56% and P s 34%) | 0.0003, 0.0002, 0.0015 | 0.0001 | 0.0000 | 0.0004 | forbidden |
| 0.927 | 2 | V1 (Cu d 87% and Cl p 11%) | C1 (Cl p 57% and P s 35%) | 0.0002, 0.0001, 0.0013 | 0.0001 | 0.0000 | 0.0003 | forbidden |
| 0.968 | 1 | V2 (Cu d 88% and Cl p 10%) | C1 (Cl p 56% and P s 34%) | 0.0022, 0.0028, 0.0022 | 0.0006 | 0.0007 | 0.0006 | forbidden |
| 0.970 | 2 | V2 (Cu d 88%) | C1 (Cl p 57% and P s 35%) | 0.0016, 0.0005, 0.0003 | 0.0004 | 0.0001 | 0.0001 | forbidden |
| 1.024 | 2 | V3 (Cu d 88%) | C1 (Cl p 57% and P s 35%) | 0.0005, 0.0002, 0.0001 | 0.0001 | 0.0000 | 0.0000 | forbidden |
| 1.026 | 1 | V3 (Cu d 88%) | C1 (Cl p 56% and P s 34%) | 0.0012, 0.0003, 0.0003 | 0.0003 | 0.0001 | 0.0001 | forbidden |
| 1.140 | 1 | V4 (Cu d 89%) | C1 (Cl p 56% and P s 34%) | 0.0165, 0.0002, 0.0018 | 0.0050 | 0.0001 | 0.0005 | weak |
| 1.143 | 2 | V4 (Cu d 89%) | C1 (Cl p 57% and P s 35%) | 0.0128, 0.0010, 0.0001 | 0.0038 | 0.0003 | 0.0000 | weak |
| 1.219 | 2 | V5 (Cu d 89%) | C1 (Cl p 57% and P s 35%) | 0.0020, 0.0078, 0.0002 | 0.0006 | 0.0025 | 0.0001 | weak |
| 1.226 | 1 | V5 (Cu d 90%) | C1 (Cl p 56% and P s 34%) | 0.0017, 0.0027, 0.0015 | 0.0006 | 0.0009 | 0.0005 | forbidden |
| 1.227 | 2 | V6 (Cu d 90%) | C1 (Cl p 57% and P s 35%) | 0.0013, 0.0005, 0.0000 | 0.0004 | 0.0002 | 0.0000 | forbidden |
| 1.229 | 1 | V6 (Cu d 90%) | C1 (Cl p 56% and P s 34%) | 0.0010, 0.0058, 0.0004 | 0.0003 | 0.0019 | 0.0001 | weak |

The lowest transition, at Γ, goes from Cu d 87% and Cl p 11% to Cl p 56% and P s 34%. It is weak, with f = 0.001 along x. None of the transitions listed is allowed.

#### The spectrum

These are rows of VASP's imaginary part, every 0.1 eV and then every 0.5, on the 3×2×2 mesh, from just under the gap, before any shift.

```
  frequency dependent IMAGINARY DIELECTRIC FUNCTION (independent particle, no local field effects) density-density
     E(ev)      X         Y         Z
    0.700000    0.000040    0.000033    0.000037
    0.800000    0.001428    0.001281    0.001371
    0.900000    0.009396    0.007824    0.007805
    1.000000    0.018838    0.009307    0.009424
    1.100000    0.045925    0.013287    0.017104
    1.200000    0.055291    0.046363    0.037671
    1.300000    0.044913    0.068634    0.044221
    1.400000    0.059451    0.091865    0.052387
    1.500000    0.063687    0.087398    0.073252
    1.600000    0.061123    0.081431    0.085788
    1.700000    0.074060    0.093756    0.084880
    1.800000    0.117739    0.103018    0.111179
    1.900000    0.186813    0.180086    0.132357
    2.000000    0.298322    0.213544    0.126768
    2.100000    0.369553    0.228860    0.112598
    2.200000    0.276012    0.262702    0.109935
    2.300000    0.420333    0.499452    0.170721
    2.400000    0.598105    0.571052    0.227588
    2.500000    0.677963    0.487572    0.224797
    2.600000    0.552761    0.461323    0.225226
    2.700000    0.377452    0.452434    0.292131
    2.800000    0.325489    0.514369    0.415199
    2.900000    0.317156    0.425882    0.332780
    3.000000    0.381257    0.387190    0.340141
    3.100000    0.319497    0.355415    0.315461
    3.200000    0.279990    0.434322    0.279451
    3.300000    0.278066    0.419458    0.315650
    3.400000    0.392327    0.387814    0.331672
    3.500000    0.504634    0.595044    0.405473
    3.600000    0.415189    0.631871    0.477599
    3.700000    0.529767    0.434720    0.490543
    3.800000    0.550731    0.328763    0.413499
    3.900000    0.463908    0.277670    0.435909
    4.000000    0.519522    0.337060    0.541764
    4.100000    0.512162    0.398147    0.542552
    4.200000    0.554032    0.430448    0.677437
    4.300000    0.637668    0.524906    0.608829
    4.400000    0.855858    0.708154    0.542034
    4.500000    0.847277    0.876967    0.551713
    4.600000    0.952054    1.068994    0.581420
    4.700000    1.052305    1.177815    0.724413
    4.800000    1.223703    1.790827    0.937165
    4.900000    1.215666    1.662563    0.986064
    5.000000    1.086628    1.234328    0.977145
    5.100000    1.073723    1.123596    1.079693
    5.200000    1.075696    1.150678    1.207896
    5.300000    1.132777    1.197042    1.312053
    5.400000    1.285547    1.222644    1.369692
    5.500000    1.468872    1.265909    1.359785
    5.600000    1.593520    1.351573    1.440116
    5.700000    1.479329    1.375570    1.542590
    5.800000    1.472300    1.412506    1.607911
    5.900000    1.601333    1.509325    1.677942
    6.000000    1.700559    1.591887    1.662496
    6.100000    1.681305    1.573329    1.676552
    6.200000    1.696389    1.545892    1.717175
    6.300000    1.721004    1.612359    1.718827
    6.400000    1.635394    1.725520    1.733222
    6.500000    1.627861    1.871882    1.785433
    6.600000    1.746335    1.849938    1.709512
    6.700000    1.902965    1.836723    1.738768
    6.800000    2.003536    1.963926    1.883121
    6.900000    2.025879    2.204052    2.031460
    7.000000    2.141652    2.326355    2.044468
    7.100000    2.293106    2.209507    2.048515
    7.200000    2.523433    2.348675    2.410419
    7.300000    2.492448    2.402381    2.540971
    7.400000    2.326027    2.192588    2.376440
    7.500000    2.387264    2.199005    2.313800
    7.600000    2.440224    2.336463    2.351394
    7.700000    2.429349    2.482049    2.340955
    7.800000    2.452677    2.514472    2.319722
    7.900000    2.654020    2.709442    2.542889
    8.000000    2.769535    2.955909    2.805001
    8.100000    2.864349    3.058789    2.910989
    8.200000    3.075656    3.311449    3.084528
    8.300000    3.441052    3.641009    3.489933
    8.400000    3.687213    3.672022    3.762802
    8.500000    3.744924    3.768653    3.619100
    8.600000    4.084835    4.210722    3.754813
    8.700000    4.024700    4.171180    3.970032
    8.800000    3.835257    3.897054    3.705340
    8.900000    3.837012    3.896294    3.685618
    9.000000    3.887562    3.870361    3.612224
    9.100000    3.952038    3.929305    3.606913
    9.200000    3.868705    3.988496    3.699230
    9.300000    3.790236    3.882185    3.785485
    9.400000    3.881286    3.948610    4.015458
    9.500000    4.078706    4.164212    4.307614
    9.600000    4.559931    4.241269    4.654922
    9.700000    5.122714    4.769890    4.770261
    9.800000    4.779049    4.792875    4.672717
    9.900000    4.392165    4.551933    4.666654
   10.000000    4.664591    4.780957    4.907412
   10.100000    5.572728    5.602035    6.165039
   10.200000    4.612882    4.575578    5.349440
   10.300000    3.981233    3.906445    4.134584
   10.400000    3.921594    3.831509    4.019149
   10.500000    3.968526    3.877017    4.164798
   10.600000    4.041910    3.965386    4.226086
   10.700000    4.074769    4.064253    4.258592
   10.800000    4.160862    4.275295    4.269121
   10.900000    4.221528    4.400025    4.371697
   11.000000    4.150189    4.396462    4.535107
   11.500000    5.751456    5.487139    5.650411
   12.000000    3.923547    3.851617    4.006730
   12.500000    3.366194    3.428959    3.555959
   13.000000    2.890586    2.900111    2.855661
   13.500000    2.527758    2.422812    2.355081
   14.000000    2.222961    2.140388    2.148599
   14.500000    1.946603    1.963348    1.955300
   15.000000    1.834021    1.885767    1.768329
   15.500000    1.649609    1.647952    1.587036
   16.000000    1.341348    1.338371    1.355460
   16.500000    1.150047    1.197648    1.197354
   17.000000    1.083037    1.097001    1.135086
   17.500000    0.983971    1.009337    0.978390
   18.000000    0.904132    0.907402    0.901141
   18.500000    0.835506    0.846092    0.850650
   19.000000    0.764704    0.764003    0.789754
   19.500000    0.710031    0.722588    0.721729
   20.000000    0.656290    0.649615    0.662533
   20.500000    0.599332    0.602243    0.584217
   21.000000    0.549572    0.544463    0.538286
   21.500000    0.493935    0.482464    0.490836
   22.000000    0.453514    0.428906    0.448614
   22.500000    0.395272    0.408529    0.388715
   23.000000    0.350782    0.342536    0.353339
```

Every transition under 30 eV was moved up by the 1.456 eV that brings the gap to HSE06's, with its dipole kept, and ε₁ was found again. That takes the mean static permittivity from 3.57 to 3.18, with principal values from 3.14 to 3.22.

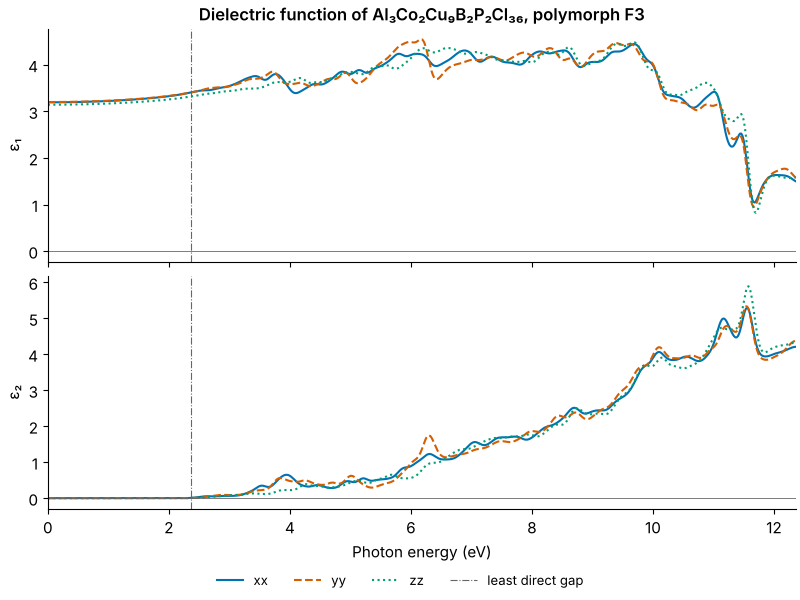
Ordering F3-2 (P1). The real (top) and imaginary (bottom) diagonal parts of the dielectric tensor from independent transitions in r²SCAN+rVV10+U, moved up by 1.46 eV to HSE06's gap, smoothed by 0.05 eV.

The table gives the tensor that results, in the axes above, each value as a mean over 0.02 eV. The complex index is n + ik = √ε, the absorption coefficient is α = 4πk/λ, and the reflectance face on is |(√ε − 1)/(√ε + 1)|². In the table n, k and α are those of the mean of the tensor's diagonal, and R is the mean over its three principal polarisations.

| Energy (eV) | ε₁ xx | ε₁ yy | ε₁ zz | ε₁ xy | ε₁ xz | ε₁ yz | ε₂ xx | ε₂ yy | ε₂ zz | ε₂ xy | ε₂ xz | ε₂ yz | n | k | α (1/µm) | R (%) |
| --- | --- | --- | --- | --- | --- | --- | --- | --- | --- | --- | --- | --- | --- | --- | --- | --- |
| 0.0 | 3.19 | 3.20 | 3.14 | 0.02 | 0.02 | 0.01 | 0.00 | 0.00 | 0.00 | 0.00 | 0.00 | 0.00 | 1.783 | 0.000 | 0.00 | 7.9 |
| 0.5 | 3.20 | 3.21 | 3.15 | 0.02 | 0.02 | 0.01 | 0.00 | 0.00 | 0.00 | 0.00 | 0.00 | 0.00 | 1.785 | 0.000 | 0.00 | 7.9 |
| 1.0 | 3.22 | 3.23 | 3.17 | 0.03 | 0.02 | 0.01 | 0.00 | 0.00 | 0.00 | 0.00 | 0.00 | 0.00 | 1.790 | 0.000 | 0.00 | 8.0 |
| 1.4 | 3.25 | 3.26 | 3.19 | 0.03 | 0.02 | 0.01 | 0.00 | 0.00 | 0.00 | 0.00 | 0.00 | 0.00 | 1.798 | 0.000 | 0.00 | 8.1 |
| 1.5 | 3.26 | 3.27 | 3.20 | 0.03 | 0.02 | 0.01 | 0.00 | 0.00 | 0.00 | 0.00 | 0.00 | 0.00 | 1.801 | 0.000 | 0.00 | 8.2 |
| 1.6 | 3.27 | 3.28 | 3.21 | 0.03 | 0.02 | 0.01 | 0.00 | 0.00 | 0.00 | 0.00 | 0.00 | 0.00 | 1.804 | 0.000 | 0.00 | 8.2 |
| 1.7 | 3.28 | 3.29 | 3.22 | 0.03 | 0.02 | 0.01 | 0.00 | 0.00 | 0.00 | 0.00 | 0.00 | 0.00 | 1.807 | 0.000 | 0.00 | 8.3 |
| 1.8 | 3.30 | 3.30 | 3.23 | 0.03 | 0.02 | 0.01 | 0.00 | 0.00 | 0.00 | 0.00 | 0.00 | 0.00 | 1.810 | 0.000 | 0.00 | 8.3 |
| 1.9 | 3.31 | 3.31 | 3.24 | 0.03 | 0.02 | 0.01 | 0.00 | 0.00 | 0.00 | 0.00 | 0.00 | 0.00 | 1.813 | 0.000 | 0.00 | 8.4 |
| 2.0 | 3.32 | 3.33 | 3.25 | 0.03 | 0.02 | 0.01 | 0.00 | 0.00 | 0.00 | 0.00 | 0.00 | 0.00 | 1.817 | 0.000 | 0.00 | 8.4 |
| 2.1 | 3.34 | 3.35 | 3.27 | 0.03 | 0.02 | 0.02 | 0.00 | 0.00 | 0.00 | 0.00 | 0.00 | 0.00 | 1.822 | 0.000 | 0.00 | 8.5 |
| 2.2 | 3.36 | 3.37 | 3.29 | 0.03 | 0.02 | 0.02 | 0.00 | 0.00 | 0.00 | 0.00 | 0.00 | 0.00 | 1.827 | 0.000 | 0.00 | 8.6 |
| 2.3 | 3.39 | 3.39 | 3.31 | 0.03 | 0.03 | 0.02 | 0.00 | 0.00 | 0.00 | 0.00 | 0.00 | 0.00 | 1.834 | 0.000 | 0.00 | 8.7 |
| 2.4 | 3.41 | 3.41 | 3.32 | 0.04 | 0.03 | 0.02 | 0.01 | 0.01 | 0.01 | 0.00 | 0.00 | 0.00 | 1.839 | 0.003 | 0.07 | 8.7 |
| 2.5 | 3.44 | 3.44 | 3.35 | 0.04 | 0.02 | 0.03 | 0.03 | 0.01 | 0.01 | 0.00 | 0.00 | 0.00 | 1.846 | 0.004 | 0.11 | 8.8 |
| 2.6 | 3.45 | 3.48 | 3.37 | 0.04 | 0.03 | 0.03 | 0.06 | 0.03 | 0.03 | 0.01 | 0.00 | 0.01 | 1.853 | 0.010 | 0.26 | 8.9 |
| 2.7 | 3.46 | 3.50 | 3.38 | 0.03 | 0.03 | 0.03 | 0.05 | 0.06 | 0.04 | 0.02 | 0.01 | 0.01 | 1.857 | 0.013 | 0.36 | 9.0 |
| 2.8 | 3.49 | 3.52 | 3.40 | 0.04 | 0.04 | 0.04 | 0.05 | 0.08 | 0.05 | 0.01 | 0.00 | 0.02 | 1.863 | 0.016 | 0.44 | 9.1 |
| 2.9 | 3.51 | 3.51 | 3.42 | 0.03 | 0.04 | 0.04 | 0.07 | 0.10 | 0.06 | 0.04 | 0.02 | 0.03 | 1.867 | 0.020 | 0.58 | 9.1 |
| 3.0 | 3.54 | 3.53 | 3.44 | 0.00 | 0.02 | 0.03 | 0.06 | 0.08 | 0.08 | 0.03 | 0.03 | 0.04 | 1.872 | 0.020 | 0.60 | 9.2 |
| 3.1 | 3.59 | 3.58 | 3.45 | -0.01 | 0.02 | 0.02 | 0.07 | 0.09 | 0.08 | 0.01 | 0.02 | 0.05 | 1.881 | 0.021 | 0.67 | 9.4 |
| 3.2 | 3.65 | 3.61 | 3.48 | -0.01 | 0.04 | -0.01 | 0.09 | 0.09 | 0.09 | 0.00 | 0.02 | 0.04 | 1.893 | 0.024 | 0.78 | 9.5 |
| 3.3 | 3.72 | 3.69 | 3.49 | -0.01 | 0.04 | -0.01 | 0.15 | 0.13 | 0.12 | -0.02 | 0.06 | 0.01 | 1.906 | 0.036 | 1.20 | 9.7 |
| 3.4 | 3.76 | 3.69 | 3.49 | 0.00 | -0.02 | 0.04 | 0.22 | 0.21 | 0.13 | -0.05 | 0.06 | 0.02 | 1.910 | 0.049 | 1.68 | 9.8 |
| 3.5 | 3.74 | 3.70 | 3.50 | 0.04 | -0.04 | 0.02 | 0.36 | 0.22 | 0.12 | -0.07 | 0.02 | 0.08 | 1.911 | 0.061 | 2.16 | 9.8 |
| 3.6 | 3.64 | 3.76 | 3.54 | 0.09 | -0.04 | -0.06 | 0.32 | 0.23 | 0.11 | -0.06 | -0.02 | 0.07 | 1.910 | 0.058 | 2.11 | 9.8 |
| 3.7 | 3.78 | 3.88 | 3.61 | 0.13 | -0.01 | -0.09 | 0.31 | 0.34 | 0.13 | 0.02 | -0.06 | 0.00 | 1.939 | 0.067 | 2.51 | 10.3 |
| 3.8 | 3.81 | 3.77 | 3.63 | 0.03 | 0.10 | -0.03 | 0.51 | 0.58 | 0.20 | 0.10 | -0.06 | -0.07 | 1.937 | 0.111 | 4.29 | 10.3 |
| 3.9 | 3.67 | 3.60 | 3.61 | -0.07 | 0.11 | 0.04 | 0.65 | 0.53 | 0.23 | 0.00 | 0.07 | -0.07 | 1.908 | 0.124 | 4.88 | 9.9 |
| 4.0 | 3.46 | 3.58 | 3.63 | -0.01 | 0.01 | 0.10 | 0.65 | 0.47 | 0.22 | -0.12 | 0.09 | -0.03 | 1.890 | 0.118 | 4.77 | 9.7 |
| 4.1 | 3.37 | 3.59 | 3.69 | 0.09 | -0.03 | 0.12 | 0.46 | 0.44 | 0.24 | -0.10 | 0.05 | 0.05 | 1.887 | 0.101 | 4.19 | 9.6 |
| 4.2 | 3.45 | 3.63 | 3.73 | 0.12 | -0.03 | 0.08 | 0.35 | 0.49 | 0.36 | -0.08 | 0.01 | 0.14 | 1.901 | 0.105 | 4.46 | 9.8 |
| 4.3 | 3.52 | 3.53 | 3.60 | 0.17 | 0.00 | -0.05 | 0.31 | 0.49 | 0.40 | -0.05 | -0.01 | 0.15 | 1.888 | 0.105 | 4.60 | 9.6 |
| 4.4 | 3.60 | 3.55 | 3.62 | 0.18 | 0.02 | -0.10 | 0.35 | 0.40 | 0.32 | 0.01 | 0.01 | 0.08 | 1.898 | 0.095 | 4.22 | 9.7 |
| 4.5 | 3.56 | 3.60 | 3.63 | 0.16 | 0.01 | -0.08 | 0.36 | 0.37 | 0.35 | 0.07 | 0.03 | 0.02 | 1.899 | 0.095 | 4.33 | 9.7 |
| 4.6 | 3.61 | 3.70 | 3.64 | 0.12 | 0.00 | -0.07 | 0.29 | 0.37 | 0.28 | 0.07 | 0.01 | 0.01 | 1.912 | 0.083 | 3.86 | 9.9 |
| 4.7 | 3.70 | 3.69 | 3.73 | 0.10 | 0.00 | -0.06 | 0.28 | 0.45 | 0.30 | 0.09 | 0.01 | -0.02 | 1.927 | 0.089 | 4.25 | 10.1 |
| 4.8 | 3.83 | 3.71 | 3.76 | 0.09 | 0.00 | -0.02 | 0.31 | 0.38 | 0.32 | 0.07 | 0.02 | -0.02 | 1.942 | 0.087 | 4.24 | 10.3 |
| 4.9 | 3.86 | 3.86 | 3.83 | 0.11 | -0.03 | -0.05 | 0.46 | 0.46 | 0.36 | 0.09 | -0.01 | -0.02 | 1.965 | 0.108 | 5.37 | 10.7 |
| 5.0 | 3.77 | 3.76 | 3.86 | 0.05 | 0.06 | 0.03 | 0.47 | 0.67 | 0.44 | 0.14 | -0.08 | -0.09 | 1.953 | 0.135 | 6.83 | 10.6 |
| 5.1 | 3.88 | 3.57 | 3.82 | -0.02 | 0.16 | 0.07 | 0.43 | 0.53 | 0.49 | 0.05 | 0.07 | 0.04 | 1.943 | 0.124 | 6.43 | 10.4 |
| 5.2 | 3.87 | 3.64 | 3.78 | 0.05 | -0.01 | -0.02 | 0.59 | 0.39 | 0.47 | -0.01 | 0.22 | 0.02 | 1.944 | 0.124 | 6.53 | 10.5 |
| 5.3 | 3.81 | 3.75 | 3.86 | 0.07 | -0.20 | 0.03 | 0.48 | 0.29 | 0.39 | 0.01 | 0.08 | -0.01 | 1.954 | 0.100 | 5.36 | 10.5 |
| 5.4 | 3.93 | 3.93 | 3.97 | 0.10 | -0.15 | 0.06 | 0.49 | 0.29 | 0.50 | -0.01 | -0.10 | 0.05 | 1.989 | 0.108 | 5.90 | 11.1 |
| 5.5 | 3.96 | 4.04 | 3.95 | 0.16 | -0.03 | 0.01 | 0.52 | 0.37 | 0.53 | 0.01 | -0.12 | 0.09 | 2.000 | 0.118 | 6.61 | 11.3 |
| 5.6 | 4.05 | 4.12 | 4.02 | 0.17 | 0.02 | -0.03 | 0.53 | 0.41 | 0.61 | 0.03 | -0.11 | 0.11 | 2.020 | 0.129 | 7.30 | 11.6 |
| 5.7 | 4.15 | 4.26 | 3.91 | 0.26 | 0.09 | -0.11 | 0.57 | 0.46 | 0.67 | 0.05 | -0.06 | 0.08 | 2.031 | 0.139 | 8.01 | 11.8 |
| 5.8 | 4.27 | 4.40 | 3.92 | 0.31 | 0.05 | -0.12 | 0.74 | 0.61 | 0.56 | 0.18 | -0.01 | -0.01 | 2.055 | 0.155 | 9.14 | 12.1 |
| 5.9 | 4.16 | 4.46 | 4.03 | 0.25 | 0.04 | -0.08 | 0.87 | 0.77 | 0.54 | 0.30 | -0.02 | -0.02 | 2.061 | 0.176 | 10.53 | 12.3 |
| 6.0 | 4.22 | 4.50 | 4.13 | 0.20 | 0.04 | -0.08 | 0.87 | 0.98 | 0.56 | 0.38 | -0.01 | -0.04 | 2.079 | 0.193 | 11.75 | 12.7 |
| 6.1 | 4.23 | 4.46 | 4.29 | 0.09 | 0.03 | -0.06 | 1.00 | 1.08 | 0.62 | 0.41 | 0.01 | -0.04 | 2.091 | 0.216 | 13.33 | 13.0 |
| 6.2 | 4.23 | 4.63 | 4.38 | 0.11 | 0.00 | -0.10 | 1.12 | 1.43 | 0.83 | 0.52 | -0.05 | -0.10 | 2.118 | 0.266 | 16.69 | 13.6 |
| 6.3 | 4.08 | 4.06 | 4.30 | -0.23 | 0.11 | 0.03 | 1.26 | 1.86 | 0.98 | 0.70 | -0.09 | -0.20 | 2.063 | 0.331 | 21.16 | 13.4 |
| 6.4 | 3.95 | 3.63 | 4.25 | -0.52 | 0.16 | 0.15 | 1.15 | 1.44 | 0.98 | 0.39 | 0.02 | -0.08 | 2.007 | 0.297 | 19.28 | 12.3 |
| 6.5 | 4.01 | 3.77 | 4.32 | -0.46 | 0.10 | 0.12 | 1.07 | 1.16 | 1.01 | 0.13 | 0.08 | 0.01 | 2.026 | 0.266 | 17.51 | 12.2 |
| 6.6 | 4.08 | 3.92 | 4.37 | -0.37 | 0.07 | 0.09 | 1.08 | 1.12 | 1.14 | 0.02 | 0.07 | 0.07 | 2.048 | 0.272 | 18.18 | 12.5 |
| 6.7 | 4.17 | 3.99 | 4.34 | -0.28 | 0.06 | 0.03 | 1.09 | 1.17 | 1.26 | -0.04 | 0.07 | 0.09 | 2.062 | 0.284 | 19.32 | 12.8 |
| 6.8 | 4.28 | 4.02 | 4.28 | -0.21 | 0.05 | -0.01 | 1.19 | 1.21 | 1.35 | -0.05 | 0.07 | 0.06 | 2.071 | 0.303 | 20.86 | 13.0 |
| 6.9 | 4.32 | 4.06 | 4.22 | -0.16 | 0.06 | -0.03 | 1.36 | 1.24 | 1.36 | -0.03 | 0.06 | 0.04 | 2.074 | 0.318 | 22.23 | 13.1 |
| 7.0 | 4.25 | 4.11 | 4.27 | -0.18 | 0.10 | -0.05 | 1.55 | 1.31 | 1.38 | -0.02 | 0.12 | -0.01 | 2.079 | 0.340 | 24.10 | 13.3 |
| 7.1 | 4.05 | 4.09 | 4.28 | -0.16 | 0.01 | 0.02 | 1.56 | 1.37 | 1.49 | -0.06 | 0.21 | -0.06 | 2.066 | 0.356 | 25.64 | 13.3 |
| 7.2 | 4.08 | 4.12 | 4.23 | -0.12 | -0.11 | 0.10 | 1.45 | 1.38 | 1.57 | -0.06 | 0.18 | -0.01 | 2.066 | 0.355 | 25.91 | 13.3 |
| 7.3 | 4.18 | 4.17 | 4.19 | -0.09 | -0.17 | 0.11 | 1.52 | 1.45 | 1.64 | -0.05 | 0.10 | 0.07 | 2.078 | 0.370 | 27.37 | 13.5 |
| 7.4 | 4.16 | 4.16 | 4.11 | -0.10 | -0.19 | 0.05 | 1.66 | 1.55 | 1.68 | -0.01 | -0.02 | 0.17 | 2.073 | 0.394 | 29.53 | 13.6 |
| 7.5 | 4.06 | 4.09 | 4.09 | -0.15 | -0.09 | -0.06 | 1.70 | 1.60 | 1.66 | -0.02 | -0.11 | 0.16 | 2.060 | 0.401 | 30.47 | 13.5 |
| 7.6 | 4.05 | 4.09 | 4.09 | -0.15 | 0.00 | -0.10 | 1.69 | 1.55 | 1.70 | -0.11 | -0.09 | 0.09 | 2.058 | 0.400 | 30.83 | 13.5 |
| 7.7 | 4.04 | 4.18 | 4.06 | -0.06 | 0.03 | -0.07 | 1.71 | 1.57 | 1.72 | -0.13 | -0.04 | 0.01 | 2.063 | 0.405 | 31.57 | 13.6 |
| 7.8 | 3.99 | 4.25 | 4.06 | -0.04 | 0.01 | 0.01 | 1.70 | 1.66 | 1.71 | -0.06 | -0.01 | 0.06 | 2.065 | 0.408 | 32.28 | 13.6 |
| 7.9 | 4.07 | 4.27 | 4.09 | -0.07 | -0.01 | -0.04 | 1.60 | 1.80 | 1.77 | -0.09 | -0.02 | 0.16 | 2.077 | 0.414 | 33.17 | 13.8 |
| 8.0 | 4.22 | 4.17 | 4.03 | -0.03 | 0.03 | -0.16 | 1.68 | 1.88 | 1.76 | -0.10 | -0.06 | 0.13 | 2.080 | 0.427 | 34.63 | 14.0 |
| 8.1 | 4.29 | 4.17 | 4.12 | -0.03 | 0.07 | -0.19 | 1.81 | 1.83 | 1.69 | -0.09 | -0.02 | 0.04 | 2.092 | 0.425 | 34.87 | 14.1 |
| 8.2 | 4.27 | 4.30 | 4.26 | -0.01 | 0.09 | -0.17 | 1.97 | 1.87 | 1.80 | -0.10 | 0.02 | -0.03 | 2.116 | 0.444 | 36.93 | 14.6 |
| 8.3 | 4.23 | 4.38 | 4.29 | 0.01 | 0.07 | -0.10 | 2.01 | 2.06 | 1.95 | -0.10 | 0.09 | -0.06 | 2.127 | 0.472 | 39.68 | 14.9 |
| 8.4 | 4.28 | 4.27 | 4.22 | 0.05 | -0.03 | -0.08 | 2.07 | 2.30 | 2.07 | -0.09 | 0.09 | -0.02 | 2.124 | 0.506 | 43.04 | 15.2 |
| 8.5 | 4.31 | 4.07 | 4.23 | 0.04 | -0.03 | -0.10 | 2.20 | 2.27 | 2.01 | -0.03 | 0.01 | -0.03 | 2.112 | 0.511 | 44.04 | 15.1 |
| 8.6 | 4.30 | 4.15 | 4.42 | -0.01 | 0.01 | -0.08 | 2.39 | 2.24 | 2.18 | -0.09 | 0.05 | -0.03 | 2.139 | 0.531 | 46.29 | 15.6 |
| 8.7 | 4.07 | 4.09 | 4.26 | 0.11 | -0.07 | -0.08 | 2.56 | 2.41 | 2.53 | -0.15 | 0.04 | -0.03 | 2.118 | 0.590 | 52.01 | 15.9 |
| 8.8 | 3.91 | 3.91 | 3.97 | 0.18 | -0.04 | -0.10 | 2.39 | 2.31 | 2.47 | -0.02 | -0.06 | -0.02 | 2.065 | 0.579 | 51.64 | 15.1 |
| 8.9 | 4.03 | 4.06 | 3.98 | 0.14 | 0.06 | -0.12 | 2.33 | 2.16 | 2.33 | 0.05 | -0.05 | -0.07 | 2.079 | 0.547 | 49.36 | 15.0 |
| 9.0 | 4.06 | 4.23 | 4.05 | 0.10 | 0.09 | -0.06 | 2.42 | 2.26 | 2.33 | 0.08 | 0.03 | -0.08 | 2.103 | 0.555 | 50.62 | 15.3 |
| 9.1 | 4.05 | 4.30 | 4.07 | 0.06 | 0.03 | -0.06 | 2.45 | 2.42 | 2.36 | 0.05 | 0.10 | -0.03 | 2.114 | 0.570 | 52.57 | 15.6 |
| 9.2 | 4.11 | 4.28 | 4.14 | 0.10 | -0.04 | -0.12 | 2.42 | 2.49 | 2.31 | 0.04 | 0.06 | -0.02 | 2.122 | 0.568 | 52.98 | 15.7 |
| 9.3 | 4.27 | 4.42 | 4.37 | 0.14 | -0.02 | -0.16 | 2.53 | 2.57 | 2.39 | 0.09 | 0.03 | -0.09 | 2.165 | 0.577 | 54.42 | 16.3 |
| 9.4 | 4.28 | 4.48 | 4.47 | 0.12 | -0.04 | -0.13 | 2.72 | 2.83 | 2.67 | 0.19 | 0.03 | -0.13 | 2.192 | 0.625 | 59.56 | 17.1 |
| 9.5 | 4.29 | 4.40 | 4.40 | 0.03 | -0.03 | -0.12 | 2.80 | 3.01 | 2.88 | 0.22 | -0.01 | -0.17 | 2.191 | 0.661 | 63.62 | 17.5 |
| 9.6 | 4.39 | 4.45 | 4.42 | -0.03 | -0.01 | -0.05 | 2.94 | 3.14 | 2.95 | 0.23 | 0.03 | -0.22 | 2.210 | 0.681 | 66.28 | 17.9 |
| 9.7 | 4.47 | 4.43 | 4.52 | -0.12 | -0.12 | 0.00 | 3.22 | 3.48 | 3.25 | 0.17 | -0.02 | -0.17 | 2.241 | 0.740 | 72.78 | 18.9 |
| 9.8 | 4.32 | 4.15 | 4.32 | -0.07 | -0.01 | -0.03 | 3.59 | 3.68 | 3.65 | 0.07 | -0.17 | -0.16 | 2.221 | 0.820 | 81.44 | 19.6 |
| 9.9 | 4.08 | 4.06 | 3.92 | 0.04 | 0.08 | -0.01 | 3.69 | 3.67 | 3.72 | 0.14 | -0.07 | -0.24 | 2.177 | 0.848 | 85.10 | 19.5 |
| 10.0 | 4.04 | 4.08 | 3.89 | 0.05 | 0.10 | 0.08 | 3.89 | 3.97 | 3.62 | 0.32 | -0.16 | -0.21 | 2.184 | 0.876 | 88.77 | 19.9 |
| 10.1 | 3.63 | 3.61 | 3.81 | -0.26 | 0.34 | 0.07 | 4.13 | 4.27 | 3.91 | 0.49 | 0.03 | -0.20 | 2.144 | 0.956 | 97.91 | 20.7 |
| 10.2 | 3.34 | 3.24 | 3.38 | -0.51 | 0.08 | 0.14 | 3.91 | 4.02 | 3.88 | 0.21 | 0.27 | -0.20 | 2.058 | 0.956 | 98.87 | 19.9 |
| 10.3 | 3.34 | 3.25 | 3.37 | -0.45 | -0.05 | 0.13 | 3.83 | 3.88 | 3.66 | -0.01 | 0.09 | -0.16 | 2.045 | 0.928 | 96.85 | 19.3 |
| 10.4 | 3.31 | 3.20 | 3.34 | -0.38 | 0.04 | 0.17 | 3.84 | 3.89 | 3.67 | -0.11 | 0.02 | -0.18 | 2.038 | 0.932 | 98.25 | 19.3 |
| 10.5 | 3.26 | 3.19 | 3.37 | -0.27 | 0.09 | 0.21 | 3.93 | 3.88 | 3.59 | -0.17 | 0.09 | -0.16 | 2.036 | 0.934 | 99.36 | 19.3 |
| 10.6 | 3.10 | 3.14 | 3.45 | -0.19 | 0.04 | 0.28 | 3.93 | 3.97 | 3.66 | -0.10 | 0.17 | -0.14 | 2.032 | 0.948 | 101.83 | 19.5 |
| 10.7 | 3.07 | 3.00 | 3.48 | -0.28 | -0.08 | 0.35 | 3.82 | 3.96 | 3.73 | -0.06 | 0.17 | -0.06 | 2.021 | 0.949 | 102.91 | 19.5 |
| 10.8 | 3.20 | 3.07 | 3.59 | -0.35 | -0.15 | 0.39 | 3.80 | 3.86 | 3.86 | -0.18 | 0.05 | 0.06 | 2.042 | 0.940 | 102.88 | 19.5 |
| 10.9 | 3.32 | 3.18 | 3.62 | -0.33 | -0.05 | 0.33 | 3.97 | 4.07 | 4.15 | -0.33 | -0.08 | 0.24 | 2.080 | 0.976 | 107.86 | 20.3 |
| 11.0 | 3.45 | 3.08 | 3.52 | -0.22 | 0.14 | 0.18 | 4.22 | 4.17 | 4.44 | -0.44 | 0.03 | 0.27 | 2.096 | 1.021 | 113.79 | 21.1 |
| 11.1 | 3.30 | 3.20 | 3.21 | -0.11 | -0.04 | 0.21 | 4.90 | 4.46 | 4.78 | -0.63 | 0.27 | 0.29 | 2.116 | 1.114 | 125.32 | 22.6 |
| 11.2 | 2.46 | 2.74 | 2.86 | 0.48 | -0.13 | 0.05 | 5.02 | 4.86 | 4.68 | -0.62 | 0.04 | 0.50 | 2.029 | 1.196 | 135.80 | 23.5 |
| 11.3 | 2.18 | 2.38 | 2.80 | 0.45 | -0.17 | -0.29 | 4.60 | 4.69 | 4.71 | 0.10 | 0.20 | 0.43 | 1.965 | 1.187 | 135.93 | 23.1 |
| 11.4 | 2.43 | 2.46 | 2.82 | -0.02 | -0.45 | -0.39 | 4.35 | 4.55 | 4.65 | -0.02 | -0.11 | 0.15 | 1.970 | 1.146 | 132.37 | 22.4 |
| 11.5 | 2.60 | 2.46 | 3.07 | 0.19 | -0.08 | -0.44 | 5.17 | 5.29 | 5.47 | -0.30 | -0.53 | -0.03 | 2.082 | 1.275 | 148.67 | 25.2 |
| 11.6 | 1.20 | 1.04 | 1.45 | 0.38 | 0.30 | -0.22 | 5.32 | 5.27 | 6.12 | 0.03 | -0.15 | -0.37 | 1.862 | 1.496 | 175.86 | 28.7 |
| 11.7 | 1.00 | 0.94 | 0.64 | 0.13 | 0.12 | 0.08 | 4.20 | 4.11 | 4.66 | 0.11 | -0.04 | -0.21 | 1.623 | 1.331 | 157.86 | 25.0 |
| 11.8 | 1.40 | 1.37 | 1.25 | 0.14 | 0.14 | 0.05 | 3.94 | 3.86 | 4.01 | 0.05 | -0.07 | -0.09 | 1.658 | 1.187 | 141.98 | 21.8 |
| 11.9 | 1.58 | 1.58 | 1.59 | 0.12 | 0.19 | 0.05 | 3.93 | 3.84 | 4.08 | 0.11 | -0.04 | -0.09 | 1.709 | 1.156 | 139.43 | 21.2 |
| 12.0 | 1.64 | 1.70 | 1.62 | 0.07 | 0.20 | 0.07 | 4.01 | 3.92 | 4.20 | 0.15 | 0.03 | -0.06 | 1.736 | 1.165 | 141.75 | 21.5 |
| 12.1 | 1.63 | 1.75 | 1.60 | -0.02 | 0.21 | 0.06 | 4.05 | 4.00 | 4.24 | 0.18 | 0.05 | 0.00 | 1.743 | 1.175 | 144.06 | 21.7 |
| 12.2 | 1.62 | 1.79 | 1.56 | -0.13 | 0.27 | -0.02 | 4.11 | 4.15 | 4.27 | 0.09 | 0.15 | -0.02 | 1.754 | 1.191 | 147.29 | 22.1 |
| 12.3 | 1.56 | 1.66 | 1.58 | -0.10 | 0.20 | 0.01 | 4.20 | 4.35 | 4.30 | 0.00 | 0.28 | -0.10 | 1.756 | 1.219 | 152.01 | 22.7 |
| 12.5 | 1.47 | 1.36 | 1.37 | -0.01 | 0.02 | 0.15 | 4.15 | 4.40 | 4.57 | -0.02 | 0.38 | -0.07 | 1.731 | 1.263 | 160.05 | 23.5 |
| 13.0 | -0.01 | -0.04 | -0.25 | 0.01 | -0.44 | 0.17 | 5.62 | 5.30 | 5.31 | -0.25 | -0.09 | 0.24 | 1.630 | 1.660 | 218.74 | 32.7 |
| 13.5 | -0.23 | -0.14 | -0.16 | 0.06 | -0.23 | 0.02 | 3.90 | 3.81 | 4.01 | -0.11 | -0.10 | 0.12 | 1.367 | 1.429 | 195.54 | 28.5 |
| 14.0 | -0.60 | -0.52 | -0.81 | 0.07 | -0.07 | -0.09 | 3.30 | 3.39 | 3.45 | 0.10 | -0.06 | 0.01 | 1.182 | 1.428 | 202.61 | 30.5 |
| 14.5 | -0.60 | -0.60 | -0.77 | -0.03 | 0.01 | -0.05 | 2.86 | 2.87 | 2.83 | -0.01 | 0.00 | 0.09 | 1.065 | 1.339 | 196.72 | 29.7 |
| 15.0 | -0.64 | -0.64 | -0.64 | 0.00 | -0.03 | -0.05 | 2.50 | 2.39 | 2.33 | 0.00 | -0.06 | 0.00 | 0.962 | 1.252 | 190.29 | 29.0 |
| 15.5 | -0.63 | -0.62 | -0.62 | 0.09 | -0.01 | -0.08 | 2.19 | 2.10 | 2.11 | -0.01 | -0.04 | -0.01 | 0.893 | 1.193 | 187.47 | 28.7 |
| 16.0 | -0.57 | -0.56 | -0.56 | 0.03 | -0.03 | -0.02 | 1.92 | 1.94 | 1.93 | 0.00 | -0.02 | -0.03 | 0.851 | 1.134 | 183.92 | 27.8 |
| 16.5 | -0.56 | -0.61 | -0.53 | 0.03 | 0.03 | 0.00 | 1.80 | 1.84 | 1.74 | 0.01 | -0.03 | -0.01 | 0.811 | 1.106 | 185.02 | 28.0 |
| 17.0 | -0.60 | -0.64 | -0.50 | 0.02 | 0.03 | -0.03 | 1.63 | 1.61 | 1.58 | 0.05 | 0.01 | -0.02 | 0.751 | 1.069 | 184.14 | 28.6 |
| 17.5 | -0.55 | -0.56 | -0.54 | 0.00 | 0.03 | -0.03 | 1.33 | 1.32 | 1.33 | 0.01 | 0.02 | -0.03 | 0.666 | 0.997 | 176.83 | 29.4 |
| 18.0 | -0.43 | -0.44 | -0.41 | 0.00 | 0.01 | -0.01 | 1.14 | 1.17 | 1.19 | 0.01 | -0.01 | -0.04 | 0.638 | 0.913 | 166.64 | 27.4 |
| 18.5 | -0.37 | -0.35 | -0.36 | -0.01 | -0.01 | -0.01 | 1.07 | 1.09 | 1.13 | 0.03 | 0.01 | -0.01 | 0.629 | 0.870 | 163.14 | 26.2 |
| 19.0 | -0.29 | -0.32 | -0.32 | -0.03 | -0.01 | 0.01 | 0.98 | 1.00 | 0.97 | 0.01 | 0.00 | -0.03 | 0.602 | 0.818 | 157.58 | 25.6 |
| 19.5 | -0.23 | -0.24 | -0.25 | -0.02 | -0.01 | 0.01 | 0.90 | 0.91 | 0.90 | 0.00 | 0.00 | -0.01 | 0.590 | 0.766 | 151.34 | 24.2 |
| 20.0 | -0.20 | -0.21 | -0.19 | 0.00 | -0.01 | 0.03 | 0.84 | 0.85 | 0.85 | 0.01 | -0.01 | -0.01 | 0.579 | 0.729 | 147.85 | 23.4 |
| 20.5 | -0.16 | -0.17 | -0.17 | -0.02 | 0.01 | 0.02 | 0.76 | 0.76 | 0.78 | 0.01 | 0.01 | -0.02 | 0.557 | 0.690 | 143.35 | 23.2 |
| 21.0 | -0.12 | -0.12 | -0.13 | -0.01 | 0.00 | 0.02 | 0.71 | 0.73 | 0.72 | 0.00 | 0.00 | -0.01 | 0.550 | 0.652 | 138.77 | 22.2 |
| 21.5 | -0.10 | -0.10 | -0.11 | -0.01 | 0.00 | 0.00 | 0.65 | 0.65 | 0.66 | 0.00 | 0.00 | 0.01 | 0.528 | 0.618 | 134.63 | 22.3 |
| 22.0 | -0.07 | -0.08 | -0.08 | -0.02 | 0.00 | 0.01 | 0.59 | 0.60 | 0.58 | 0.00 | 0.00 | 0.01 | 0.509 | 0.578 | 128.98 | 22.0 |
| 22.5 | -0.05 | -0.05 | -0.03 | -0.02 | 0.01 | 0.01 | 0.54 | 0.54 | 0.54 | 0.00 | 0.00 | 0.00 | 0.500 | 0.540 | 123.12 | 21.3 |
| 23.0 | 0.00 | -0.02 | -0.02 | -0.01 | 0.00 | 0.01 | 0.49 | 0.48 | 0.48 | -0.02 | 0.00 | 0.01 | 0.487 | 0.498 | 116.00 | 20.8 |
| 23.5 | 0.01 | 0.01 | 0.02 | -0.01 | 0.00 | 0.00 | 0.45 | 0.42 | 0.45 | 0.00 | 0.00 | 0.00 | 0.477 | 0.461 | 109.87 | 20.3 |
| 24.0 | 0.04 | 0.03 | 0.03 | -0.01 | 0.00 | 0.00 | 0.39 | 0.40 | 0.38 | 0.00 | 0.00 | 0.00 | 0.459 | 0.424 | 103.15 | 20.4 |
| 24.5 | 0.06 | 0.07 | 0.07 | 0.00 | 0.00 | 0.00 | 0.35 | 0.34 | 0.35 | -0.01 | 0.00 | 0.01 | 0.456 | 0.377 | 93.66 | 19.4 |

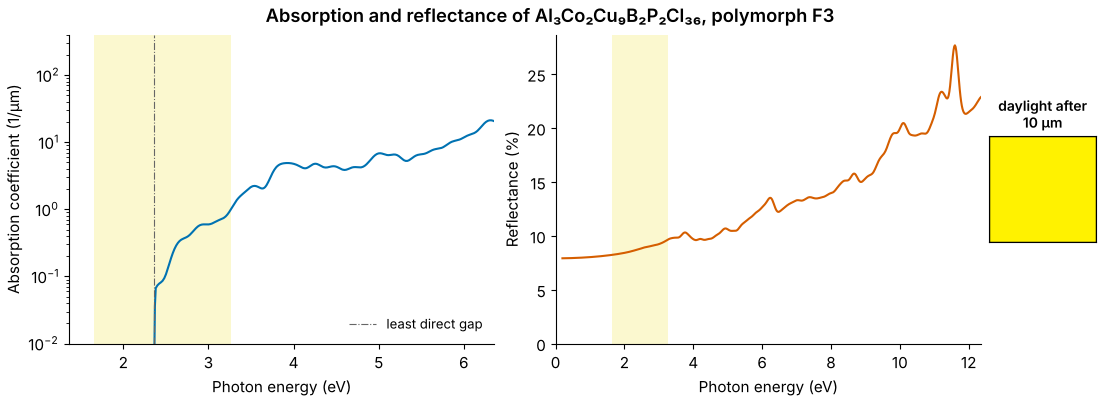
Ordering F3-2 (P1). The absorption coefficient of the mean permittivity (left), and the reflectance face on as a mean over polarisations, smoothed by 0.05 eV (middle), moved up by 1.46 eV to HSE06's gap. Yellow marks the visible range. The square is the colour of daylight after 10 µm of the crystal, with no loss to reflection.

Daylight that has passed 10 µm of the crystal has the CIELAB coordinates L* 95, a* -11, b* 111, which is yellow. With no shift it has L* 0, a* 0, b* 0, which is black. Daylight and the eye are the CIE's standards, D65 and the observer of 1931.

These are the most prominent peaks of the mean ε₂ between bands below 12 eV, after smoothing by 0.1 eV. The shares are those of the transitions within 0.25 eV of each, by the shells on which they start and end.

| Energy (eV) | ε₂ | Largest shares |
| --- | --- | --- |
| 3.94 | 0.44 | Cu d → Co d 70% and Cu d → Cl p 10% |
| 11.54 | 5.13 | Cl p → Cl p 21% and Cl p → Cu s 8% |

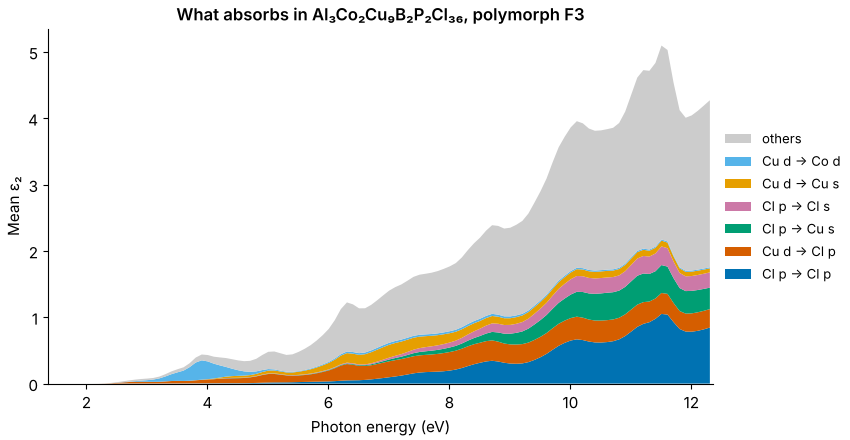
Ordering F3-2 (P1). The mean ε₂, moved up by 1.46 eV to HSE06's gap, smoothed by 0.1 eV and split by the shells on which its transitions start and end. The shares are those at the coarser mesh's points, by the states' weights in the atoms' spheres.

#### Energy loss and films

A fast electron loses energy in proportion to −Im(1/ε), which peaks at a plasmon, where ε₁ passes through zero. A peak at which ε₁ stays far from zero comes from transitions between bands, and the main plasmon can lie above the range shown. Local fields, which are left out, move such peaks, and transitions above 30 eV count here only by their static part. The curve is highest near the end of its range, and isn't reliable there, since local fields can damp such a rise strongly and the calculated bands are running out.

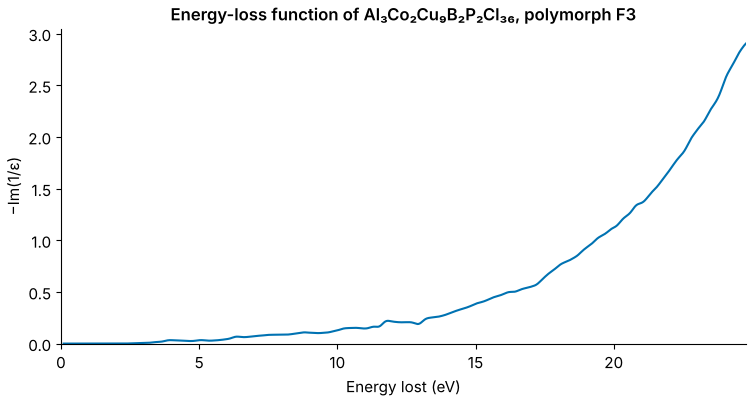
Ordering F3-2 (P1). The loss function of the mean permittivity, as fast electrons would see it at small angles, moved up by 1.46 eV to HSE06's gap, smoothed by 0.1 eV.

A free-standing film of thickness d passes the share |(1 − r²) e^(iδ) / (1 − r² e^(2iδ))|² of the light, with r = (√ε − 1)/(√ε + 1) and δ = 2π √ε d/λ. The table gives it in %, for the mean permittivity.

| Wavelength (nm) | 50 nm | 200 nm | 1000 nm |
| --- | --- | --- | --- |
| 193 | 33.7 | 1.9 | 0.0 |
| 248 | 60.5 | 21.0 | 0.1 |
| 355 | 62.3 | 56.6 | 9.8 |
| 405 | 67.3 | 80.3 | 42.9 |
| 486 | 72.3 | 68.1 | 62.6 |
| 589 | 78.3 | 84.3 | 88.9 |
| 656 | 81.2 | 96.0 | 71.7 |
| 1064 | 91.1 | 78.2 | 75.6 |
| 1550 | 95.5 | 72.9 | 79.7 |
| 2500 | 98.2 | 81.4 | 73.8 |

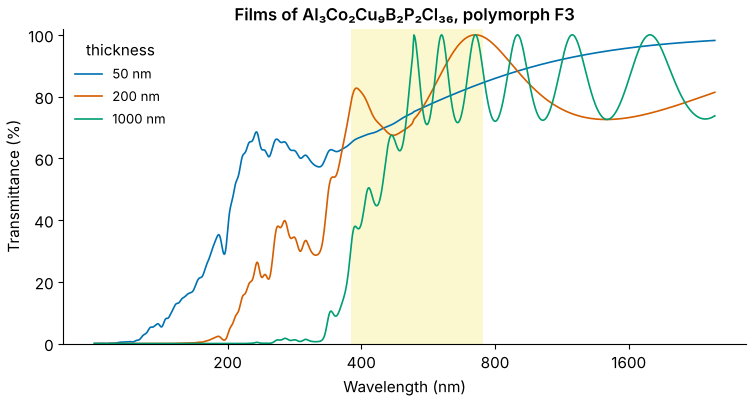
Ordering F3-2 (P1). The transmittance of free-standing films of fine grains, with their interference fringes, moved up by 1.46 eV to HSE06's gap. Yellow marks the visible range.

#### Refractive index

Under the gap the principal indices are the roots of the tensor's eigenvalues, and the birefringence is the greatest less the least. The lattice's part, which lowers the index in the infrared, is left out.

| Wavelength (nm) | Least | Middle | Greatest | Mean | Birefringence |
| --- | --- | --- | --- | --- | --- |
| 589 | 1.806 | 1.821 | 1.839 | 1.822 | 0.032 |
| 656 | 1.798 | 1.812 | 1.829 | 1.813 | 0.030 |
| 1064 | 1.781 | 1.792 | 1.807 | 1.793 | 0.026 |
| 1550 | 1.776 | 1.786 | 1.801 | 1.788 | 0.025 |
| 2500 | 1.773 | 1.783 | 1.798 | 1.785 | 0.025 |
| 5000 | 1.771 | 1.782 | 1.796 | 1.783 | 0.025 |

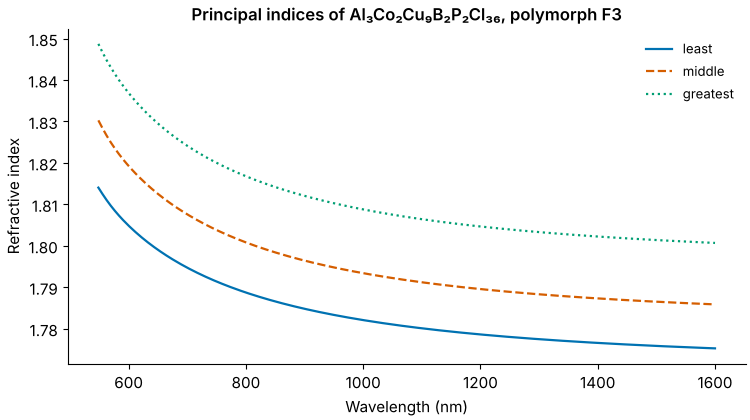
Ordering F3-2 (P1). The three principal refractive indices where the crystal doesn't absorb by direct transitions, moved up by 1.46 eV to HSE06's gap. The lattice's part is left out.

Up to 1.77 eV the mean permittivity fits Sellmeier's form n² = 2.4436 + 0.7346 λ²/(λ² − 0.05542), with λ in µm, and misses by 3.6e-05 as a root mean square. From it come the group index, n − λ dn/dλ, and the dispersion of the group velocity, λ³/(2πc²) d²n/dλ². The lattice's part, which turns the dispersion negative in the infrared, is left out.

| Wavelength (nm) | Index | Group index | Dispersion (fs²/mm) |
| --- | --- | --- | --- |
| 1064 | 1.793 | 1.815 | 133 |
| 1550 | 1.788 | 1.798 | 84 |
| 2500 | 1.785 | 1.788 | 50 |

#### As a solar absorber

A film of thickness d with a mirror behind it absorbs the share 1 − exp(−2αd) of each energy in the standard spectrum AM1.5G (ASTM G173, 1000 W/m²), which gives its short-circuit current J. Its dark current is taken as the emission of a perfect absorber with its gap of 2.3597 eV, without spin–orbit coupling, at 300 K: J₀ = 2πq (kT)³ (x² + 2x + 2) exp(−x)/(h³c²) = 5.32e-34 mA/cm², with q the electron's charge and x the gap over kT. So a weak edge lowers the current, and isn't allowed to raise the open-circuit voltage, V = kT ln(J/J₀ + 1)/q. The efficiency is the greatest power on the diode's curve, J × V × the fill factor, over the sunlight's. All the sunlight above the gap would give 8.1 mA/cm² and 15.3%, which is Shockley and Queisser's limit. Defects, reflection and transport are left out.

| Thickness (nm) | J (mA/cm²) | Share of the light above the gap (%) | V (V) | Fill factor | Efficiency (%) |
| --- | --- | --- | --- | --- | --- |
| 50 | 0.41 | 5 | 1.957 | 0.930 | 0.7 |
| 100 | 0.76 | 9 | 1.974 | 0.931 | 1.4 |
| 200 | 1.37 | 17 | 1.989 | 0.931 | 2.5 |
| 500 | 2.66 | 33 | 2.006 | 0.932 | 5.0 |
| 1000 | 3.99 | 49 | 2.016 | 0.932 | 7.5 |
| 2000 | 5.40 | 67 | 2.024 | 0.932 | 10.2 |
| 5000 | 6.86 | 85 | 2.030 | 0.932 | 13.0 |

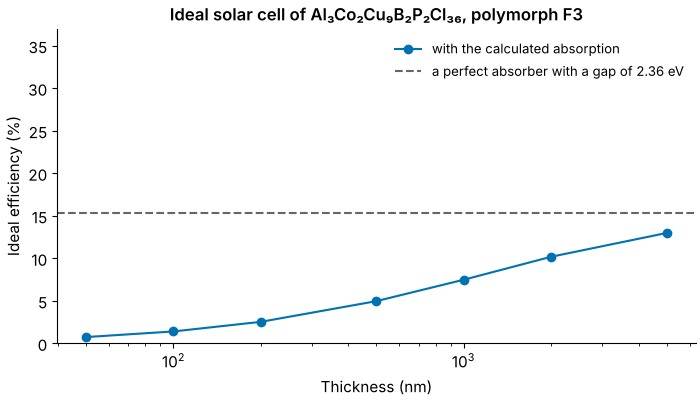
Ordering F3-2 (P1). An ideal solar cell's efficiency against the film's thickness, with two passes of the light and a perfect absorber's dark current.

#### Error bars

Each value was found again from the coarser mesh's spectrum, and with the gap raised by its own error bar. Its error bar is the root of the sum of the two changes' squares. That covers the sampling of the Brillouin zone alone. The last column has each value with r²SCAN+rVV10+U's own gap, and so shows how much it hangs on the functional. Neither covers excitons, local fields or the lattice's motion.

|  | Finer mesh | Coarser mesh | Gap raised by its error bar | ± | With no shift |
| --- | --- | --- | --- | --- | --- |
| Mean electronic permittivity after the shift | 3.178 | 3.185 | 3.177 | 0.007 | 3.571 |
| Least principal permittivity | 3.137 | 3.144 | 3.136 | 0.008 | 3.508 |
| Greatest principal permittivity | 3.225 | 3.231 | 3.224 | 0.007 | 3.640 |
| Mean index at 589 nm | 1.8222 | 1.8254 | 1.8217 | 0.0032 | – |
| Birefringence at 589 nm without local fields | 0.0325 | 0.0330 | 0.0324 | 0.0006 | – |
| Energy at which absorption first reaches 1 per µm (eV) | 3.263 | 3.265 | 3.268 | 0.005 | 1.968 |
| Absorption 0.5 eV above the least direct gap (1/µm) | 0.54 | 0.82 | 0.54 | 0.28 | 0.25 |
| Absorption 1 eV above the least direct gap (1/µm) | 1.51 | 1.53 | 1.52 | 0.01 | 0.83 |
| Ideal solar efficiency of a 500 nm film (%) | 4.97 | 5.49 | 4.94 | 0.53 | 11.44 |
| Ideal solar efficiency of a 2 µm film (%) | 10.19 | 10.64 | 10.14 | 0.45 | 19.74 |
| Solar limit of a perfect absorber with the same gap (%) | 15.28 | 15.28 | 15.18 | 0.10 | 29.61 |
| Reflectance at 589 nm (%) | 8.49 | 8.53 | 8.48 | 0.05 | 10.60 |

The error bar of HSE06's gaps is the 0.0052 eV between its two meshes, and covers the mesh alone.

### Ordering F3-1 (P1)

#### Set-up

The cell has 54 atoms, and these vectors in Å, which fix the axes x, y and z and all fractional coordinates: a₁ = (11.4551, -0.0014, -0.0098); a₂ = (4.6524, 10.5485, -0.0492); a₃ = (4.9992, 2.8252, 10.3895). The ground state is that of r²SCAN+rVV10 in VASP, at 600 eV on a 2×2×2 mesh, with 410 valence electrons. A Hubbard U − J of 2.7 eV on the d shell of Co is added, as calculated in VASP for this composition, chosen within the range tried to match HSE06's moment, and the structure is kept as it was relaxed, without a U and with the relaxation's own spins. The spins are parallel, as in the relaxation, which need not be the lowest order.

```
       N       E                     dE             d eps       ncg     rms          rms(c)
DAV:   1     0.395194806346E+04    0.39519E+04   -0.19886E+05 12975   0.176E+03
DAV:   2     0.144979614413E+03   -0.38070E+04   -0.35392E+04 13770   0.522E+02
DAV:   3    -0.504272629918E+03   -0.64925E+03   -0.63554E+03 16560   0.242E+02
DAV:   4    -0.551283571995E+03   -0.47011E+02   -0.45938E+02 15240   0.692E+01
DAV:   5    -0.555637801782E+03   -0.43542E+01   -0.42910E+01 15360   0.205E+01
DAV:   6    -0.555997982580E+03   -0.36018E+00   -0.35150E+00 12570   0.548E+00    0.482E+01
DAV:   7    -0.440088154756E+03    0.11591E+03   -0.24788E+02 16440   0.153E+02    0.596E+01
DAV:   8    -0.434393719373E+03    0.56944E+01   -0.90399E+01 16455   0.133E+02    0.296E+01
DAV:   9    -0.434612646689E+03   -0.21893E+00   -0.65605E+00 16230   0.195E+01    0.242E+01
DAV:  10    -0.435034689956E+03   -0.42204E+00   -0.89185E+00 16440   0.487E+01    0.135E+01
DAV:  11    -0.435377581333E+03   -0.34289E+00   -0.65514E+00 16455   0.287E+01    0.843E+00
DAV:  12    -0.435185103777E+03    0.19248E+00   -0.28692E+00 15735   0.212E+01    0.405E+00
DAV:  13    -0.435364262579E+03   -0.17916E+00   -0.93953E-01 16665   0.925E+00    0.251E+00
DAV:  14    -0.435371913057E+03   -0.76505E-02   -0.96294E-02 16380   0.500E+00    0.135E+00
DAV:  15    -0.435350337398E+03    0.21576E-01   -0.63964E-02 16425   0.319E+00    0.644E-01
DAV:  16    -0.435351542190E+03   -0.12048E-02   -0.21231E-02 16395   0.149E+00    0.461E-01
DAV:  17    -0.435350607185E+03    0.93501E-03   -0.45818E-03 16365   0.992E-01    0.302E-01
DAV:  18    -0.435348324546E+03    0.22826E-02   -0.46126E-03 15120   0.769E-01    0.136E-01
DAV:  19    -0.435348138278E+03    0.18627E-03   -0.43645E-03 15495   0.379E-01    0.108E-01
DAV:  20    -0.435348231090E+03   -0.92811E-04   -0.11257E-03 14625   0.152E-01    0.810E-02
DAV:  21    -0.435348235220E+03   -0.41298E-05   -0.17827E-04 13770   0.148E-01    0.621E-02
DAV:  22    -0.435348328641E+03   -0.93421E-04   -0.27584E-04 14550   0.208E-01    0.346E-02
DAV:  23    -0.435348380613E+03   -0.51972E-04   -0.15184E-04 13140   0.773E-02    0.292E-02
DAV:  24    -0.435348390798E+03   -0.10185E-04   -0.55024E-06  6855   0.481E-02
   1 F= -.43534839E+03 E0= -.43534839E+03  d E =-.185043E-65  mag=     5.9995
```

Its density was then held while many empty bands were found on other meshes. ε₂ is the sum of the squared dipoles of all the vertical transitions at each energy, broadened by Gaussians of 0.1 eV, since tetrahedra need too much memory in so large a cell. This treats electrons and holes as independent, so it has no excitons, no local fields and no transitions that need a phonon. These are the optical run's main settings.

```
ENCUT = 600
NBANDS = 555
ISMEAR = 0
SIGMA = 0.1
ISPIN = 2
LDAU = True
LDAUL = -1 -1 -1 -1 2 -1
LDAUU = 0.0 0.0 0.0 0.0 2.7 0.0
METAGGA = R2SCAN
LUSE_VDW = True
BPARAM = 11.95
CPARAM = 0.0093
ICHARG = 11
LOPTICS = True
OMEGAMAX = 120
NEDOS = 12001
CSHIFT = 1e-06
```

#### Convergence

On the 2×1×1 mesh VASP's real part begins with the static tensor:

```
  frequency dependent      REAL DIELECTRIC FUNCTION (independent particle, no local field effects) density-density
     E(ev)        X           Y           Z
    0.000000    3.619200    3.612394    3.508915
```

On the 3×2×2 mesh VASP's real part begins with the static tensor:

```
  frequency dependent      REAL DIELECTRIC FUNCTION (independent particle, no local field effects) density-density
     E(ev)        X           Y           Z
    0.000000    3.610872    3.603964    3.501966
```

| Mesh | Distinct points | Bands | Complete to (eV) | Least direct gap (eV) | ε₁(0) along x | Along y | Along z | Mean |
| --- | --- | --- | --- | --- | --- | --- | --- | --- |
| 2×1×1 | 2 | 570 | 22.07 | 0.830 | 3.619 | 3.612 | 3.509 | 3.580 |
| 3×2×2 | 8 | 600 | 23.26 | 0.830 | 3.610 | 3.604 | 3.502 | 3.572 |

A run is complete up to its top band's lowest level, measured from the valence top. VASP rounds the number of bands up to suit its processors, so two meshes can have unlike numbers. The finer mesh is the one used from here on. As a check, the static limit was also summed directly from the dipoles at the mesh's points, as ε = 1 + (8π e²/V) Σ w r²/ΔE, where r² is the squared dipole as a mean over x, y and z, with e² = 14.400 eV Å, V = 1257.45 Å³ and w each point's weight with its spins. That gives 3.572, against 3.572 from VASP. Up to 20 eV, where both runs are complete, this sum is 3.515 on the coarser mesh and 3.502 on the finer. The table shows how this sum and the oscillator strengths build up with the transitions' energy.

| Up to (eV) | ε₁(0) so far | Electrons' worth of strength |
| --- | --- | --- |
| 1 | 1.002 | 0.00 |
| 2 | 1.045 | 0.11 |
| 3 | 1.132 | 0.62 |
| 4 | 1.209 | 1.49 |
| 5 | 1.319 | 3.62 |
| 6 | 1.476 | 8.01 |
| 7 | 1.653 | 14.85 |
| 8 | 1.855 | 25.24 |
| 10 | 2.403 | 66.06 |
| 12 | 2.924 | 123.16 |
| 14 | 3.214 | 167.14 |
| 16 | 3.367 | 198.22 |
| 18 | 3.450 | 219.87 |
| 20 | 3.502 | 236.93 |
| 22 | 3.536 | 250.20 |
| 24 | 3.555 | 259.53 |
| 26 | 3.565 | 264.88 |
| 28 | 3.569 | 267.64 |
| 30 | 3.570 | 268.50 |
| all | 3.572 | 272.56 |

A complete set of bands would give about the cell's 410 electrons, so 137 are missing, all in transitions above 23.26 eV. One electron's strength at the energy ΔE adds (4π e² ħ²/mV)/ΔE² = 1.10 eV²/ΔE² to the static permittivity. So the permittivity here is too low, by at most 137 × 1.10/23.26² = 0.28, and by less as far as those transitions lie higher.

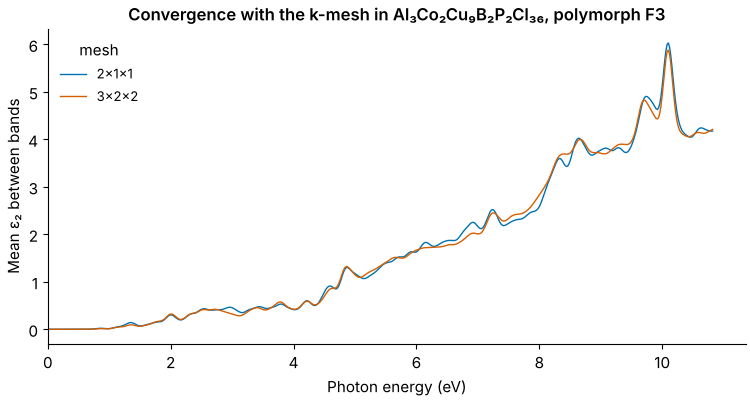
Ordering F3-1 (P1). The mean ε₂ of transitions between bands on each k-mesh, as calculated, with no shift and no further smoothing.

#### The gap

The band edges were sought on the finer mesh and in a further run at the held density, at Γ and at the points where the band edges lay without a U. These are VASP's levels in eV round the gap, where the edges and the least direct gap lie.

```
 spin component 1
 k-point     1 :       0.0000    0.0000    0.0000
  band No.  band energies     occupation
    207       2.6556      1.00000
    208       2.6852      1.00000
    209       3.5149      0.00000
    210       4.8724      0.00000
 spin component 2
 k-point     1 :       0.0000    0.0000    0.0000
  band No.  band energies     occupation
    201       2.6564      1.00000
    202       2.6843      1.00000
    203       3.5148      0.00000
    204       3.9871      0.00000
```

So r²SCAN+rVV10+U has the valence top at Γ, spin 1 and the conduction bottom at Γ, spin 2, and its gap is 3.5148 − 2.6852 = 0.830 eV. The least direct gap is 0.830 eV, at Γ, spin 1.

A semilocal functional tends to make gaps too narrow, so the levels were calculated again in the hybrid HSE06, with no U. A gap needs fewer k-points than a spectrum does. It was run at 500 eV on a 2×2×1 mesh, with the points where the band edges lay without a U added at no weight where the mesh lacks them. r²SCAN+U was run first with the same settings and no rVV10, to give the starting orbitals and a gap to compare with.

```
 spin component 1
 k-point     1 :       0.0000    0.0000    0.0000
  band No.  band energies     occupation
    207       2.6853      1.00000
    208       2.7144      1.00000
    209       3.5234      0.00000
    210       4.8905      0.00000
 k-point     2 :       0.5000    0.0000    0.0000
  band No.  band energies     occupation
    207       2.6890      1.00000
    208       2.7009      1.00000
    209       3.5402      0.00000
    210       4.8954      0.00000
 k-point     3 :       0.0000    0.5000    0.0000
  band No.  band energies     occupation
    207       2.6870      1.00000
    208       2.6974      1.00000
    209       3.5368      0.00000
    210       4.8945      0.00000
 k-point     4 :       0.5000    0.5000    0.0000
  band No.  band energies     occupation
    207       2.6743      1.00000
    208       2.7133      1.00000
    209       3.5396      0.00000
    210       4.8904      0.00000
 k-point     5 :       0.3333    0.3333    0.0000
  band No.  band energies     occupation
    207       2.6768      1.00000
    208       2.7135      1.00000
    209       3.5360      0.00000
    210       4.8908      0.00000
 spin component 2
 k-point     1 :       0.0000    0.0000    0.0000
  band No.  band energies     occupation
    201       2.6859      1.00000
    202       2.7135      1.00000
    203       3.5231      0.00000
    204       4.0029      0.00000
 k-point     2 :       0.5000    0.0000    0.0000
  band No.  band energies     occupation
    201       2.6890      1.00000
    202       2.7021      1.00000
    203       3.5295      0.00000
    204       4.0074      0.00000
 k-point     3 :       0.0000    0.5000    0.0000
  band No.  band energies     occupation
    201       2.6905      1.00000
    202       2.6984      1.00000
    203       3.5288      0.00000
    204       4.0007      0.00000
 k-point     4 :       0.5000    0.5000    0.0000
  band No.  band energies     occupation
    201       2.6767      1.00000
    202       2.7111      1.00000
    203       3.5272      0.00000
    204       3.9999      0.00000
 k-point     5 :       0.3333    0.3333    0.0000
  band No.  band energies     occupation
    201       2.6788      1.00000
    202       2.7117      1.00000
    203       3.5264      0.00000
    204       4.0005      0.00000
```

Its gap is 3.5231 − 2.7144 = 0.809 eV, and its least direct gap among these few points 0.809 eV. The hybrid then took these settings and cycles.

```
ENCUT = 500
NBANDS = 224
ISPIN = 2
GGA = PE
LHFCALC = True
HFSCREEN = 0.20787
PRECFOCK = Fast
```

```
       N       E                     dE             d eps       ncg     rms          rms(c)
DAV:   1    -0.238365360846E+03   -0.23837E+03   -0.74642E+00  7696   0.220E+01    0.951E+00
DAV:   2    -0.238475826865E+03   -0.11047E+00   -0.20731E+00  8128   0.142E+01    0.977E+00
DAV:   3    -0.238462714561E+03    0.13112E-01   -0.28347E-01  8768   0.629E+00    0.842E+00
DAV:   4    -0.238461454914E+03    0.12596E-02   -0.44544E-02  7840   0.916E-01    0.649E+00
DAV:   5    -0.238456482432E+03    0.49725E-02   -0.51343E-03  4832   0.112E+00    0.486E+00
DAV:   6    -0.238453835353E+03    0.26471E-02   -0.23837E-03  3632   0.604E-01    0.363E+00
DAV:   7    -0.238452423191E+03    0.14122E-02   -0.15113E-03  2848   0.341E-01    0.272E+00
DAV:   8    -0.238451680165E+03    0.74303E-03   -0.15070E-03  2944   0.382E-01    0.203E+00
DAV:   9    -0.238451299173E+03    0.38099E-03   -0.12154E-03  2816   0.390E-01
   1 F= -.23845130E+03 E0= -.23845130E+03  d E =-.399231E-17  mag=     6.0000
```

These are its levels at every point that was run.

```
 spin component 1
 k-point     1 :       0.0000    0.0000    0.0000
  band No.  band energies     occupation
    207       1.5741      1.00000
    208       1.6012      1.00000
    209       3.9271      0.00000
    210       5.2365      0.00000
 k-point     2 :       0.5000    0.0000    0.0000
  band No.  band energies     occupation
    207       1.5730      1.00000
    208       1.5852      1.00000
    209       3.9478      0.00000
    210       5.2454      0.00000
 k-point     3 :       0.0000    0.5000    0.0000
  band No.  band energies     occupation
    207       1.5685      1.00000
    208       1.5813      1.00000
    209       3.9441      0.00000
    210       5.2455      0.00000
 k-point     4 :       0.5000    0.5000    0.0000
  band No.  band energies     occupation
    207       1.5547      1.00000
    208       1.5998      1.00000
    209       3.9473      0.00000
    210       5.2415      0.00000
 k-point     5 :       0.3333    0.3333    0.0000
  band No.  band energies     occupation
    207       1.5589      1.00000
    208       1.5998      1.00000
    209       3.9429      0.00000
    210       5.2409      0.00000
 spin component 2
 k-point     1 :       0.0000    0.0000    0.0000
  band No.  band energies     occupation
    201       1.5684      1.00000
    202       1.5948      1.00000
    203       3.9235      0.00000
    204       4.2393      0.00000
 k-point     2 :       0.5000    0.0000    0.0000
  band No.  band energies     occupation
    201       1.5678      1.00000
    202       1.5820      1.00000
    203       3.9310      0.00000
    204       4.2476      0.00000
 k-point     3 :       0.0000    0.5000    0.0000
  band No.  band energies     occupation
    201       1.5678      1.00000
    202       1.5771      1.00000
    203       3.9294      0.00000
    204       4.2378      0.00000
 k-point     4 :       0.5000    0.5000    0.0000
  band No.  band energies     occupation
    201       1.5491      1.00000
    202       1.5922      1.00000
    203       3.9288      0.00000
    204       4.2391      0.00000
 k-point     5 :       0.3333    0.3333    0.0000
  band No.  band energies     occupation
    201       1.5535      1.00000
    202       1.5924      1.00000
    203       3.9276      0.00000
    204       4.2390      0.00000
```

The valence top lies at Γ in spin 1 and the conduction bottom at Γ in spin 2, so the gap is 3.9235 − 1.6012 = 2.322 eV. Among these points the least direct gap is 2.326 eV, at Γ. At the same settings the hybrid thus changes the gap by +1.514 eV. Those settings, with no rVV10, a lower cutoff and fewer points, take the gap from r²SCAN+rVV10+U's 0.830 to 0.809 eV, which no error bar here covers. Against the gap of the spectrum's own bands, HSE06's lies 2.3223 − 0.8296 = 1.4927 eV higher. Moving all their empty levels up by that puts their least direct gap at 0.830 + 1.493 = 2.32 eV.

These are the gaps within each spin, from the levels of those two runs.

| Spin | r²SCAN+U (eV) | HSE06 (eV) | Change |
| --- | --- | --- | --- |
| 1 | 0.809 | 2.326 | +1.517 |
| 2 | 0.810 | 2.328 | +1.518 |

For an error bar both were run again on a 1×1×1 mesh. First r²SCAN+U, then HSE06:

```
 spin component 1
 k-point     1 :       0.0000    0.0000    0.0000
  band No.  band energies     occupation
    207       2.6838      1.00000
    208       2.7130      1.00000
    209       3.5267      0.00000
    210       4.8935      0.00000
 spin component 2
 k-point     1 :       0.0000    0.0000    0.0000
  band No.  band energies     occupation
    201       2.6848      1.00000
    202       2.7121      1.00000
    203       3.5255      0.00000
    204       4.0035      0.00000
```

```
 spin component 1
 k-point     2 :       0.3333    0.3333    0.0000
  band No.  band energies     occupation
    207       1.5611      1.00000
    208       1.6016      1.00000
    209       3.9441      0.00000
    210       5.2420      0.00000
 spin component 2
 k-point     1 :       0.0000    0.0000    0.0000
  band No.  band energies     occupation
    201       1.5684      1.00000
    202       1.5947      1.00000
    203       3.9261      0.00000
    204       4.2405      0.00000
```

Here the gaps are 3.5255 − 2.7130 = 0.812 eV and 3.9261 − 1.6016 = 2.325 eV, so the hybrid's change is +1.512 eV. HSE06's gaps on the two meshes differ by |2.3223 − 2.3245| = 0.0022 eV.

Spin–orbit coupling was left out, since without a U no p, d or f shell of arsenic or a heavier element makes up 5% of either band edge.

#### Which transitions are allowed

A transition's oscillator strength along an axis is f = ΔE |r|² / (ħ²/2m), with r the dipole between its two states, read from VASP's file WAVEDER. It is added up over degenerate levels, for one spin. ħ²/2m is 3.810 eV Å². Here and below, physical constants are CODATA's. V1 is the highest filled band and C1 the lowest empty one. Here a transition counts as allowed if f reaches 0.05 along some axis, as forbidden if it stays under 0.001, and as weak in between. These are the lowest at the points of the further run, among those from at most the 11 highest filled bands to at most the 7 lowest empty ones, with r²SCAN+rVV10+U's own energies.

At Γ:

| ΔE (eV) | Spin | From | To | r² along x, y, z (Å²) | f along x | f along y | f along z | Kind |
| --- | --- | --- | --- | --- | --- | --- | --- | --- |
| 0.830 | 1 | V1 (Cu d 88%) | C1 (Cl p 57% and P s 35%) | 0.0030, 0.0056, 0.0032 | 0.0006 | 0.0012 | 0.0007 | weak |
| 0.831 | 2 | V1 (Cu d 88%) | C1 (Cl p 56% and P s 35%) | 0.0002, 0.0001, 0.0012 | 0.0000 | 0.0000 | 0.0003 | forbidden |
| 0.858 | 2 | V2 (Cu d 88%) | C1 (Cl p 56% and P s 35%) | 0.0012, 0.0007, 0.0001 | 0.0003 | 0.0001 | 0.0000 | forbidden |
| 0.859 | 1 | V2 (Cu d 88%) | C1 (Cl p 57% and P s 35%) | 0.0049, 0.0034, 0.0021 | 0.0011 | 0.0008 | 0.0005 | weak |
| 0.958 | 2 | V3 (Cu d 89%) | C1 (Cl p 56% and P s 35%) | 0.0002, 0.0001, 0.0000 | 0.0001 | 0.0000 | 0.0000 | forbidden |
| 0.967 | 1 | V3 (Cu d 89%) | C1 (Cl p 57% and P s 35%) | 0.0009, 0.0011, 0.0000 | 0.0002 | 0.0003 | 0.0000 | forbidden |
| 1.091 | 2 | V4 (Cu d 90%) | C1 (Cl p 56% and P s 35%) | 0.0010, 0.0054, 0.0005 | 0.0003 | 0.0015 | 0.0001 | weak |
| 1.120 | 1 | V4 (Cu d 90%) | C1 (Cl p 57% and P s 35%) | 0.0047, 0.0111, 0.0011 | 0.0014 | 0.0032 | 0.0003 | weak |
| 1.123 | 2 | V5 (Cu d 88%) | C1 (Cl p 56% and P s 35%) | 0.0000, 0.0022, 0.0001 | 0.0000 | 0.0006 | 0.0000 | forbidden |
| 1.131 | 2 | V6 (Cu d 89%) | C1 (Cl p 56% and P s 35%) | 0.0018, 0.0049, 0.0046 | 0.0005 | 0.0014 | 0.0014 | weak |
| 1.134 | 1 | V5 (Cu d 88%) | C1 (Cl p 57% and P s 35%) | 0.0007, 0.0003, 0.0002 | 0.0002 | 0.0001 | 0.0001 | forbidden |
| 1.149 | 1 | V6 (Cu d 91%) | C1 (Cl p 57% and P s 35%) | 0.0005, 0.0007, 0.0097 | 0.0002 | 0.0002 | 0.0029 | weak |

At (0.333, 0.333, 0):

| ΔE (eV) | Spin | From | To | r² along x, y, z (Å²) | f along x | f along y | f along z | Kind |
| --- | --- | --- | --- | --- | --- | --- | --- | --- |
| 0.836 | 2 | V1 (Cu d 88%) | C1 (Cl p 56% and P s 34%) | 0.0020, 0.0001, 0.0003 | 0.0004 | 0.0000 | 0.0001 | forbidden |
| 0.844 | 1 | V1 (Cu d 88%) | C1 (Cl p 57% and P s 35%) | 0.0006, 0.0017, 0.0007 | 0.0001 | 0.0004 | 0.0001 | forbidden |
| 0.870 | 2 | V2 (Cu d 88%) | C1 (Cl p 56% and P s 34%) | 0.0000, 0.0029, 0.0007 | 0.0000 | 0.0007 | 0.0001 | forbidden |
| 0.882 | 1 | V2 (Cu d 88%) | C1 (Cl p 57% and P s 35%) | 0.0007, 0.0014, 0.0016 | 0.0002 | 0.0003 | 0.0004 | forbidden |
| 0.960 | 2 | V3 (Cu d 89%) | C1 (Cl p 56% and P s 34%) | 0.0005, 0.0001, 0.0012 | 0.0001 | 0.0000 | 0.0003 | forbidden |
| 0.980 | 1 | V3 (Cu d 89%) | C1 (Cl p 57% and P s 35%) | 0.0008, 0.0002, 0.0011 | 0.0002 | 0.0001 | 0.0003 | forbidden |
| 1.099 | 2 | V4 (Cu d 90%) | C1 (Cl p 56% and P s 34%) | 0.0012, 0.0009, 0.0016 | 0.0003 | 0.0003 | 0.0005 | forbidden |
| 1.120 | 2 | V5 (Cu d 89%) | C1 (Cl p 56% and P s 34%) | 0.0015, 0.0036, 0.0006 | 0.0004 | 0.0011 | 0.0002 | weak |
| 1.125 | 2 | V6 (Cu d 88%) | C1 (Cl p 56% and P s 34%) | 0.0142, 0.0025, 0.0004 | 0.0042 | 0.0007 | 0.0001 | weak |
| 1.138 | 1 | V4 (Cu d 90%) | C1 (Cl p 57% and P s 35%) | 0.0018, 0.0036, 0.0012 | 0.0006 | 0.0011 | 0.0003 | weak |
| 1.145 | 1 | V5 (Cu d 89%) | C1 (Cl p 57% and P s 35%) | 0.0056, 0.0018, 0.0004 | 0.0017 | 0.0005 | 0.0001 | weak |
| 1.153 | 1 | V6 (Cu d 90%) | C1 (Cl p 57% and P s 35%) | 0.0038, 0.0025, 0.0007 | 0.0012 | 0.0008 | 0.0002 | weak |

The lowest transition, at Γ, goes from Cu d 88% to Cl p 57% and P s 35%. It is weak, with f = 0.001 along y. None of the transitions listed is allowed.

#### The spectrum

These are rows of VASP's imaginary part, every 0.1 eV and then every 0.5, on the 3×2×2 mesh, from just under the gap, before any shift.

```
  frequency dependent IMAGINARY DIELECTRIC FUNCTION (independent particle, no local field effects) density-density
     E(ev)      X         Y         Z
    0.600000    0.000018    0.000026    0.000024
    0.700000    0.000985    0.001375    0.001244
    0.800000    0.007944    0.010995    0.009650
    0.900000    0.011103    0.014457    0.013601
    1.000000    0.015013    0.010962    0.010740
    1.100000    0.051288    0.035618    0.027139
    1.200000    0.059796    0.048630    0.046996
    1.300000    0.091928    0.075592    0.083393
    1.400000    0.091784    0.086767    0.078163
    1.500000    0.062432    0.065107    0.059968
    1.600000    0.090169    0.091242    0.082311
    1.700000    0.159486    0.130084    0.094251
    1.800000    0.217771    0.193752    0.088498
    1.900000    0.311149    0.243193    0.099142
    2.000000    0.533311    0.292479    0.139726
    2.100000    0.359818    0.239677    0.140496
    2.200000    0.233247    0.271030    0.152436
    2.300000    0.333676    0.427488    0.168394
    2.400000    0.460367    0.397746    0.171828
    2.500000    0.647323    0.370574    0.199425
    2.600000    0.532552    0.460904    0.233529
    2.700000    0.464043    0.466347    0.323713
    2.800000    0.443788    0.386433    0.373718
    2.900000    0.346917    0.394182    0.336917
    3.000000    0.318340    0.360650    0.292478
    3.100000    0.236135    0.330958    0.285081
    3.200000    0.274159    0.405499    0.284779
    3.300000    0.354088    0.554125    0.316383
    3.400000    0.459313    0.523859    0.375370
    3.500000    0.459228    0.414507    0.377523
    3.600000    0.406796    0.427271    0.458735
    3.700000    0.462925    0.610995    0.471864
    3.800000    0.564895    0.656345    0.495981
    3.900000    0.547565    0.426801    0.452025
    4.000000    0.502608    0.338165    0.429352
    4.100000    0.498979    0.378074    0.522495
    4.200000    0.586396    0.482383    0.684033
    4.300000    0.581517    0.493326    0.531255
    4.400000    0.609143    0.534440    0.476328
    4.500000    0.816069    0.736261    0.527142
    4.600000    0.959516    1.017997    0.578117
    4.700000    0.921301    1.045645    0.696103
    4.800000    1.134191    1.590791    0.880631
    4.900000    1.158209    1.715347    0.993984
    5.000000    1.028063    1.363781    1.061269
    5.100000    1.065628    1.120155    1.113741
    5.200000    1.181616    1.160137    1.198468
    5.300000    1.247056    1.233580    1.248268
    5.400000    1.371003    1.342554    1.273236
    5.500000    1.500759    1.383566    1.346366
    5.600000    1.616929    1.460492    1.404868
    5.700000    1.598598    1.483797    1.435599
    5.800000    1.562270    1.413677    1.523390
    5.900000    1.771167    1.431648    1.588513
    6.000000    1.870016    1.538631    1.598115
    6.100000    1.805085    1.594077    1.733961
    6.200000    1.747326    1.620013    1.791550
    6.300000    1.766351    1.687644    1.737084
    6.400000    1.755083    1.789280    1.670020
    6.500000    1.753510    1.923331    1.645258
    6.600000    1.818122    1.921285    1.616308
    6.700000    1.950205    1.860761    1.675598
    6.800000    1.998357    1.918727    1.863796
    6.900000    2.017279    2.017270    2.021091
    7.000000    2.055016    1.974565    1.977292
    7.100000    2.163109    2.069361    2.115796
    7.200000    2.419122    2.369201    2.420389
    7.300000    2.272116    2.476664    2.509206
    7.400000    2.078365    2.359774    2.408915
    7.500000    2.228520    2.322768    2.446257
    7.600000    2.364971    2.378732    2.505551
    7.700000    2.424547    2.472204    2.390929
    7.800000    2.507515    2.618163    2.377608
    7.900000    2.644603    2.760122    2.519021
    8.000000    2.787768    2.954045    2.749584
    8.100000    2.954398    3.135988    2.983244
    8.200000    3.283223    3.336769    3.292319
    8.300000    3.566711    3.562433    3.729146
    8.400000    3.686116    3.699743    3.690347
    8.500000    3.684924    3.882399    3.569017
    8.600000    3.958195    4.111147    3.689376
    8.700000    4.114912    3.967528    3.840726
    8.800000    3.873685    3.775224    3.705592
    8.900000    3.715522    3.903332    3.539043
    9.000000    3.657626    3.984041    3.487441
    9.100000    3.603774    3.984441    3.508314
    9.200000    3.688827    4.113079    3.637742
    9.300000    3.773286    4.186495    3.725093
    9.400000    3.830855    4.048943    3.782638
    9.500000    3.931338    3.944338    4.001326
    9.600000    4.391578    4.197747    4.614414
    9.700000    4.927361    4.684712    4.885392
    9.800000    4.713384    4.861682    4.413330
    9.900000    4.454298    4.604659    4.259547
   10.000000    4.881062    5.007965    4.836975
   10.100000    5.779768    5.735251    6.139523
   10.200000    4.797330    4.434901    5.154583
   10.300000    4.233444    3.877750    4.355293
   10.400000    4.114553    3.804172    4.255047
   10.500000    4.080022    3.905244    4.285661
   10.600000    4.119541    4.080266    4.252411
   10.700000    4.068854    4.169358    4.171207
   10.800000    4.122505    4.228047    4.240194
   11.000000    4.112889    4.208399    4.629857
   11.500000    5.723884    5.501388    5.567752
   12.000000    3.917111    3.874591    3.922722
   12.500000    3.394735    3.363757    3.380429
   13.000000    2.883300    2.833623    2.816317
   13.500000    2.504041    2.486465    2.423626
   14.000000    2.238181    2.264536    2.133398
   14.500000    1.972199    1.989975    1.976133
   15.000000    1.797004    1.832447    1.754108
   15.500000    1.666099    1.655225    1.658995
   16.000000    1.327316    1.342652    1.388209
   16.500000    1.183465    1.192190    1.202004
   17.000000    1.088991    1.121316    1.131446
   17.500000    0.998349    0.965669    1.015971
   18.000000    0.889157    0.907565    0.898729
   18.500000    0.813501    0.824613    0.839224
   19.000000    0.780299    0.794724    0.766475
   19.500000    0.723174    0.724454    0.707349
   20.000000    0.652394    0.656682    0.672297
   20.500000    0.591312    0.578304    0.596559
   21.000000    0.556496    0.537383    0.537094
   21.500000    0.482987    0.480348    0.498191
   22.000000    0.455373    0.441070    0.444796
   22.500000    0.400596    0.403521    0.392593
   23.000000    0.353870    0.345590    0.351759
```

Every transition under 30 eV was moved up by the 1.493 eV that brings the gap to HSE06's, with its dipole kept, and ε₁ was found again. That takes the mean static permittivity from 3.57 to 3.17, with principal values from 3.12 to 3.20.

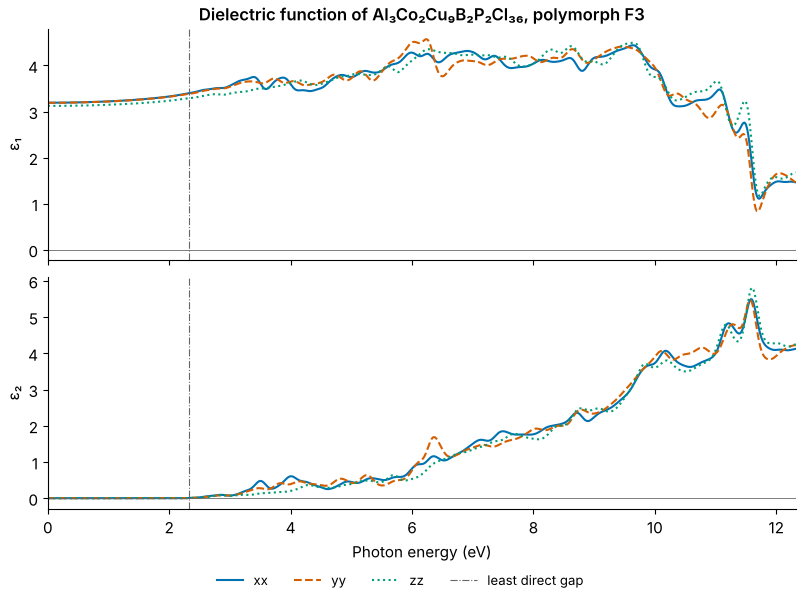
Ordering F3-1 (P1). The real (top) and imaginary (bottom) diagonal parts of the dielectric tensor from independent transitions in r²SCAN+rVV10+U, moved up by 1.49 eV to HSE06's gap, smoothed by 0.05 eV.

The table gives the tensor that results, in the axes above, each value as a mean over 0.02 eV. The complex index is n + ik = √ε, the absorption coefficient is α = 4πk/λ, and the reflectance face on is |(√ε − 1)/(√ε + 1)|². In the table n, k and α are those of the mean of the tensor's diagonal, and R is the mean over its three principal polarisations.

| Energy (eV) | ε₁ xx | ε₁ yy | ε₁ zz | ε₁ xy | ε₁ xz | ε₁ yz | ε₂ xx | ε₂ yy | ε₂ zz | ε₂ xy | ε₂ xz | ε₂ yz | n | k | α (1/µm) | R (%) |
| --- | --- | --- | --- | --- | --- | --- | --- | --- | --- | --- | --- | --- | --- | --- | --- | --- |
| 0.0 | 3.19 | 3.19 | 3.12 | 0.01 | 0.02 | 0.00 | 0.00 | 0.00 | 0.00 | 0.00 | 0.00 | 0.00 | 1.780 | 0.000 | 0.00 | 7.9 |
| 0.5 | 3.20 | 3.20 | 3.13 | 0.01 | 0.02 | 0.00 | 0.00 | 0.00 | 0.00 | 0.00 | 0.00 | 0.00 | 1.782 | 0.000 | 0.00 | 7.9 |
| 1.0 | 3.22 | 3.22 | 3.15 | 0.01 | 0.02 | 0.00 | 0.00 | 0.00 | 0.00 | 0.00 | 0.00 | 0.00 | 1.788 | 0.000 | 0.00 | 8.0 |
| 1.4 | 3.25 | 3.25 | 3.17 | 0.01 | 0.02 | 0.00 | 0.00 | 0.00 | 0.00 | 0.00 | 0.00 | 0.00 | 1.795 | 0.000 | 0.00 | 8.1 |
| 1.5 | 3.26 | 3.26 | 3.18 | 0.01 | 0.02 | 0.01 | 0.00 | 0.00 | 0.00 | 0.00 | 0.00 | 0.00 | 1.798 | 0.000 | 0.00 | 8.1 |
| 1.6 | 3.27 | 3.27 | 3.19 | 0.01 | 0.02 | 0.01 | 0.00 | 0.00 | 0.00 | 0.00 | 0.00 | 0.00 | 1.801 | 0.000 | 0.00 | 8.2 |
| 1.7 | 3.28 | 3.28 | 3.20 | 0.01 | 0.02 | 0.01 | 0.00 | 0.00 | 0.00 | 0.00 | 0.00 | 0.00 | 1.804 | 0.000 | 0.00 | 8.2 |
| 1.8 | 3.30 | 3.29 | 3.21 | 0.01 | 0.02 | 0.01 | 0.00 | 0.00 | 0.00 | 0.00 | 0.00 | 0.00 | 1.807 | 0.000 | 0.00 | 8.3 |
| 1.9 | 3.31 | 3.31 | 3.22 | 0.01 | 0.02 | 0.01 | 0.00 | 0.00 | 0.00 | 0.00 | 0.00 | 0.00 | 1.811 | 0.000 | 0.00 | 8.3 |
| 2.0 | 3.33 | 3.32 | 3.23 | 0.01 | 0.02 | 0.01 | 0.00 | 0.00 | 0.00 | 0.00 | 0.00 | 0.00 | 1.815 | 0.000 | 0.00 | 8.4 |
| 2.1 | 3.35 | 3.34 | 3.25 | 0.01 | 0.02 | 0.01 | 0.00 | 0.00 | 0.00 | 0.00 | 0.00 | 0.00 | 1.820 | 0.000 | 0.00 | 8.4 |
| 2.2 | 3.37 | 3.36 | 3.27 | 0.01 | 0.03 | 0.01 | 0.00 | 0.00 | 0.00 | 0.00 | 0.00 | 0.00 | 1.825 | 0.000 | 0.00 | 8.5 |
| 2.3 | 3.39 | 3.38 | 3.29 | 0.01 | 0.03 | 0.01 | 0.00 | 0.00 | 0.00 | 0.00 | 0.00 | 0.00 | 1.831 | 0.000 | 0.00 | 8.6 |
| 2.4 | 3.41 | 3.40 | 3.30 | 0.01 | 0.03 | 0.02 | 0.01 | 0.01 | 0.01 | 0.00 | 0.00 | -0.01 | 1.835 | 0.003 | 0.09 | 8.7 |
| 2.5 | 3.45 | 3.43 | 3.32 | 0.02 | 0.03 | 0.02 | 0.02 | 0.01 | 0.01 | 0.00 | 0.00 | 0.00 | 1.845 | 0.004 | 0.09 | 8.8 |
| 2.6 | 3.48 | 3.46 | 3.35 | 0.01 | 0.03 | 0.02 | 0.05 | 0.04 | 0.03 | 0.02 | 0.01 | 0.01 | 1.852 | 0.011 | 0.28 | 8.9 |
| 2.7 | 3.49 | 3.48 | 3.37 | -0.01 | 0.04 | 0.01 | 0.06 | 0.05 | 0.05 | 0.00 | 0.00 | 0.01 | 1.857 | 0.014 | 0.39 | 9.0 |
| 2.8 | 3.52 | 3.50 | 3.38 | 0.01 | 0.05 | 0.01 | 0.09 | 0.08 | 0.08 | -0.01 | 0.03 | 0.01 | 1.862 | 0.023 | 0.64 | 9.1 |
| 2.9 | 3.50 | 3.50 | 3.36 | 0.01 | 0.01 | 0.01 | 0.09 | 0.08 | 0.08 | 0.02 | 0.04 | 0.01 | 1.858 | 0.023 | 0.67 | 9.0 |
| 3.0 | 3.56 | 3.54 | 3.39 | -0.01 | 0.01 | 0.01 | 0.06 | 0.07 | 0.06 | 0.01 | 0.02 | 0.01 | 1.870 | 0.017 | 0.52 | 9.2 |
| 3.1 | 3.63 | 3.59 | 3.42 | -0.01 | 0.02 | 0.02 | 0.09 | 0.09 | 0.08 | 0.00 | 0.02 | 0.01 | 1.883 | 0.024 | 0.75 | 9.4 |
| 3.2 | 3.69 | 3.64 | 3.43 | -0.02 | 0.02 | 0.02 | 0.17 | 0.14 | 0.10 | -0.01 | 0.03 | 0.01 | 1.894 | 0.035 | 1.14 | 9.5 |
| 3.3 | 3.70 | 3.65 | 3.44 | -0.03 | 0.00 | 0.03 | 0.22 | 0.20 | 0.09 | -0.02 | 0.02 | 0.02 | 1.897 | 0.044 | 1.49 | 9.6 |
| 3.4 | 3.78 | 3.66 | 3.49 | -0.05 | 0.01 | 0.02 | 0.33 | 0.25 | 0.10 | -0.05 | 0.03 | 0.05 | 1.910 | 0.060 | 2.05 | 9.8 |
| 3.5 | 3.62 | 3.61 | 3.50 | -0.01 | -0.01 | -0.01 | 0.53 | 0.29 | 0.14 | -0.11 | 0.02 | 0.06 | 1.893 | 0.085 | 3.01 | 9.6 |
| 3.6 | 3.44 | 3.62 | 3.51 | 0.07 | 0.01 | -0.04 | 0.34 | 0.23 | 0.14 | -0.09 | -0.01 | 0.02 | 1.878 | 0.064 | 2.32 | 9.4 |
| 3.7 | 3.61 | 3.73 | 3.53 | 0.10 | 0.02 | 0.00 | 0.24 | 0.28 | 0.15 | -0.04 | 0.00 | -0.01 | 1.905 | 0.059 | 2.20 | 9.7 |
| 3.8 | 3.72 | 3.70 | 3.55 | 0.06 | 0.04 | 0.00 | 0.34 | 0.43 | 0.17 | 0.04 | 0.00 | 0.01 | 1.913 | 0.082 | 3.16 | 9.9 |
| 3.9 | 3.76 | 3.60 | 3.58 | -0.03 | 0.06 | -0.01 | 0.48 | 0.39 | 0.17 | 0.00 | 0.04 | -0.01 | 1.911 | 0.091 | 3.60 | 9.9 |
| 4.0 | 3.60 | 3.66 | 3.62 | -0.01 | 0.02 | 0.04 | 0.65 | 0.38 | 0.20 | -0.07 | 0.09 | -0.03 | 1.907 | 0.107 | 4.34 | 9.9 |
| 4.1 | 3.44 | 3.66 | 3.66 | 0.02 | -0.03 | 0.10 | 0.52 | 0.46 | 0.24 | -0.09 | 0.05 | 0.04 | 1.897 | 0.107 | 4.47 | 9.7 |
| 4.2 | 3.48 | 3.56 | 3.68 | 0.10 | -0.01 | 0.03 | 0.46 | 0.46 | 0.33 | -0.13 | 0.01 | 0.12 | 1.893 | 0.111 | 4.72 | 9.7 |
| 4.3 | 3.43 | 3.58 | 3.60 | 0.18 | 0.01 | -0.03 | 0.44 | 0.39 | 0.37 | -0.05 | 0.03 | 0.09 | 1.884 | 0.106 | 4.61 | 9.5 |
| 4.4 | 3.47 | 3.60 | 3.57 | 0.14 | -0.02 | -0.05 | 0.35 | 0.39 | 0.33 | 0.03 | 0.03 | 0.07 | 1.885 | 0.095 | 4.22 | 9.5 |
| 4.5 | 3.50 | 3.63 | 3.60 | 0.13 | -0.02 | -0.05 | 0.31 | 0.36 | 0.29 | 0.02 | 0.00 | 0.03 | 1.893 | 0.084 | 3.85 | 9.6 |
| 4.6 | 3.60 | 3.71 | 3.64 | 0.14 | 0.01 | -0.04 | 0.24 | 0.33 | 0.29 | 0.05 | 0.00 | 0.02 | 1.911 | 0.075 | 3.48 | 9.9 |
| 4.7 | 3.73 | 3.82 | 3.69 | 0.12 | 0.02 | -0.04 | 0.28 | 0.42 | 0.29 | 0.10 | 0.03 | 0.00 | 1.937 | 0.085 | 4.04 | 10.3 |
| 4.8 | 3.79 | 3.76 | 3.76 | 0.07 | 0.00 | -0.03 | 0.36 | 0.55 | 0.32 | 0.12 | 0.03 | -0.01 | 1.944 | 0.106 | 5.16 | 10.4 |
| 4.9 | 3.79 | 3.67 | 3.76 | 0.02 | -0.01 | 0.01 | 0.47 | 0.52 | 0.38 | 0.10 | 0.02 | -0.02 | 1.937 | 0.117 | 5.82 | 10.3 |
| 5.0 | 3.73 | 3.70 | 3.80 | 0.03 | -0.01 | 0.03 | 0.45 | 0.41 | 0.38 | 0.08 | 0.01 | 0.01 | 1.938 | 0.107 | 5.41 | 10.3 |
| 5.1 | 3.80 | 3.87 | 3.82 | 0.03 | 0.02 | 0.02 | 0.41 | 0.44 | 0.46 | 0.10 | -0.01 | 0.04 | 1.960 | 0.111 | 5.72 | 10.7 |
| 5.2 | 3.89 | 3.88 | 3.80 | -0.05 | 0.07 | 0.01 | 0.47 | 0.62 | 0.48 | 0.10 | 0.07 | 0.04 | 1.969 | 0.133 | 7.01 | 10.8 |
| 5.3 | 3.86 | 3.68 | 3.79 | -0.09 | -0.03 | 0.01 | 0.57 | 0.64 | 0.50 | 0.00 | 0.15 | 0.05 | 1.949 | 0.146 | 7.84 | 10.6 |
| 5.4 | 3.84 | 3.68 | 3.80 | -0.01 | -0.15 | -0.01 | 0.54 | 0.42 | 0.44 | -0.08 | 0.10 | 0.08 | 1.946 | 0.120 | 6.58 | 10.5 |
| 5.5 | 3.87 | 3.86 | 3.90 | 0.06 | -0.19 | -0.03 | 0.50 | 0.34 | 0.43 | -0.07 | -0.02 | 0.04 | 1.973 | 0.107 | 5.96 | 10.8 |
| 5.6 | 3.99 | 4.03 | 4.01 | 0.10 | -0.13 | 0.01 | 0.51 | 0.39 | 0.54 | -0.07 | -0.13 | 0.08 | 2.006 | 0.119 | 6.75 | 11.3 |
| 5.7 | 4.03 | 4.11 | 3.90 | 0.20 | 0.01 | -0.07 | 0.59 | 0.49 | 0.68 | -0.04 | -0.18 | 0.11 | 2.009 | 0.146 | 8.46 | 11.5 |
| 5.8 | 4.06 | 4.17 | 3.84 | 0.21 | 0.08 | -0.11 | 0.58 | 0.49 | 0.52 | 0.06 | -0.05 | 0.05 | 2.010 | 0.132 | 7.75 | 11.4 |
| 5.9 | 4.22 | 4.35 | 4.01 | 0.23 | 0.01 | -0.09 | 0.62 | 0.54 | 0.48 | 0.08 | -0.01 | 0.03 | 2.052 | 0.133 | 7.97 | 12.0 |
| 6.0 | 4.31 | 4.54 | 4.11 | 0.29 | -0.01 | -0.11 | 0.83 | 0.76 | 0.53 | 0.22 | -0.05 | 0.03 | 2.084 | 0.170 | 10.32 | 12.6 |
| 6.1 | 4.19 | 4.47 | 4.22 | 0.13 | 0.01 | -0.11 | 0.96 | 1.02 | 0.58 | 0.39 | -0.07 | -0.01 | 2.082 | 0.205 | 12.70 | 12.8 |
| 6.2 | 4.23 | 4.56 | 4.33 | 0.05 | 0.01 | -0.12 | 0.92 | 1.07 | 0.71 | 0.28 | -0.06 | -0.02 | 2.102 | 0.214 | 13.43 | 13.1 |
| 6.3 | 4.26 | 4.54 | 4.36 | 0.03 | -0.01 | -0.12 | 1.15 | 1.64 | 0.89 | 0.47 | -0.10 | -0.12 | 2.114 | 0.290 | 18.52 | 13.6 |
| 6.4 | 4.05 | 3.90 | 4.30 | -0.28 | 0.08 | 0.01 | 1.15 | 1.70 | 1.00 | 0.42 | -0.16 | -0.17 | 2.046 | 0.314 | 20.36 | 13.0 |
| 6.5 | 4.09 | 3.72 | 4.27 | -0.36 | 0.21 | 0.12 | 1.03 | 1.33 | 1.06 | 0.22 | -0.09 | -0.08 | 2.027 | 0.281 | 18.53 | 12.4 |
| 6.6 | 4.23 | 3.89 | 4.27 | -0.33 | 0.19 | 0.10 | 1.07 | 1.12 | 1.12 | 0.07 | 0.06 | 0.04 | 2.050 | 0.268 | 17.96 | 12.5 |
| 6.7 | 4.27 | 4.04 | 4.27 | -0.26 | 0.09 | 0.03 | 1.19 | 1.17 | 1.21 | -0.02 | 0.10 | 0.10 | 2.068 | 0.287 | 19.47 | 12.9 |
| 6.8 | 4.29 | 4.11 | 4.22 | -0.15 | 0.05 | -0.04 | 1.26 | 1.24 | 1.25 | -0.04 | 0.06 | 0.08 | 2.073 | 0.302 | 20.81 | 13.0 |
| 6.9 | 4.32 | 4.11 | 4.23 | -0.12 | 0.09 | -0.06 | 1.38 | 1.34 | 1.27 | 0.03 | 0.05 | 0.03 | 2.079 | 0.320 | 22.40 | 13.2 |
| 7.0 | 4.30 | 4.10 | 4.24 | -0.17 | 0.06 | -0.04 | 1.50 | 1.39 | 1.35 | 0.04 | 0.12 | 0.01 | 2.080 | 0.340 | 24.10 | 13.4 |
| 7.1 | 4.21 | 4.08 | 4.22 | -0.18 | 0.00 | -0.04 | 1.62 | 1.47 | 1.40 | -0.02 | 0.09 | 0.03 | 2.074 | 0.361 | 25.98 | 13.4 |
| 7.2 | 4.11 | 4.01 | 4.22 | -0.15 | 0.01 | -0.06 | 1.60 | 1.48 | 1.44 | -0.03 | 0.08 | 0.00 | 2.061 | 0.366 | 26.69 | 13.2 |
| 7.3 | 4.20 | 4.02 | 4.22 | -0.15 | -0.02 | -0.01 | 1.58 | 1.42 | 1.54 | -0.04 | 0.10 | -0.01 | 2.069 | 0.365 | 27.02 | 13.3 |
| 7.4 | 4.21 | 4.12 | 4.16 | -0.16 | -0.08 | -0.01 | 1.79 | 1.44 | 1.58 | -0.07 | 0.09 | 0.05 | 2.077 | 0.386 | 28.95 | 13.6 |
| 7.5 | 4.03 | 4.15 | 4.19 | -0.15 | -0.12 | -0.07 | 1.87 | 1.54 | 1.60 | -0.12 | 0.01 | 0.06 | 2.071 | 0.403 | 30.64 | 13.7 |
| 7.6 | 3.93 | 4.14 | 4.18 | -0.09 | -0.09 | -0.11 | 1.80 | 1.60 | 1.75 | -0.14 | -0.07 | 0.01 | 2.063 | 0.415 | 31.98 | 13.6 |
| 7.7 | 3.96 | 4.16 | 4.04 | -0.07 | 0.01 | -0.07 | 1.75 | 1.63 | 1.79 | -0.13 | -0.11 | -0.04 | 2.056 | 0.419 | 32.67 | 13.6 |
| 7.8 | 3.97 | 4.20 | 3.97 | -0.04 | 0.07 | -0.03 | 1.77 | 1.70 | 1.73 | -0.15 | -0.02 | -0.02 | 2.055 | 0.421 | 33.28 | 13.6 |
| 7.9 | 3.98 | 4.22 | 3.99 | 0.02 | 0.01 | -0.02 | 1.75 | 1.80 | 1.67 | -0.14 | 0.00 | 0.02 | 2.059 | 0.422 | 33.81 | 13.6 |
| 8.0 | 4.04 | 4.16 | 4.04 | 0.04 | 0.03 | -0.05 | 1.76 | 1.93 | 1.64 | -0.10 | -0.03 | 0.06 | 2.065 | 0.430 | 34.83 | 13.8 |
| 8.1 | 4.12 | 4.06 | 4.13 | 0.05 | 0.04 | -0.13 | 1.83 | 1.91 | 1.61 | -0.08 | 0.00 | 0.03 | 2.071 | 0.431 | 35.36 | 13.9 |
| 8.2 | 4.12 | 4.10 | 4.29 | 0.06 | 0.02 | -0.10 | 1.95 | 1.87 | 1.68 | -0.06 | -0.02 | -0.05 | 2.088 | 0.439 | 36.51 | 14.2 |
| 8.3 | 4.07 | 4.18 | 4.37 | 0.06 | 0.07 | -0.05 | 2.00 | 1.93 | 1.88 | -0.02 | -0.02 | 0.00 | 2.102 | 0.460 | 38.72 | 14.5 |
| 8.4 | 4.08 | 4.15 | 4.27 | 0.03 | 0.07 | -0.14 | 2.02 | 2.02 | 2.03 | -0.01 | 0.03 | 0.03 | 2.098 | 0.482 | 41.01 | 14.6 |
| 8.5 | 4.11 | 4.18 | 4.28 | 0.02 | 0.05 | -0.14 | 2.07 | 1.98 | 1.98 | -0.02 | 0.03 | -0.09 | 2.102 | 0.478 | 41.15 | 14.6 |
| 8.6 | 4.19 | 4.36 | 4.45 | -0.03 | 0.05 | -0.05 | 2.18 | 2.09 | 2.14 | -0.02 | 0.07 | -0.07 | 2.141 | 0.499 | 43.47 | 15.3 |
| 8.7 | 4.05 | 4.34 | 4.36 | 0.02 | -0.04 | -0.07 | 2.41 | 2.38 | 2.43 | -0.14 | 0.07 | -0.04 | 2.137 | 0.564 | 49.73 | 15.9 |
| 8.8 | 3.82 | 4.11 | 4.13 | 0.17 | 0.00 | -0.08 | 2.25 | 2.47 | 2.50 | -0.06 | -0.07 | -0.03 | 2.086 | 0.576 | 51.42 | 15.3 |
| 8.9 | 4.02 | 4.03 | 4.06 | 0.12 | 0.11 | -0.12 | 2.09 | 2.36 | 2.41 | 0.07 | 0.02 | -0.05 | 2.084 | 0.548 | 49.43 | 15.0 |
| 9.0 | 4.19 | 4.13 | 4.10 | 0.01 | 0.05 | -0.10 | 2.25 | 2.33 | 2.45 | 0.05 | 0.08 | -0.07 | 2.110 | 0.555 | 50.65 | 15.4 |
| 9.1 | 4.18 | 4.22 | 4.02 | 0.05 | 0.01 | -0.12 | 2.37 | 2.38 | 2.50 | -0.04 | 0.07 | -0.07 | 2.114 | 0.571 | 52.70 | 15.6 |
| 9.2 | 4.21 | 4.31 | 4.03 | 0.14 | 0.01 | -0.13 | 2.43 | 2.48 | 2.39 | 0.00 | 0.05 | -0.11 | 2.124 | 0.573 | 53.45 | 15.8 |
| 9.3 | 4.28 | 4.36 | 4.21 | 0.18 | 0.03 | -0.11 | 2.52 | 2.62 | 2.39 | 0.10 | 0.07 | -0.14 | 2.150 | 0.584 | 55.02 | 16.2 |
| 9.4 | 4.33 | 4.41 | 4.38 | 0.11 | -0.03 | -0.11 | 2.66 | 2.78 | 2.54 | 0.23 | 0.13 | -0.14 | 2.178 | 0.610 | 58.11 | 16.8 |
| 9.5 | 4.36 | 4.41 | 4.47 | -0.03 | -0.14 | -0.12 | 2.80 | 2.97 | 2.77 | 0.23 | 0.07 | -0.20 | 2.199 | 0.647 | 62.29 | 17.4 |
| 9.6 | 4.44 | 4.38 | 4.48 | -0.09 | -0.12 | -0.06 | 2.98 | 3.15 | 3.00 | 0.16 | -0.05 | -0.27 | 2.215 | 0.687 | 66.85 | 18.0 |
| 9.7 | 4.43 | 4.35 | 4.51 | -0.10 | -0.07 | 0.04 | 3.31 | 3.35 | 3.33 | 0.16 | -0.06 | -0.24 | 2.233 | 0.745 | 73.27 | 18.9 |
| 9.8 | 4.23 | 4.23 | 4.19 | -0.18 | -0.09 | 0.02 | 3.57 | 3.56 | 3.73 | 0.09 | -0.11 | -0.20 | 2.211 | 0.819 | 81.35 | 19.5 |
| 9.9 | 3.99 | 4.10 | 3.79 | -0.11 | 0.01 | 0.06 | 3.69 | 3.71 | 3.68 | -0.01 | -0.20 | -0.25 | 2.165 | 0.853 | 85.55 | 19.4 |
| 10.0 | 3.91 | 3.98 | 3.75 | -0.03 | 0.13 | 0.13 | 3.69 | 3.90 | 3.57 | 0.04 | -0.19 | -0.21 | 2.151 | 0.865 | 87.64 | 19.4 |
| 10.1 | 3.84 | 3.67 | 3.72 | -0.05 | 0.29 | 0.14 | 3.98 | 4.11 | 3.71 | 0.12 | -0.11 | -0.16 | 2.142 | 0.918 | 93.98 | 20.1 |
| 10.2 | 3.39 | 3.32 | 3.47 | -0.13 | 0.28 | 0.12 | 4.11 | 3.95 | 3.84 | 0.15 | 0.15 | -0.14 | 2.075 | 0.956 | 98.86 | 20.0 |
| 10.3 | 3.12 | 3.37 | 3.23 | -0.21 | 0.09 | 0.15 | 3.87 | 3.78 | 3.68 | 0.10 | 0.21 | -0.16 | 2.027 | 0.932 | 97.25 | 19.2 |
| 10.4 | 3.11 | 3.40 | 3.25 | -0.23 | 0.00 | 0.19 | 3.71 | 3.92 | 3.54 | 0.01 | 0.14 | -0.12 | 2.025 | 0.919 | 96.90 | 19.0 |
| 10.5 | 3.12 | 3.26 | 3.30 | -0.19 | 0.00 | 0.17 | 3.65 | 3.98 | 3.49 | -0.04 | 0.10 | -0.04 | 2.018 | 0.918 | 97.71 | 18.9 |
| 10.6 | 3.19 | 3.22 | 3.40 | -0.14 | -0.03 | 0.10 | 3.61 | 4.00 | 3.53 | -0.03 | 0.10 | -0.11 | 2.027 | 0.916 | 98.38 | 18.9 |
| 10.7 | 3.25 | 3.15 | 3.43 | -0.19 | -0.07 | 0.23 | 3.69 | 4.12 | 3.64 | 0.04 | 0.05 | -0.18 | 2.038 | 0.936 | 101.51 | 19.4 |
| 10.8 | 3.25 | 2.95 | 3.44 | -0.30 | -0.03 | 0.33 | 3.78 | 4.18 | 3.72 | -0.05 | -0.04 | -0.04 | 2.032 | 0.958 | 104.89 | 19.7 |
| 10.9 | 3.28 | 2.82 | 3.50 | -0.26 | 0.08 | 0.27 | 3.84 | 4.04 | 3.80 | -0.14 | -0.04 | 0.06 | 2.030 | 0.959 | 105.90 | 19.7 |
| 11.0 | 3.41 | 2.99 | 3.68 | -0.29 | 0.17 | 0.28 | 3.95 | 3.95 | 4.03 | -0.18 | 0.03 | 0.07 | 2.069 | 0.961 | 107.13 | 20.0 |
| 11.1 | 3.54 | 3.19 | 3.60 | -0.32 | 0.16 | 0.32 | 4.45 | 4.23 | 4.66 | -0.38 | 0.29 | 0.18 | 2.129 | 1.044 | 117.42 | 21.7 |
| 11.2 | 2.96 | 3.02 | 2.82 | 0.05 | -0.19 | 0.22 | 4.92 | 4.71 | 4.85 | -0.61 | 0.28 | 0.39 | 2.072 | 1.165 | 132.20 | 23.2 |
| 11.3 | 2.52 | 2.54 | 2.64 | 0.28 | -0.22 | -0.07 | 4.70 | 4.85 | 4.39 | -0.20 | 0.14 | 0.45 | 1.984 | 1.170 | 134.04 | 22.8 |
| 11.4 | 2.57 | 2.37 | 2.94 | 0.06 | -0.37 | -0.32 | 4.45 | 4.59 | 4.26 | -0.15 | -0.05 | 0.23 | 1.973 | 1.124 | 129.92 | 22.0 |
| 11.5 | 2.93 | 2.66 | 3.44 | 0.11 | -0.17 | -0.32 | 4.98 | 5.12 | 4.96 | -0.24 | -0.41 | -0.01 | 2.105 | 1.193 | 139.02 | 23.9 |
| 11.6 | 1.78 | 1.28 | 2.24 | 0.26 | 0.28 | -0.19 | 5.74 | 5.67 | 6.13 | -0.15 | -0.25 | -0.29 | 1.984 | 1.474 | 173.26 | 28.4 |
| 11.7 | 0.98 | 0.70 | 1.00 | 0.20 | 0.17 | 0.17 | 4.71 | 4.35 | 5.05 | 0.01 | 0.00 | -0.23 | 1.685 | 1.395 | 165.45 | 26.4 |
| 11.8 | 1.27 | 1.20 | 1.34 | 0.10 | 0.13 | 0.16 | 4.22 | 3.87 | 4.34 | 0.03 | -0.01 | 0.01 | 1.674 | 1.238 | 148.02 | 22.9 |
| 11.9 | 1.40 | 1.48 | 1.55 | 0.06 | 0.14 | 0.09 | 4.11 | 3.81 | 4.26 | 0.00 | 0.01 | 0.01 | 1.702 | 1.193 | 143.86 | 22.0 |
| 12.0 | 1.49 | 1.67 | 1.59 | 0.07 | 0.14 | 0.11 | 4.09 | 3.92 | 4.29 | -0.01 | 0.04 | 0.02 | 1.729 | 1.185 | 144.18 | 21.9 |
| 12.1 | 1.47 | 1.65 | 1.52 | 0.06 | 0.15 | 0.11 | 4.11 | 4.08 | 4.24 | 0.01 | 0.02 | 0.08 | 1.728 | 1.199 | 147.03 | 22.2 |
| 12.2 | 1.48 | 1.59 | 1.59 | 0.05 | 0.23 | 0.06 | 4.07 | 4.17 | 4.17 | 0.00 | 0.09 | 0.15 | 1.728 | 1.197 | 147.97 | 22.1 |
| 12.3 | 1.47 | 1.46 | 1.69 | 0.03 | 0.19 | -0.07 | 4.13 | 4.23 | 4.25 | 0.03 | 0.20 | 0.15 | 1.734 | 1.211 | 151.03 | 22.4 |
| 12.5 | 1.43 | 1.31 | 1.48 | 0.00 | 0.12 | -0.05 | 4.11 | 4.20 | 4.63 | 0.00 | 0.29 | -0.13 | 1.724 | 1.252 | 158.62 | 23.2 |
| 13.0 | 0.65 | 0.63 | -0.01 | 0.00 | -0.51 | 0.21 | 5.73 | 5.49 | 5.52 | -0.21 | 0.04 | 0.23 | 1.735 | 1.608 | 211.90 | 31.2 |
| 13.5 | -0.17 | -0.09 | -0.31 | 0.15 | -0.16 | -0.04 | 3.91 | 3.88 | 3.92 | 0.03 | 0.03 | 0.03 | 1.364 | 1.431 | 195.82 | 28.6 |
| 14.0 | -0.51 | -0.49 | -0.64 | 0.10 | -0.10 | -0.02 | 3.39 | 3.36 | 3.37 | 0.13 | -0.03 | 0.03 | 1.198 | 1.409 | 199.89 | 29.7 |
| 14.5 | -0.65 | -0.56 | -0.72 | -0.05 | -0.05 | -0.01 | 2.88 | 2.82 | 2.81 | 0.09 | -0.05 | 0.01 | 1.065 | 1.332 | 195.81 | 29.5 |
| 15.0 | -0.64 | -0.53 | -0.68 | 0.00 | -0.08 | -0.05 | 2.50 | 2.48 | 2.42 | -0.01 | -0.05 | 0.04 | 0.981 | 1.257 | 191.13 | 28.7 |
| 15.5 | -0.60 | -0.56 | -0.60 | 0.06 | -0.01 | -0.06 | 2.23 | 2.26 | 2.13 | -0.02 | -0.04 | -0.01 | 0.920 | 1.199 | 188.34 | 28.2 |
| 16.0 | -0.61 | -0.53 | -0.58 | 0.04 | 0.02 | -0.03 | 1.96 | 1.98 | 1.97 | 0.04 | 0.01 | -0.02 | 0.860 | 1.146 | 185.86 | 28.0 |
| 16.5 | -0.53 | -0.63 | -0.52 | -0.01 | 0.02 | -0.01 | 1.79 | 1.82 | 1.75 | 0.03 | -0.03 | -0.02 | 0.811 | 1.102 | 184.33 | 27.8 |
| 17.0 | -0.62 | -0.61 | -0.49 | 0.00 | 0.04 | -0.04 | 1.66 | 1.65 | 1.66 | 0.03 | -0.02 | -0.01 | 0.768 | 1.078 | 185.78 | 28.4 |
| 17.5 | -0.58 | -0.56 | -0.54 | 0.00 | -0.01 | -0.01 | 1.32 | 1.34 | 1.38 | 0.01 | -0.02 | -0.04 | 0.671 | 1.005 | 178.33 | 29.5 |
| 18.0 | -0.48 | -0.43 | -0.43 | -0.02 | 0.00 | -0.01 | 1.18 | 1.19 | 1.20 | 0.01 | -0.03 | -0.04 | 0.641 | 0.928 | 169.32 | 27.9 |
| 18.5 | -0.35 | -0.36 | -0.36 | 0.01 | 0.01 | 0.01 | 1.09 | 1.12 | 1.13 | 0.01 | -0.01 | -0.01 | 0.638 | 0.873 | 163.68 | 25.9 |
| 19.0 | -0.33 | -0.32 | -0.35 | -0.01 | 0.01 | 0.01 | 1.00 | 0.96 | 1.01 | 0.01 | 0.00 | -0.03 | 0.598 | 0.829 | 159.60 | 26.2 |
| 19.5 | -0.23 | -0.25 | -0.27 | -0.01 | 0.00 | 0.03 | 0.89 | 0.91 | 0.90 | 0.02 | 0.00 | 0.01 | 0.584 | 0.768 | 151.85 | 24.6 |
| 20.0 | -0.19 | -0.21 | -0.20 | -0.02 | -0.01 | 0.02 | 0.81 | 0.82 | 0.84 | 0.00 | -0.01 | -0.01 | 0.570 | 0.725 | 146.91 | 23.8 |
| 20.5 | -0.16 | -0.17 | -0.15 | -0.01 | 0.00 | 0.01 | 0.78 | 0.79 | 0.77 | 0.00 | -0.01 | 0.00 | 0.563 | 0.692 | 143.86 | 22.9 |
| 21.0 | -0.12 | -0.15 | -0.09 | -0.02 | -0.02 | 0.02 | 0.72 | 0.72 | 0.71 | 0.00 | -0.01 | 0.00 | 0.551 | 0.652 | 138.68 | 22.1 |
| 21.5 | -0.10 | -0.12 | -0.10 | -0.01 | 0.00 | 0.01 | 0.65 | 0.65 | 0.67 | 0.00 | -0.01 | 0.01 | 0.529 | 0.622 | 135.63 | 22.4 |
| 22.0 | -0.06 | -0.09 | -0.07 | -0.01 | 0.00 | 0.01 | 0.59 | 0.58 | 0.60 | 0.01 | -0.01 | 0.00 | 0.510 | 0.577 | 128.59 | 21.9 |
| 22.5 | -0.05 | -0.04 | -0.04 | -0.02 | 0.00 | 0.01 | 0.55 | 0.54 | 0.54 | -0.01 | 0.00 | 0.01 | 0.501 | 0.542 | 123.58 | 21.3 |
| 23.0 | -0.01 | -0.01 | -0.03 | -0.01 | 0.00 | 0.01 | 0.48 | 0.48 | 0.50 | -0.01 | 0.00 | 0.01 | 0.485 | 0.502 | 117.00 | 21.1 |
| 23.5 | 0.01 | 0.02 | 0.01 | 0.00 | 0.01 | 0.00 | 0.46 | 0.44 | 0.44 | 0.00 | -0.01 | 0.00 | 0.479 | 0.467 | 111.21 | 20.4 |
| 24.0 | 0.04 | 0.03 | 0.03 | -0.01 | -0.01 | 0.00 | 0.40 | 0.40 | 0.39 | -0.01 | -0.01 | 0.01 | 0.465 | 0.428 | 104.13 | 20.2 |
| 24.5 | 0.07 | 0.06 | 0.07 | 0.00 | 0.01 | -0.01 | 0.35 | 0.34 | 0.35 | -0.01 | -0.01 | 0.01 | 0.458 | 0.382 | 94.79 | 19.3 |

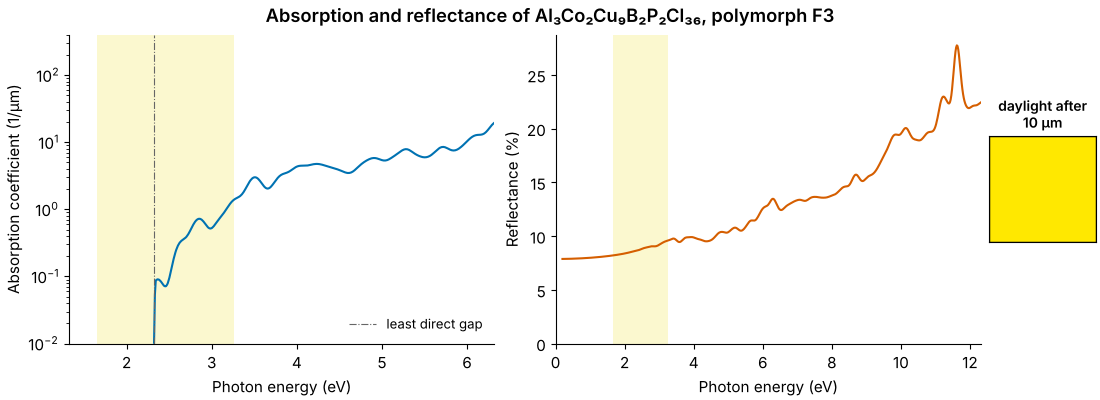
Ordering F3-1 (P1). The absorption coefficient of the mean permittivity (left), and the reflectance face on as a mean over polarisations, smoothed by 0.05 eV (middle), moved up by 1.49 eV to HSE06's gap. Yellow marks the visible range. The square is the colour of daylight after 10 µm of the crystal, with no loss to reflection.

Daylight that has passed 10 µm of the crystal has the CIELAB coordinates L* 93, a* -4, b* 111, which is yellow. With no shift it has L* 0, a* 0, b* 0, which is black. Daylight and the eye are the CIE's standards, D65 and the observer of 1931.

These are the most prominent peaks of the mean ε₂ between bands below 12 eV, after smoothing by 0.1 eV. The shares are those of the transitions within 0.25 eV of each, by the shells on which they start and end.

| Energy (eV) | ε₂ | Largest shares |
| --- | --- | --- |
| 11.58 | 5.20 | Cl p → Cl p 20% and Cl p → Cu s 8% |

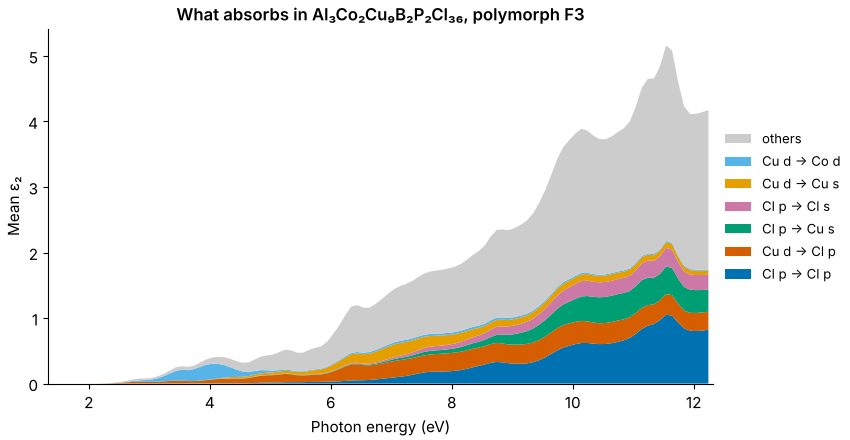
Ordering F3-1 (P1). The mean ε₂, moved up by 1.49 eV to HSE06's gap, smoothed by 0.1 eV and split by the shells on which its transitions start and end. The shares are those at the coarser mesh's points, by the states' weights in the atoms' spheres.

#### Energy loss and films

A fast electron loses energy in proportion to −Im(1/ε), which peaks at a plasmon, where ε₁ passes through zero. A peak at which ε₁ stays far from zero comes from transitions between bands, and the main plasmon can lie above the range shown. Local fields, which are left out, move such peaks, and transitions above 30 eV count here only by their static part. The curve is highest near the end of its range, and isn't reliable there, since local fields can damp such a rise strongly and the calculated bands are running out.

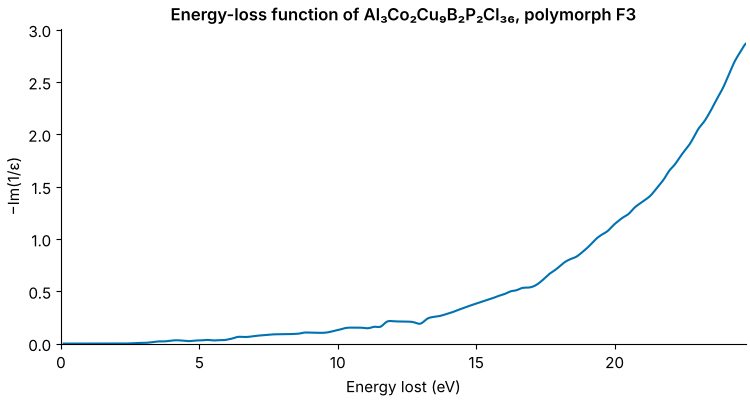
Ordering F3-1 (P1). The loss function of the mean permittivity, as fast electrons would see it at small angles, moved up by 1.49 eV to HSE06's gap, smoothed by 0.1 eV.

A free-standing film of thickness d passes the share |(1 − r²) e^(iδ) / (1 − r² e^(2iδ))|² of the light, with r = (√ε − 1)/(√ε + 1) and δ = 2π √ε d/λ. The table gives it in %, for the mean permittivity.

| Wavelength (nm) | 50 nm | 200 nm | 1000 nm |
| --- | --- | --- | --- |
| 193 | 30.9 | 1.4 | 0.0 |
| 248 | 64.7 | 28.5 | 0.4 |
| 355 | 60.6 | 47.8 | 4.2 |
| 405 | 67.2 | 80.1 | 42.0 |
| 486 | 72.3 | 68.1 | 62.1 |
| 589 | 78.4 | 84.5 | 89.6 |
| 656 | 81.3 | 96.1 | 71.7 |
| 1064 | 91.2 | 78.3 | 76.0 |
| 1550 | 95.5 | 73.0 | 80.1 |
| 2500 | 98.2 | 81.5 | 74.0 |

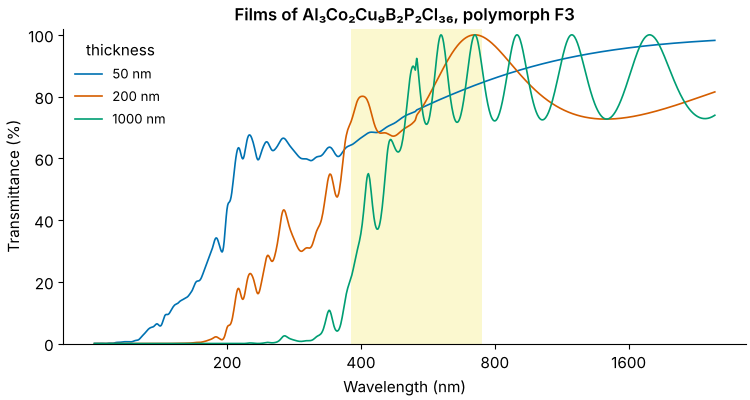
Ordering F3-1 (P1). The transmittance of free-standing films of fine grains, with their interference fringes, moved up by 1.49 eV to HSE06's gap. Yellow marks the visible range.

#### Refractive index

Under the gap the principal indices are the roots of the tensor's eigenvalues, and the birefringence is the greatest less the least. The lattice's part, which lowers the index in the infrared, is left out.

| Wavelength (nm) | Least | Middle | Greatest | Mean | Birefringence |
| --- | --- | --- | --- | --- | --- |
| 589 | 1.801 | 1.826 | 1.832 | 1.820 | 0.031 |
| 656 | 1.793 | 1.816 | 1.822 | 1.810 | 0.029 |
| 1064 | 1.775 | 1.795 | 1.801 | 1.790 | 0.025 |
| 1550 | 1.770 | 1.789 | 1.795 | 1.785 | 0.024 |
| 2500 | 1.767 | 1.786 | 1.791 | 1.782 | 0.024 |
| 5000 | 1.766 | 1.785 | 1.790 | 1.780 | 0.024 |

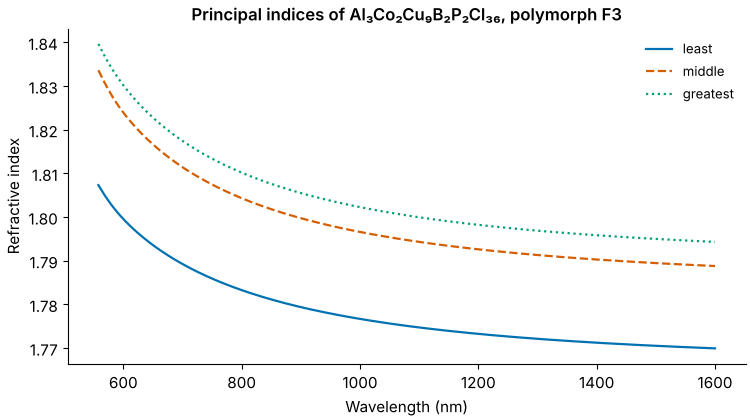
Ordering F3-1 (P1). The three principal refractive indices where the crystal doesn't absorb by direct transitions, moved up by 1.49 eV to HSE06's gap. The lattice's part is left out.

Up to 1.74 eV the mean permittivity fits Sellmeier's form n² = 2.4665 + 0.7013 λ²/(λ² − 0.05793), with λ in µm, and misses by 3.7e-05 as a root mean square. From it come the group index, n − λ dn/dλ, and the dispersion of the group velocity, λ³/(2πc²) d²n/dλ². The lattice's part, which turns the dispersion negative in the infrared, is left out.

| Wavelength (nm) | Index | Group index | Dispersion (fs²/mm) |
| --- | --- | --- | --- |
| 1064 | 1.790 | 1.813 | 134 |
| 1550 | 1.785 | 1.795 | 84 |
| 2500 | 1.782 | 1.785 | 50 |

#### As a solar absorber

A film of thickness d with a mirror behind it absorbs the share 1 − exp(−2αd) of each energy in the standard spectrum AM1.5G (ASTM G173, 1000 W/m²), which gives its short-circuit current J. Its dark current is taken as the emission of a perfect absorber with its gap of 2.3223 eV, without spin–orbit coupling, at 300 K: J₀ = 2πq (kT)³ (x² + 2x + 2) exp(−x)/(h³c²) = 2.19e-33 mA/cm², with q the electron's charge and x the gap over kT. So a weak edge lowers the current, and isn't allowed to raise the open-circuit voltage, V = kT ln(J/J₀ + 1)/q. The efficiency is the greatest power on the diode's curve, J × V × the fill factor, over the sunlight's. All the sunlight above the gap would give 8.6 mA/cm² and 16.0%, which is Shockley and Queisser's limit. Defects, reflection and transport are left out.

| Thickness (nm) | J (mA/cm²) | Share of the light above the gap (%) | V (V) | Fill factor | Efficiency (%) |
| --- | --- | --- | --- | --- | --- |
| 50 | 0.46 | 5 | 1.924 | 0.929 | 0.8 |
| 100 | 0.85 | 10 | 1.940 | 0.930 | 1.5 |
| 200 | 1.53 | 18 | 1.955 | 0.930 | 2.8 |
| 500 | 2.92 | 34 | 1.972 | 0.931 | 5.4 |
| 1000 | 4.29 | 50 | 1.982 | 0.931 | 7.9 |
| 2000 | 5.71 | 66 | 1.989 | 0.931 | 10.6 |
| 5000 | 7.22 | 84 | 1.995 | 0.931 | 13.4 |

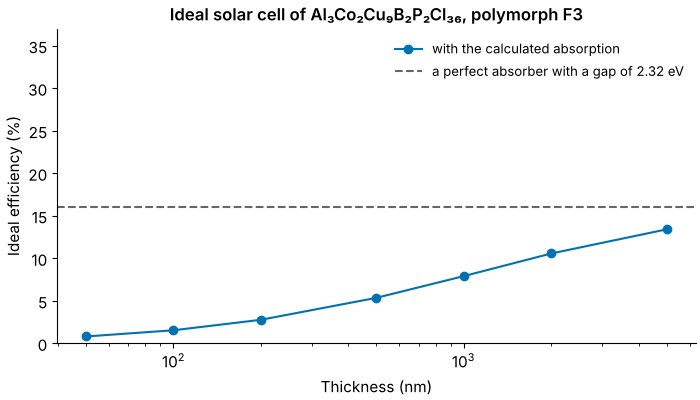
Ordering F3-1 (P1). An ideal solar cell's efficiency against the film's thickness, with two passes of the light and a perfect absorber's dark current.

#### Error bars

Each value was found again from the coarser mesh's spectrum, and with the gap raised by its own error bar. Its error bar is the root of the sum of the two changes' squares. That covers the sampling of the Brillouin zone alone. The last column has each value with r²SCAN+rVV10+U's own gap, and so shows how much it hangs on the functional. Neither covers excitons, local fields or the lattice's motion.

|  | Finer mesh | Coarser mesh | Gap raised by its error bar | ± | With no shift |
| --- | --- | --- | --- | --- | --- |
| Mean electronic permittivity after the shift | 3.168 | 3.175 | 3.167 | 0.008 | 3.572 |
| Least principal permittivity | 3.118 | 3.126 | 3.118 | 0.008 | 3.496 |
| Greatest principal permittivity | 3.202 | 3.209 | 3.202 | 0.006 | 3.624 |
| Mean index at 589 nm | 1.8199 | 1.8236 | 1.8197 | 0.0037 | – |
| Birefringence at 589 nm without local fields | 0.0310 | 0.0309 | 0.0310 | 0.0001 | – |
| Energy at which absorption first reaches 1 per µm (eV) | 3.171 | 2.806 | 3.173 | 0.365 | 1.887 |
| Absorption 0.5 eV above the least direct gap (1/µm) | 0.69 | 1.06 | 0.69 | 0.36 | 0.32 |
| Absorption 1 eV above the least direct gap (1/µm) | 1.54 | 1.41 | 1.54 | 0.13 | 0.82 |
| Ideal solar efficiency of a 500 nm film (%) | 5.36 | 6.00 | 5.34 | 0.65 | 10.95 |
| Ideal solar efficiency of a 2 µm film (%) | 10.57 | 11.23 | 10.55 | 0.66 | 18.42 |
| Solar limit of a perfect absorber with the same gap (%) | 16.03 | 16.03 | 15.99 | 0.04 | 26.54 |
| Reflectance at 589 nm (%) | 8.45 | 8.51 | 8.45 | 0.05 | 10.18 |

The error bar of HSE06's gaps is the 0.0022 eV between its two meshes, and covers the mesh alone.

### Means over the orderings

The weights are scaled to add to one: 0.733 and 0.267. The spread is the weighted standard deviation, and the error bar is the weighted mean of the orderings' own.

|  | F3-2 (P1) | F3-1 (P1) | Weighted mean | Spread |
| --- | --- | --- | --- | --- |
| Gap in r²SCAN+rVV10+U (eV) | 0.90 | 0.83 | 0.88 | 0.03 |
| Least direct gap in r²SCAN+rVV10+U (eV) | 0.91 | 0.83 | 0.88 | 0.03 |
| Gap in HSE06 (eV) | 2.36 | 2.32 | 2.35 ± 0.01 | 0.02 |
| Least direct gap after the shift (eV) | 2.36 | 2.32 | 2.35 ± 0.01 | 0.02 |
| Mean electronic permittivity after the shift | 3.18 | 3.17 | 3.18 ± 0.01 | 0.00 |
| Most that the missing bands could add to it, by the sum rule | 0.28 | 0.28 | 0.28 | 0.00 |
| Least principal permittivity | 3.14 | 3.12 | 3.13 ± 0.01 | 0.01 |
| Greatest principal permittivity | 3.22 | 3.20 | 3.22 ± 0.01 | 0.01 |
| Mean permittivity with no shift | 3.57 | 3.57 | 3.57 | 0.00 |
| Mean index at 589 nm | 1.822 | 1.820 | 1.822 ± 0.003 | 0.001 |
| Birefringence at 589 nm without local fields | 0.032 | 0.031 | 0.032 ± 0.001 | 0.001 |
| Energy at which absorption first reaches 1 per µm (eV) | 3.26 | 3.17 | 3.24 ± 0.10 | 0.04 |
| Absorption 0.5 eV above the least direct gap (1/µm) | 0.5 | 0.7 | 0.6 ± 0.3 | 0.1 |
| Absorption 1 eV above the least direct gap (1/µm) | 1.5 | 1.5 | 1.5 ± 0.1 | 0.0 |
| Ideal solar efficiency of a 500 nm film (%) | 5.0 | 5.4 | 5.1 ± 0.6 | 0.2 |
| Ideal solar efficiency of a 2 µm film (%) | 10.2 | 10.6 | 10.3 ± 0.5 | 0.2 |
| Solar limit of a perfect absorber with the same gap (%) | 15.3 | 16.0 | 15.5 ± 0.1 | 0.3 |
| Reflectance at 589 nm (%) | 8.5 | 8.5 | 8.5 ± 0.1 | 0.0 |

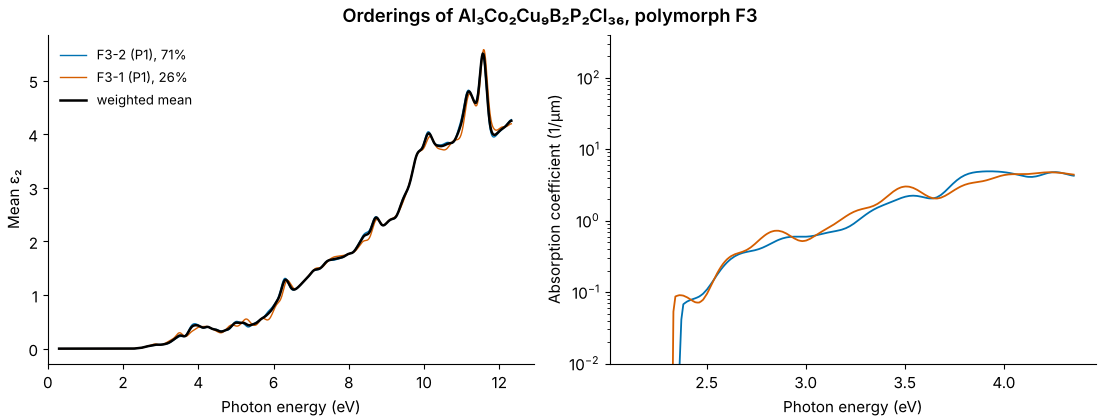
The mean ε₂ of each ordering, with the weight that it stands for at 300 K, and their weighted mean, smoothed by 0.05 eV (left), and each one's absorption near its edge (right). Any shift is each ordering's own.

### Limits

The shift rests on HSE06. Another hybrid can give another gap, which the error bars don't cover.

Local fields differ between the axes, so they can change the birefringence by far more than its error bar here. A self-consistent response to a field includes them, and this spectrum doesn't.

Gaussians at a few k-points give the absorption just above the edge as separate bumps, and what they spill under the least direct gap is cut from ε₂ but kept in ε₁. So the onset and any thin film's efficiency are rough.

Transitions within an open shell (d–d or f–f), which are weak but can set a crystal's colour, aren't described by independent electrons. Nor are the multiplets and the pull of a hole left in such a shell, so an edge that starts on one is rough.

HSE06's gap may not have fully settled, since a run with more cycles gives a slightly different one. The error bars don't cover that.



Further known sources of error: the limited number of empty bands; the electrons' incomplete convergence.

## Carrier masses of Al3Co2Cu9B2P2Cl36 (F3)

The bands are VASP's, in r²SCAN, with a Hubbard U where the polymorph has one.

The values are those of one ordering, F3-2, which stands for 71% of the polymorph at 300 K. The other orderings are left out, and so is the scattering by disorder.

### The bands

The cell, in Å, is the one relaxed in r²SCAN+rVV10, with 54 atoms. Tensors below are in its Cartesian frame, directions in square brackets are the nearest short multiples of its vectors, within 8°, and k-points are fractions of its reciprocal vectors.

```
   11.3976     0.0104     0.0168
    4.5128    10.6041    -0.0317
    4.8442     2.8288    10.3817
```

The density was found in r²SCAN+U without spin–orbit coupling, in VASP, with plane waves to 500 eV on a 3×3×3 mesh. rVV10, which serves the forces, is left out. U − J is 2.7 eV on Co d, as fixed by matching HSE06's moment in this compound. The moments were started opposed, as in the lowest of the calculated orders that fit this cell, and the cell ended with 0.0 μB. That state is kept at every temperature.

VASP printed these iterations, with the energy, its change and the residuals:

```
       N       E                     dE             d eps       ncg     rms          rms(c)
DAV:   1     0.374810013973E+04    0.37481E+04   -0.18137E+05 20835   0.158E+03
DAV:   2     0.996273764908E+02   -0.36485E+04   -0.34241E+04 22785   0.528E+02
DAV:   3    -0.523418471513E+03   -0.62305E+03   -0.61195E+03 27285   0.232E+02
DAV:   4    -0.565148407710E+03   -0.41730E+02   -0.40783E+02 24645   0.653E+01
DAV:   5    -0.569407060736E+03   -0.42587E+01   -0.41884E+01 25965   0.204E+01
DAV:   6    -0.569802405684E+03   -0.39534E+00   -0.38305E+00 19890   0.505E+00    0.461E+01
DAV:   7    -0.451260503165E+03    0.11854E+03   -0.19383E+02 27240   0.170E+02    0.612E+01
DAV:   8    -0.447136401032E+03    0.41241E+01   -0.99707E+01 26520   0.135E+02    0.303E+01
DAV:   9    -0.447501819347E+03   -0.36542E+00   -0.49408E+00 27195   0.192E+01    0.245E+01
DAV:  10    -0.448049640858E+03   -0.54782E+00   -0.18338E+01 26970   0.531E+01    0.109E+01
DAV:  11    -0.448314326010E+03   -0.26469E+00   -0.48837E+00 23040   0.113E+01    0.804E+00
DAV:  12    -0.448097756865E+03    0.21657E+00   -0.26990E+00 26745   0.119E+01    0.341E+00
DAV:  13    -0.448259239044E+03   -0.16148E+00   -0.68246E-01 25920   0.602E+00    0.188E+00
DAV:  14    -0.448266346563E+03   -0.71075E-02   -0.86497E-02 26985   0.361E+00    0.118E+00
DAV:  15    -0.448240266679E+03    0.26080E-01   -0.62026E-02 27375   0.289E+00    0.591E-01
DAV:  16    -0.448243721883E+03   -0.34552E-02   -0.23804E-02 26280   0.156E+00    0.432E-01
DAV:  17    -0.448243226975E+03    0.49491E-03   -0.32254E-03 26925   0.732E-01    0.321E-01
DAV:  18    -0.448240765281E+03    0.24617E-02   -0.79678E-03 26160   0.107E+00    0.160E-01
DAV:  19    -0.448240950854E+03   -0.18557E-03   -0.53132E-03 25245   0.398E-01    0.120E-01
DAV:  20    -0.448241059793E+03   -0.10894E-03   -0.94945E-04 18720   0.233E-01    0.822E-02
DAV:  21    -0.448241106505E+03   -0.46712E-04   -0.12042E-04 12240   0.231E-01    0.627E-02
DAV:  22    -0.448241244198E+03   -0.13769E-03   -0.40110E-04 14700   0.247E-01    0.409E-02
DAV:  23    -0.448241327337E+03   -0.83140E-04   -0.23394E-04 12285   0.161E-01    0.325E-02
DAV:  24    -0.448241379861E+03   -0.52524E-04   -0.14459E-04 10680   0.122E-01    0.300E-02
DAV:  25    -0.448241460335E+03   -0.80473E-04   -0.84679E-05 10170   0.157E-01    0.273E-02
DAV:  26    -0.448241543578E+03   -0.83243E-04   -0.16407E-04 11175   0.155E-01    0.248E-02
DAV:  27    -0.448241607662E+03   -0.64084E-04   -0.61181E-05 10185   0.149E-01    0.223E-02
DAV:  28    -0.448241675084E+03   -0.67422E-04   -0.12136E-04 10965   0.200E-01    0.216E-02
DAV:  29    -0.448241732146E+03   -0.57062E-04   -0.12590E-04 11340   0.207E-01    0.187E-02
DAV:  30    -0.448241817741E+03   -0.85594E-04   -0.48073E-04 12240   0.130E-01    0.147E-02
DAV:  31    -0.448241879996E+03   -0.62255E-04   -0.36931E-04 12240   0.927E-02    0.126E-02
DAV:  32    -0.448241887144E+03   -0.71477E-05   -0.48527E-05  9300   0.540E-02
   1 F= -.44824189E+03 E0= -.44824189E+03  d E =-.135155E-39  mag=     0.0000
```

Transport needs the bands' slopes within a few kT of each edge, which a uniform mesh smooths over where a valley is narrow. So the levels were found on a 4×4×4 mesh. No band bends sharply enough near an edge to need a finer spacing there. The mesh has 36 distinct k-points. 73 valence and 7 conduction levels come within 1.2 eV of the edges, and BoltzTraP2 fitted each by a Fourier series that reaches 77 Å in real space. The density, the levels and the fit took 4012 s on 60 CPUs (AMD EPYC).

These are the levels in eV that VASP returned at those k-points, beginning with the nearest to either edge. V1 is the highest valence level and C1 the lowest conduction level.

| k | V3 | V2 | V1 | C1 | C2 | C3 |
| --- | --- | --- | --- | --- | --- | --- |
| (0, 0, 0) | 2.6703 | 2.7085 | 2.7098 | 3.5952 | 3.5993 | 4.0607 |
| (0, 0.5, 0) | 2.6573 | 2.7103 | 2.7115 | 3.6056 | 3.6092 | 4.0601 |
| (0.25, 0.25, 0.25) | 2.6679 | 2.7050 | 2.7064 | 3.5962 | 3.6020 | 4.0605 |
| (0.25, −0.25, 0.25) | 2.6578 | 2.7093 | 2.7103 | 3.6062 | 3.6080 | 4.0610 |
| (0.5, 0.5, 0.5) | 2.6651 | 2.7014 | 2.7033 | 3.5967 | 3.6035 | 4.0599 |
| (0, 0.25, 0) | 2.6630 | 2.7100 | 2.7101 | 3.6024 | 3.6026 | 4.0604 |
| (0.25, 0, 0.25) | 2.6634 | 2.7094 | 2.7095 | 3.6015 | 3.6035 | 4.0614 |
| (0.5, 0, 0.5) | 2.6593 | 2.7086 | 2.7092 | 3.6071 | 3.6075 | 4.0620 |
| (0, 0.25, −0.25) | 2.6606 | 2.7082 | 2.7083 | 3.6050 | 3.6095 | 4.0576 |
| (0, 0.5, 0.25) | 2.6607 | 2.7065 | 2.7074 | 3.6070 | 3.6102 | 4.0580 |
| (0.25, 0, 0.5) | 2.6621 | 2.7070 | 2.7074 | 3.6063 | 3.6088 | 4.0585 |
| (0, 0, 0.25) | 2.6671 | 2.7057 | 2.7071 | 3.6024 | 3.6035 | 4.0577 |
| (0.25, 0, 0) | 2.6675 | 2.7032 | 2.7036 | 3.6004 | 3.6046 | 4.0625 |
| (0.25, −0.25, 0) | 2.6601 | 2.7058 | 2.7065 | 3.6066 | 3.6072 | 4.0621 |
| (0.5, 0.25, 0.25) | 2.6656 | 2.6988 | 2.6997 | 3.6008 | 3.6065 | 4.0625 |
| (0.25, −0.25, 0.5) | 2.6616 | 2.7057 | 2.7060 | 3.6077 | 3.6092 | 4.0591 |
| (0.25, 0.5, 0.25) | 2.6619 | 2.7055 | 2.7059 | 3.6033 | 3.6045 | 4.0601 |
| (0.25, 0.25, 0) | 2.6655 | 2.7011 | 2.7026 | 3.6011 | 3.6037 | 4.0612 |
| (0.5, 0.25, 0.5) | 2.6626 | 2.7048 | 2.7055 | 3.6022 | 3.6054 | 4.0609 |
| (0.5, 0.5, 0.25) | 2.6626 | 2.6976 | 2.6995 | 3.6015 | 3.6052 | 4.0608 |
| (0.5, 0, 0.25) | 2.6614 | 2.7050 | 2.7054 | 3.6056 | 3.6085 | 4.0633 |
| (0, 0.25, 0.25) | 2.6672 | 2.7042 | 2.7047 | 3.6043 | 3.6044 | 4.0580 |
| (0, 0, 0.5) | 2.6642 | 2.7030 | 2.7044 | 3.6053 | 3.6114 | 4.0547 |
| (0.25, 0.25, 0.5) | 2.6645 | 2.7023 | 2.7038 | 3.6041 | 3.6046 | 4.0575 |
| (0.25, 0.5, 0) | 2.6594 | 2.7036 | 2.7038 | 3.6063 | 3.6072 | 4.0608 |
| (0, 0.25, 0.5) | 2.6646 | 2.7026 | 2.7031 | 3.6069 | 3.6112 | 4.0553 |
| (0, 0.5, 0.5) | 2.6639 | 2.7026 | 2.7031 | 3.6083 | 3.6114 | 4.0560 |
| (0.5, 0.25, −0.25) | 2.6607 | 2.7023 | 2.7028 | 3.6064 | 3.6072 | 4.0615 |
| (0.25, 0.5, 0.5) | 2.6649 | 2.6998 | 2.7007 | 3.6045 | 3.6060 | 4.0581 |
| (0.5, 0, 0) | 2.6635 | 2.7012 | 2.7013 | 3.6045 | 3.6096 | 4.0645 |
| (0.25, −0.25, −0.25) | 2.6638 | 2.7021 | 2.7021 | 3.6080 | 3.6087 | 4.0601 |
| (0.5, 0.25, 0) | 2.6639 | 2.6963 | 2.6970 | 3.6050 | 3.6083 | 4.0631 |
| (0.25, 0, −0.25) | 2.6661 | 2.7009 | 2.7016 | 3.6074 | 3.6077 | 4.0596 |
| (0.5, 0.5, 0) | 2.6605 | 2.6940 | 2.6959 | 3.6060 | 3.6070 | 4.0617 |
| (0.25, 0.25, −0.25) | 2.6624 | 2.6985 | 2.7001 | 3.6063 | 3.6086 | 4.0583 |
| (0.25, 0.5, −0.25) | 2.6624 | 2.6980 | 2.6988 | 3.6077 | 3.6084 | 4.0588 |

BoltzTraP2 returned 2.7117 eV for the valence band's top and 3.5952 eV for the conduction band's bottom. Their difference is a gap of 0.883 eV, against 0.689 eV in the run that relaxed the cell, which had rVV10 and other settings, and no Hubbard term. The gap is left as it is, with no hybrid's correction.

A series can swing between its points, so 32 further k-points beside the edges were calculated and kept out of the fit:

| k | V1 calculated | V1 fitted | C1 calculated | C1 fitted |
| --- | --- | --- | --- | --- |
| (0.007, −0.018, −0.011) | 2.7098 | 2.7098 | 3.5952 | 3.5953 |
| (−0.039, −0.013, 0.028) | 2.7093 | 2.7093 | 3.5956 | 3.5957 |
| (−0.024, 0.048, −0.071) | 2.7101 | 2.7099 | 3.5967 | 3.5968 |
| (−0.102, 0.088, 0.057) | 2.7071 | 2.7072 | 3.5990 | 3.5991 |
| (0.007, 0.232, −0.011) | 2.7102 | 2.7101 | 3.6018 | 3.6019 |
| (−0.039, 0.237, 0.028) | 2.7095 | 2.7096 | 3.6025 | 3.6026 |
| (−0.024, 0.298, −0.071) | 2.7112 | 2.7112 | 3.6039 | 3.6039 |
| (−0.102, 0.338, 0.057) | 2.7093 | 2.7093 | 3.6057 | 3.6057 |
| (0.007, 0.482, −0.011) | 2.7115 | 2.7115 | 3.6056 | 3.6056 |
| (−0.039, 0.487, 0.028) | 2.7111 | 2.7111 | 3.6058 | 3.6057 |
| (−0.024, −0.452, −0.071) | 2.7108 | 2.7109 | 3.6054 | 3.6053 |
| (−0.102, −0.412, 0.057) | 2.7088 | 2.7087 | 3.6053 | 3.6052 |
| (0.257, −0.018, −0.011) | 2.7035 | 2.7034 | 3.6012 | 3.6011 |
| (0.211, −0.013, 0.028) | 2.7057 | 2.7057 | 3.5990 | 3.5991 |
| (0.226, 0.048, −0.071) | 2.7021 | 2.7025 | 3.6012 | 3.6012 |
| (0.148, 0.088, 0.057) | 2.7077 | 2.7077 | 3.5957 | 3.5959 |
| (0.257, −0.018, 0.239) | 2.7095 | 2.7095 | 3.6019 | 3.6019 |
| (0.211, −0.013, 0.278) | 2.7102 | 2.7101 | 3.6026 | 3.6027 |
| (0.226, 0.048, 0.179) | 2.7083 | 2.7083 | 3.5978 | 3.5980 |
| (0.148, 0.088, 0.307) | 2.7084 | 2.7083 | 3.6012 | 3.6013 |
| (0.257, 0.232, 0.239) | 2.7063 | 2.7064 | 3.5959 | 3.5960 |
| (0.211, 0.237, 0.278) | 2.7068 | 2.7068 | 3.5972 | 3.5973 |
| (0.226, 0.298, 0.179) | 2.7063 | 2.7062 | 3.5974 | 3.5974 |
| (0.148, 0.338, 0.307) | 2.7047 | 2.7048 | 3.6018 | 3.6018 |
| (0.257, −0.268, 0.239) | 2.7099 | 2.7099 | 3.6063 | 3.6063 |
| (0.211, −0.263, 0.278) | 2.7105 | 2.7105 | 3.6061 | 3.6061 |
| (0.226, −0.202, 0.179) | 2.7107 | 2.7108 | 3.6055 | 3.6055 |
| (0.148, −0.162, 0.307) | 2.7105 | 2.7105 | 3.6050 | 3.6050 |
| (−0.493, 0.482, 0.489) | 2.7032 | 2.7033 | 3.5967 | 3.5968 |
| (0.461, 0.487, −0.472) | 2.7029 | 2.7029 | 3.5971 | 3.5972 |
| (0.476, −0.452, 0.429) | 2.7034 | 2.7033 | 3.5978 | 3.5979 |
| (0.398, −0.412, −0.443) | 2.7010 | 2.7013 | 3.6003 | 3.6004 |

Over all the bands, weighted by how near each level is to its edge, the root mean square miss is 0.1 meV. The series doesn't overshoot the calculated edges.

### Valleys and band edges

A valley is a minimum of a band's distance from the gap. Minima with a barrier of under 15 meV between them count as one valley, which is placed at a point of symmetry if it holds one, and its depth is that of its lowest point. These lie within 0.3 eV of their edge. Copies are those that symmetry makes, less any that are joined in that way, and more copies or bands hold more carriers at the same energy. Each band here holds one electron to a cell, since the two spins are counted apart.

| Carriers | k | Depth (eV) | Copies | Bands |
| --- | --- | --- | --- | --- |
| holes | (0, 0.5, 0) | 0.000 | 1 | 2 |
| holes | (0, 0, 0) | 0.041 | 1 | 2 |
| holes | (0.5, 0.5, 0.5) | 0.104 | 1 | 1 |
| holes | (0.5, 0, 0) | 0.108 | 1 | 1 |
| holes | (0.5, 0, 0.5) | 0.207 | 1 | 2 |
| holes | (0, 0, 0.5) | 0.285 | 1 | 1 |
| holes | (0, 0.5, 0.5) | 0.291 | 1 | 1 |
| electrons | (0, 0, 0) | 0.000 | 1 | 2 |

The highest valence band is 0.02 eV wide among the calculated points, and the lowest conduction band 0.02 eV.

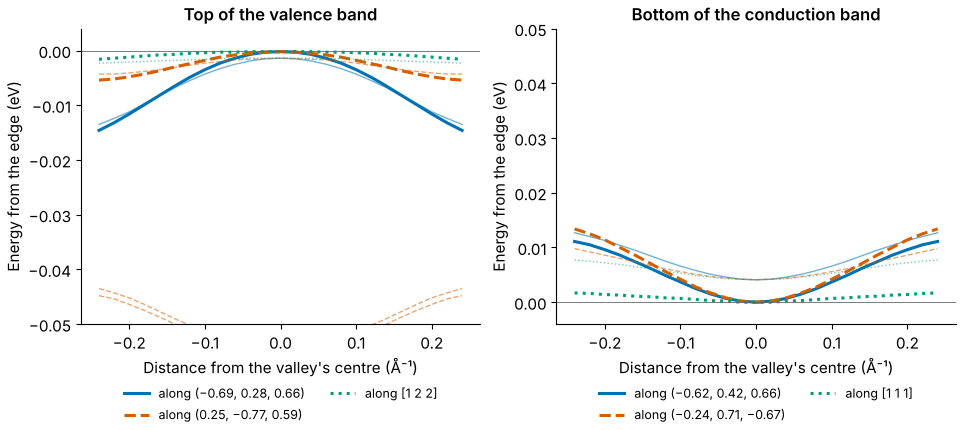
The interpolated bands of Al3Co2Cu9B2P2Cl36 (F3) near each edge, in r²SCAN+U, along the three principal axes of that side's conductivity. Thick lines are the band at the edge, and thin ones any of the next three that come into view. The two panels have their own scales.

The band at the holes' edge, in eV from that edge, through k = (0, 0.5, 0):

| Distance (Å⁻¹) | Along (−0.69, 0.28, 0.66) | Along (0.25, −0.77, 0.59) | Along [1 2 2] |
| --- | --- | --- | --- |
| −0.24 | −0.0146 | −0.0054 | −0.0016 |
| −0.22 | −0.0132 | −0.0052 | −0.0014 |
| −0.20 | −0.0116 | −0.0048 | −0.0012 |
| −0.18 | −0.0099 | −0.0043 | −0.0010 |
| −0.16 | −0.0082 | −0.0037 | −0.0008 |
| −0.14 | −0.0065 | −0.0030 | −0.0007 |
| −0.12 | −0.0049 | −0.0024 | −0.0005 |
| −0.10 | −0.0035 | −0.0018 | −0.0004 |
| −0.08 | −0.0023 | −0.0012 | −0.0003 |
| −0.06 | −0.0014 | −0.0008 | −0.0003 |
| −0.04 | −0.0007 | −0.0005 | −0.0002 |
| −0.02 | −0.0003 | −0.0003 | −0.0002 |
| 0.00 | −0.0002 | −0.0002 | −0.0002 |
| 0.02 | −0.0003 | −0.0003 | −0.0002 |
| 0.04 | −0.0007 | −0.0005 | −0.0002 |
| 0.06 | −0.0014 | −0.0008 | −0.0003 |
| 0.08 | −0.0023 | −0.0012 | −0.0003 |
| 0.10 | −0.0035 | −0.0018 | −0.0004 |
| 0.12 | −0.0049 | −0.0024 | −0.0005 |
| 0.14 | −0.0065 | −0.0030 | −0.0007 |
| 0.16 | −0.0082 | −0.0037 | −0.0008 |
| 0.18 | −0.0099 | −0.0043 | −0.0010 |
| 0.20 | −0.0116 | −0.0048 | −0.0012 |
| 0.22 | −0.0132 | −0.0052 | −0.0014 |
| 0.24 | −0.0146 | −0.0054 | −0.0016 |

Its rise is its mean move away from the gap at ±0.04 Å⁻¹, and a parabola has m/mₑ = 3.81 eV Å² × k² over that rise. These masses are the fitted series' at this one point, and the next section's average over all the warm carriers.

| Along | Rise (meV) | Mass (mₑ) |
| --- | --- | --- |
| (−0.69, 0.28, 0.66) | 0.50 | 12 |
| (0.25, −0.77, 0.59) | 0.30 | 20 |
| [1 2 2] | 0.00 | flat |

The band at the electrons' edge, in eV from that edge, through k = (0, 0, 0):

| Distance (Å⁻¹) | Along (−0.62, 0.42, 0.66) | Along (−0.24, 0.71, −0.67) | Along [1 1 1] |
| --- | --- | --- | --- |
| −0.24 | 0.0111 | 0.0134 | 0.0017 |
| −0.22 | 0.0105 | 0.0125 | 0.0016 |
| −0.20 | 0.0096 | 0.0114 | 0.0014 |
| −0.18 | 0.0086 | 0.0100 | 0.0013 |
| −0.16 | 0.0074 | 0.0086 | 0.0011 |
| −0.14 | 0.0062 | 0.0071 | 0.0010 |
| −0.12 | 0.0049 | 0.0056 | 0.0008 |
| −0.10 | 0.0037 | 0.0042 | 0.0007 |
| −0.08 | 0.0025 | 0.0028 | 0.0005 |
| −0.06 | 0.0015 | 0.0017 | 0.0003 |
| −0.04 | 0.0007 | 0.0008 | 0.0002 |
| −0.02 | 0.0002 | 0.0002 | 0.0000 |
| 0.00 | 0.0000 | 0.0000 | 0.0000 |
| 0.02 | 0.0002 | 0.0002 | 0.0000 |
| 0.04 | 0.0007 | 0.0008 | 0.0002 |
| 0.06 | 0.0015 | 0.0017 | 0.0003 |
| 0.08 | 0.0025 | 0.0028 | 0.0005 |
| 0.10 | 0.0037 | 0.0042 | 0.0007 |
| 0.12 | 0.0049 | 0.0056 | 0.0008 |
| 0.14 | 0.0062 | 0.0071 | 0.0010 |
| 0.16 | 0.0074 | 0.0086 | 0.0011 |
| 0.18 | 0.0086 | 0.0100 | 0.0013 |
| 0.20 | 0.0096 | 0.0114 | 0.0014 |
| 0.22 | 0.0105 | 0.0125 | 0.0016 |
| 0.24 | 0.0111 | 0.0134 | 0.0017 |

Its rises and masses are found in the same way.

| Along | Rise (meV) | Mass (mₑ) |
| --- | --- | --- |
| (−0.62, 0.42, 0.66) | 0.70 | 8.7 |
| (−0.24, 0.71, −0.67) | 0.80 | 7.6 |
| [1 1 1] | 0.20 | flat |

### Effective masses

The mass that counts for conduction averages over every valley and band that the carriers occupy. With one time τ between collisions, σ = ne²τ/m, so the calculated σ/τ and n give the tensor 1/m without any knowledge of τ.

For holes at 300 K, BoltzTraP2 returned these densities and conductivities, with σ/τ in 10¹⁶ S/(m s):

| Fermi level into the band (eV) | Holes per cm³ | xx | xy | xz | yy | yz | zz |
| --- | --- | --- | --- | --- | --- | --- | --- |
| −0.300 | 1.33×10¹⁶ | 0.0001 | 0.0000 | −0.0001 | 0.0001 | 0.0000 | 0.0001 |
| −0.280 | 2.88×10¹⁶ | 0.0003 | −0.0001 | −0.0002 | 0.0002 | 0.0000 | 0.0003 |
| −0.260 | 6.24×10¹⁶ | 0.0007 | −0.0002 | −0.0003 | 0.0004 | 0.0001 | 0.0007 |
| −0.240 | 1.35×10¹⁷ | 0.0014 | −0.0004 | −0.0007 | 0.0009 | 0.0002 | 0.0014 |
| −0.220 | 2.93×10¹⁷ | 0.0031 | −0.0009 | −0.0016 | 0.0020 | 0.0003 | 0.0031 |
| −0.200 | 6.36×10¹⁷ | 0.0066 | −0.0019 | −0.0035 | 0.0043 | 0.0007 | 0.0068 |
| −0.180 | 1.38×10¹⁸ | 0.0144 | −0.0042 | −0.0076 | 0.0093 | 0.0015 | 0.0147 |
| −0.160 | 2.98×10¹⁸ | 0.0311 | −0.0091 | −0.0163 | 0.0202 | 0.0034 | 0.0319 |
| −0.140 | 6.46×10¹⁸ | 0.0672 | −0.0197 | −0.0353 | 0.0437 | 0.0072 | 0.0689 |
| −0.120 | 1.40×10¹⁹ | 0.1447 | −0.0423 | −0.0759 | 0.0941 | 0.0155 | 0.1483 |
| −0.100 | 3.00×10¹⁹ | 0.3087 | −0.0904 | −0.1618 | 0.2012 | 0.0328 | 0.3166 |
| −0.080 | 6.41×10¹⁹ | 0.6468 | −0.1899 | −0.3383 | 0.4237 | 0.0674 | 0.6638 |

Between those rows, the 1.0×10¹⁷ holes per cm³ of a net doping of 10¹⁷ have this σ/τ, in the same unit:

```
    0.001044    -0.000305    -0.000548
   -0.000305     0.000678     0.000113
   -0.000548     0.000113     0.001071
```

Dividing by ne²/mₑ = 0.2818, also in that unit, gives 1/m in 1/mₑ:

```
    0.00371    -0.00108    -0.00195
   -0.00108     0.00241     0.00040
   -0.00195     0.00040     0.00380
```

Its principal masses are over 30 along (0.69, −0.28, −0.66), over 30 along (−0.25, 0.77, −0.59) and over 30 along [1 2 2]. The conductivity mass of grains side by side is their harmonic mean, 303 mₑ, which says only that the band is flat and its carriers are localised. The Fermi level lies 0.248 eV from the edge, inside the gap, where one parabolic band of free electrons would hold 1.72×10¹⁵ per cm³. The density-of-states mass is therefore (1.00×10¹⁷/1.72×10¹⁵)^(2/3) = 15.0 mₑ.

With four different tenths of the k-points left out of the fit, though never the two at the edges, the conductivity mass is 303.0, 304.7, 323.3 and 310.8. Its largest change, 21 mₑ, is taken as the error from the sampling.

For electrons at 300 K, BoltzTraP2 returned these densities and conductivities, with σ/τ in 10¹⁶ S/(m s):

| Fermi level into the band (eV) | Electrons per cm³ | xx | xy | xz | yy | yz | zz |
| --- | --- | --- | --- | --- | --- | --- | --- |
| −0.293 | 1.27×10¹⁶ | 0.0001 | 0.0000 | 0.0000 | 0.0001 | 0.0000 | 0.0001 |
| −0.273 | 2.74×10¹⁶ | 0.0002 | −0.0001 | −0.0001 | 0.0002 | 0.0000 | 0.0003 |
| −0.253 | 5.95×10¹⁶ | 0.0003 | −0.0002 | −0.0002 | 0.0004 | −0.0001 | 0.0006 |
| −0.233 | 1.29×10¹⁷ | 0.0008 | −0.0005 | −0.0003 | 0.0010 | −0.0002 | 0.0012 |
| −0.213 | 2.79×10¹⁷ | 0.0016 | −0.0010 | −0.0007 | 0.0021 | −0.0003 | 0.0026 |
| −0.193 | 6.06×10¹⁷ | 0.0035 | −0.0022 | −0.0015 | 0.0045 | −0.0007 | 0.0057 |
| −0.173 | 1.31×10¹⁸ | 0.0077 | −0.0049 | −0.0033 | 0.0097 | −0.0016 | 0.0123 |
| −0.153 | 2.84×10¹⁸ | 0.0166 | −0.0105 | −0.0072 | 0.0209 | −0.0034 | 0.0266 |
| −0.133 | 6.15×10¹⁸ | 0.0358 | −0.0227 | −0.0155 | 0.0451 | −0.0074 | 0.0574 |
| −0.113 | 1.33×10¹⁹ | 0.0769 | −0.0486 | −0.0332 | 0.0969 | −0.0159 | 0.1232 |
| −0.093 | 2.85×10¹⁹ | 0.1634 | −0.1033 | −0.0705 | 0.2057 | −0.0337 | 0.2616 |
| −0.073 | 6.04×10¹⁹ | 0.3394 | −0.2141 | −0.1463 | 0.4265 | −0.0696 | 0.5427 |

Between those rows, the 1.0×10¹⁷ electrons per cm³ of a net doping of 10¹⁷ have this σ/τ, in the same unit:

```
    0.000585    -0.000370    -0.000253
   -0.000370     0.000738    -0.000121
   -0.000253    -0.000121     0.000938
```

Dividing by ne²/mₑ = 0.2818, also in that unit, gives 1/m in 1/mₑ:

```
    0.00208    -0.00131    -0.00090
   -0.00131     0.00262    -0.00043
   -0.00090    -0.00043     0.00333
```

Its principal masses are over 30 along (−0.62, 0.42, 0.66), over 30 along (−0.24, 0.71, −0.67) and over 30 along [1 1 1]. The conductivity mass of grains side by side is their harmonic mean, 374 mₑ, which says only that the band is flat and its carriers are localised. The Fermi level lies 0.240 eV from the edge, inside the gap, where one parabolic band of free electrons would hold 2.33×10¹⁵ per cm³. The density-of-states mass is therefore (1.00×10¹⁷/2.33×10¹⁵)^(2/3) = 12.3 mₑ.

With four different tenths of the k-points left out of the fit, though never the two at the edges, the conductivity mass is 374.9, 374.7, 374.8 and 376.9. Its largest change, 2.9 mₑ, is taken as the error from the sampling. BoltzTraP2's four fits and sums, for both carriers, took 20 s on 4 CPUs (AMD EPYC).

Hotter carriers reach further from the edge, where a band is no longer a parabola and other valleys begin:

| Carriers | T (K) | Lightest | Middle | Heaviest | Conductivity mass | Density-of-states mass |
| --- | --- | --- | --- | --- | --- | --- |
| holes | 300 | over 30 | over 30 | over 30 | over 30 | 15.0 |
| holes | 600 | over 30 | over 30 | over 30 | over 30 | 9.94 |
| holes | 900 | over 30 | over 30 | over 30 | over 30 | 7.88 |
| electrons | 300 | over 30 | over 30 | over 30 | over 30 | 12.3 |
| electrons | 600 | over 30 | over 30 | over 30 | over 30 | 6.98 |
| electrons | 900 | over 30 | over 30 | over 30 | over 30 | 4.86 |

### The undoped crystal

A band holds carriers as N = 2(m kT/2πħ²)^(3/2) levels at its edge would, with m the density-of-states mass above. Heat then excites nᵢ = √(N_c N_v) exp(−E_g/2kT) of each kind. The gap is 0.883 eV, as these bands have it, and is kept at its value for atoms at rest.

| T (K) | N_c (per cm³) | N_v (per cm³) | E_g/2kT | nᵢ (per cm³) | Fermi level above the valence top (eV) |
| --- | --- | --- | --- | --- | --- |
| 300 | 1.08×10²¹ | 1.46×10²¹ | 17.09 | 4.75×10¹³ | 0.446 |
| 600 | 1.31×10²¹ | 2.22×10²¹ | 8.54 | 3.32×10¹⁷ | 0.455 |
| 900 | 1.40×10²¹ | 2.89×10²¹ | 5.70 | 6.74×10¹⁸ | 0.470 |

### Limits

A mass's error bar is its largest change when a tenth of the k-points is left out of the fit. That covers the sampling alone, and not the functional or the model. Any open shell's filling is the one in which the run settled, and wasn't compared with others. No Boltzmann mobility is given. Moments that heat has disordered would scatter the carriers and change their bands, which this calculation leaves out. Whether the crystal can be doped is a question for its defects.

## Thermoelectric transport in Al3Co2Cu9B2P2Cl36 (F3)

The bands are VASP's, in r²SCAN, with a Hubbard U where the polymorph has one.

The values are those of one ordering, F3-2, which stands for 71% of the polymorph at 300 K. The other orderings are left out, and so is the scattering by disorder. The bands, and any rates of scattering, are those of the calculation of the carriers.

### From the bands alone

The Seebeck coefficient S is the mean entropy that a carrier takes with it, over its charge. It depends on how the time between collisions changes with energy, and not on its size, so with few carriers, all of one kind, the bands nearly settle it. Rigid bands are filled to each doping. Two simple models show how much it hangs on the scattering: one time for all carriers, and a rate in proportion to the density of states, as sound waves give. σ/τ is the conductivity for each second of that one time. A mean S is tr(σS)/tr σ, in which each direction counts by its conductivity, so off-diagonal terms can put it outside the three entries shown. The second model's rate can turn the sign of S, which is that model's doing and no prediction. Where heat excites about as many carriers as the doping gives, electrons and holes cancel in S, which then hangs on the gap and on the ratio of their times.

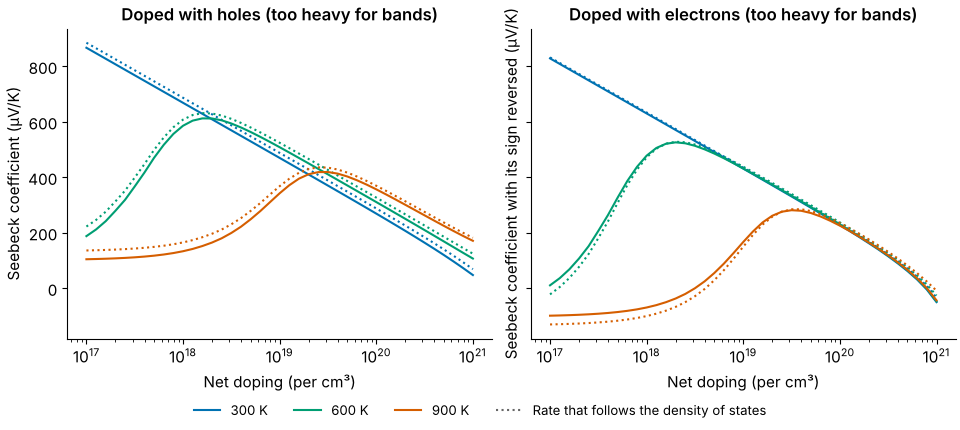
The Seebeck coefficient of Al3Co2Cu9B2P2Cl36 (F3) from its bands alone, for grains side by side. Solid lines give every carrier the same time between collisions, and dotted ones a rate of scattering in proportion to the density of states. Where the carriers are too heavy for bands, the values are only formal.

With holes, which are too heavy for band transport, so that these are formal values, BoltzTraP2's sums give the following, with S in μV/K:

| T (K) | Net doping per cm³ | Fermi level into the band (eV) | S xx | S yy | S zz | Mean S | Mean S in the second model | σ/τ (S/(m s)) |
| --- | --- | --- | --- | --- | --- | --- | --- | --- |
| 300 | 10¹⁷ | −0.248 | +863 | +883 | +870 | +867 | +885 | 9.31×10¹² |
| 300 | 3×10¹⁷ | −0.219 | +768 | +788 | +775 | +773 | +791 | 2.79×10¹³ |
| 300 | 10¹⁸ | −0.188 | +664 | +685 | +671 | +669 | +687 | 9.31×10¹³ |
| 300 | 3×10¹⁸ | −0.160 | +570 | +590 | +577 | +574 | +592 | 2.79×10¹⁴ |
| 300 | 10¹⁹ | −0.129 | +466 | +486 | +473 | +470 | +488 | 9.27×10¹⁴ |
| 300 | 3×10¹⁹ | −0.100 | +370 | +391 | +378 | +375 | +393 | 2.75×10¹⁵ |
| 300 | 10²⁰ | −0.068 | +265 | +286 | +272 | +269 | +288 | 8.85×10¹⁵ |
| 300 | 3×10²⁰ | −0.037 | +164 | +187 | +172 | +170 | +189 | 2.39×10¹⁶ |
| 300 | 10²¹ | +0.004 | +39 | +68 | +51 | +48 | +69 | 5.27×10¹⁶ |
| 600 | 10¹⁷ | −0.448 | +364 | +162 | +169 | +188 | +223 | 2.69×10¹³ |
| 600 | 3×10¹⁷ | −0.433 | +490 | +329 | +343 | +356 | +388 | 2.97×10¹³ |
| 600 | 10¹⁸ | −0.394 | +630 | +577 | +596 | +586 | +608 | 5.01×10¹³ |
| 600 | 3×10¹⁸ | −0.341 | +606 | +600 | +618 | +597 | +614 | 1.29×10¹⁴ |
| 600 | 10¹⁹ | −0.279 | +512 | +514 | +532 | +509 | +525 | 4.21×10¹⁴ |
| 600 | 3×10¹⁹ | −0.222 | +419 | +421 | +439 | +415 | +431 | 1.25×10¹⁵ |
| 600 | 10²⁰ | −0.159 | +314 | +316 | +335 | +311 | +327 | 4.07×10¹⁵ |
| 600 | 3×10²⁰ | −0.099 | +218 | +219 | +241 | +215 | +231 | 1.13×10¹⁶ |
| 600 | 10²¹ | −0.024 | +112 | +108 | +143 | +108 | +125 | 2.90×10¹⁶ |
| 900 | 10¹⁷ | −0.469 | +237 | +84 | +140 | +105 | +137 | 3.53×10¹⁴ |
| 900 | 3×10¹⁷ | −0.468 | +243 | +90 | +147 | +111 | +143 | 3.53×10¹⁴ |
| 900 | 10¹⁸ | −0.464 | +261 | +111 | +169 | +134 | +166 | 3.56×10¹⁴ |
| 900 | 3×10¹⁸ | −0.453 | +308 | +170 | +228 | +195 | +226 | 3.67×10¹⁴ |
| 900 | 10¹⁹ | −0.417 | +409 | +319 | +372 | +343 | +368 | 4.58×10¹⁴ |
| 900 | 3×10¹⁹ | −0.350 | +439 | +410 | +448 | +420 | +436 | 9.13×10¹⁴ |
| 900 | 10²⁰ | −0.259 | +363 | +352 | +384 | +357 | +370 | 2.77×10¹⁵ |
| 900 | 3×10²⁰ | −0.170 | +272 | +262 | +295 | +268 | +280 | 7.87×10¹⁵ |
| 900 | 10²¹ | −0.064 | +172 | +161 | +196 | +171 | +182 | 2.23×10¹⁶ |

With four different tenths of the k-points left out of the fit, the mean S at 300 K and 10¹⁹ holes per cm³ is +469.4, +470.0, +470.5 and +470.0.

With electrons, which are too heavy for band transport, so that these are formal values, BoltzTraP2's sums give the following, with S in μV/K:

| T (K) | Net doping per cm³ | Fermi level into the band (eV) | S xx | S yy | S zz | Mean S | Mean S in the second model | σ/τ (S/(m s)) |
| --- | --- | --- | --- | --- | --- | --- | --- | --- |
| 300 | 10¹⁷ | −0.240 | −835 | −828 | −829 | −829 | −833 | 7.54×10¹² |
| 300 | 3×10¹⁷ | −0.212 | −740 | −733 | −734 | −734 | −738 | 2.26×10¹³ |
| 300 | 10¹⁸ | −0.181 | −636 | −629 | −631 | −631 | −634 | 7.53×10¹³ |
| 300 | 3×10¹⁸ | −0.152 | −541 | −535 | −536 | −536 | −539 | 2.26×10¹⁴ |
| 300 | 10¹⁹ | −0.121 | −437 | −430 | −432 | −432 | −435 | 7.48×10¹⁴ |
| 300 | 3×10¹⁹ | −0.092 | −341 | −335 | −336 | −336 | −340 | 2.21×10¹⁵ |
| 300 | 10²⁰ | −0.060 | −234 | −227 | −228 | −228 | −233 | 7.00×10¹⁵ |
| 300 | 3×10²⁰ | −0.028 | −126 | −120 | −121 | −121 | −128 | 1.79×10¹⁶ |
| 300 | 10²¹ | +0.024 | +44 | +51 | +49 | +50 | +33 | 2.61×10¹⁶ |
| 600 | 10¹⁷ | −0.420 | +192 | −30 | −32 | −11 | +22 | 2.63×10¹³ |
| 600 | 3×10¹⁷ | −0.405 | +4 | −202 | −213 | −194 | −167 | 2.80×10¹³ |
| 600 | 10¹⁸ | −0.366 | −385 | −475 | −485 | −478 | −472 | 4.47×10¹³ |
| 600 | 3×10¹⁸ | −0.314 | −503 | −515 | −518 | −517 | −521 | 1.13×10¹⁴ |
| 600 | 10¹⁹ | −0.252 | −433 | −432 | −432 | −432 | −438 | 3.66×10¹⁴ |
| 600 | 3×10¹⁹ | −0.194 | −341 | −338 | −338 | −338 | −345 | 1.08×10¹⁵ |
| 600 | 10²⁰ | −0.130 | −234 | −230 | −231 | −231 | −238 | 3.43×10¹⁵ |
| 600 | 3×10²⁰ | −0.065 | −127 | −123 | −124 | −124 | −132 | 8.86×10¹⁵ |
| 600 | 10²¹ | +0.037 | +44 | +47 | +47 | +47 | +26 | 1.33×10¹⁶ |
| 900 | 10¹⁷ | −0.413 | +232 | +78 | +134 | +98 | +130 | 3.52×10¹⁴ |
| 900 | 3×10¹⁷ | −0.412 | +226 | +72 | +127 | +92 | +123 | 3.52×10¹⁴ |
| 900 | 10¹⁸ | −0.408 | +207 | +51 | +105 | +69 | +100 | 3.52×10¹⁴ |
| 900 | 3×10¹⁸ | −0.396 | +148 | −9 | +41 | +5 | +34 | 3.55×10¹⁴ |
| 900 | 10¹⁹ | −0.360 | −42 | −166 | −136 | −167 | −150 | 4.18×10¹⁴ |
| 900 | 3×10¹⁹ | −0.293 | −241 | −277 | −271 | −282 | −284 | 7.88×10¹⁴ |
| 900 | 10²⁰ | −0.199 | −224 | −225 | −225 | −226 | −236 | 2.29×10¹⁵ |
| 900 | 3×10²⁰ | −0.103 | −127 | −124 | −125 | −125 | −137 | 5.89×10¹⁵ |
| 900 | 10²¹ | +0.050 | +34 | +44 | +42 | +43 | +8 | 8.93×10¹⁵ |

With four different tenths of the k-points left out of the fit, the mean S at 300 K and 10¹⁹ electrons per cm³ is −431.7, −431.6, −431.6 and −431.6.

### Limits

The error bar on a Seebeck coefficient from the bands alone is its largest change when a tenth of the k-points is left out of the fit. That covers the sampling alone, and not the functional or the model. U − J is 2.7 eV on Co d, as fixed by matching HSE06's moment in this compound. The moments were started opposed, as in the lowest of the calculated orders that fit this cell, and the cell ended with 0.0 μB. That state is kept at every temperature. Any open shell's filling is the one in which the run settled, and wasn't compared with others. No power factor is given. Moments that heat has disordered would scatter the carriers and change their bands, which this calculation leaves out. The holes are so heavy that they may hop, and the Seebeck coefficient of a band then doesn't apply. The electrons are so heavy that they may hop, and the Seebeck coefficient of a band then doesn't apply. The bands are taken as rigid, and as they are at 0 K. Whether the crystal can be doped so far, or survives these temperatures, isn't decided here.
